# Simulated properties of CaCu5P4O16, polymorph F2 (part 3 of 4)

The nominal charges in CaCu5P4O16 are Ca +2, Cu +2, P +5 and O -2. A structure search gave the polymorphs and their orderings their names. “The learned potential” is the interatomic potential of that search. PET-MAD and PET-OMat are open learned potentials, and are named wherever they're used. Our DFT code, like VASP, is a plane-wave DFT code. These logs supplement a report on the compound, whose other calculations supply the inputs that aren't derived here.

F2-1, one ordering of polymorph F2, as relaxed in r²SCAN+rVV10 with no U, in fractional coordinates:
P-1; a 4.800, b 5.404, c 24.112, α 93.2, β 91.7, γ 110.7
Ca 2i 0.706 0.298 0.546
Cu 2i 0.739 0.954 0.801
Cu 2i 0.007 0.645 0.879
Cu 2i 0.726 0.664 0.044
Cu 2i 0.713 0.372 0.286
Cu 2i 0.971 0.046 0.363
P 2i 0.644 0.927 0.932
P 2i 0.370 0.364 0.825
P 2i 0.614 0.328 0.418
P 2i 0.338 0.781 0.310
O 2i 0.321 0.648 0.162
O 2i 0.768 0.583 0.119
O 2i 0.832 0.891 0.206
O 2i 0.625 0.683 0.966
O 2i 0.781 0.873 0.877
O 2i 0.156 0.819 0.037
O 2i 0.667 0.064 0.081
O 2i 0.611 0.392 0.209
O 2i 0.352 0.235 0.678
O 2i 0.792 0.173 0.634
O 2i 0.861 0.473 0.722
O 2i 0.639 0.111 0.454
O 2i 0.765 0.300 0.363
O 2i 0.229 0.407 0.547
O 2i 0.707 0.684 0.594
O 2i 0.636 0.972 0.724
Ca has 6 O at 2.25–2.56 Å; Cu has 4 O at 1.91–2.02 Å; P has 4 O at 1.51–1.57 Å.
By those neighbours, the Ca polyhedra share corners and edges with one another and form chains; the Cu polyhedra share corners and edges with one another and form isolated groups; no two P share an anion. All the bonds between cations and anions together form a three-dimensional network.

F2-2, an ordering of polymorph F2, as relaxed in r²SCAN+rVV10 with no U, in fractional coordinates:
P1; a 4.786, b 5.390, c 24.217, α 92.8, β 91.0, γ 110.8
Ca 0.742 0.909 0.421
Ca 0.257 0.591 0.079
Cu 0.728 0.059 0.167
Cu 0.999 0.750 0.250
Cu 0.269 0.443 0.333
Cu 0.051 0.574 0.508
Cu 0.302 0.242 0.584
Cu 0.735 0.565 0.674
Cu 0.000 0.249 0.750
Cu 0.697 0.257 0.916
Cu 0.264 0.934 0.826
Cu 0.948 0.926 0.992
P 0.646 0.011 0.301
P 0.410 0.272 0.452
P 0.353 0.490 0.199
P 0.673 0.837 0.563
P 0.631 0.529 0.804
P 0.326 0.663 0.937
P 0.368 0.970 0.696
P 0.589 0.229 0.048
O 0.363 0.855 0.550
O 0.803 0.786 0.507
O 0.873 0.092 0.593
O 0.632 0.752 0.328
O 0.660 0.469 0.208
O 0.799 0.999 0.245
O 0.258 0.990 0.427
O 0.152 0.264 0.159
O 0.265 0.326 0.507
O 0.846 0.236 0.341
O 0.739 0.305 0.464
O 0.379 0.475 0.412
O 0.642 0.589 0.597
O 0.338 0.032 0.292
O 0.366 0.749 0.172
O 0.199 0.500 0.255
O 0.260 0.195 0.036
O 0.733 0.174 0.993
O 0.741 0.511 0.073
O 0.608 0.284 0.838
O 0.678 0.958 0.709
O 0.771 0.476 0.749
O 0.125 0.408 0.907
O 0.167 0.714 0.666
O 0.196 0.714 0.993
O 0.831 0.786 0.834
O 0.635 0.646 0.950
O 0.356 0.911 0.903
O 0.621 0.026 0.088
O 0.321 0.541 0.791
O 0.391 0.215 0.662
O 0.228 0.023 0.751
Ca has 7 O at 2.27–2.62 Å; Cu has 4 O at 1.91–2.02 Å; P has 4 O at 1.51–1.57 Å.
By those neighbours, the Ca polyhedra share corners with one another and form chains; the Cu polyhedra share corners and edges with one another and form isolated groups; no two P share an anion. All the bonds between cations and anions together form a three-dimensional network.

A calculation below may use another cell or other axes, or relax the structure again.

## Thermal expansion and heat capacity of polymorph F2

The phonons here are calculated in the learned interatomic potential that was used for the structure search.

A harmonic crystal doesn't expand. A real one does because its frequencies change with strain, so that straining it can lower the phonons' free energy at the cost of some elastic energy. Two routes are taken. The first expands to first order about the static structure, which gives every direction. The second finds the least of the free energy over several volumes, which also gives the bulk modulus against temperature, but it keeps the static shape of the cell at each volume. Neither includes the change of frequency that the phonons' own amplitudes bring.

Polymorph F2 is an ensemble of orderings. The values are for ordering F2-1 (P-1, 52 atoms) and ordering F2-2 (P-1, 52 atoms), which stand for 53% and 45% of its weight at 300 K, each for itself and for any uncalculated orderings that are assigned to it. Its values are their averages with those weights, scaled to add up to one, at every temperature, and a spread is their weighted standard deviation. Each is a periodic ordering, so disorder within a crystal isn't included.

### Ordering F2-1

The ordering (P-1, 52 atoms) was taken from DFT and relaxed again in the learned potential, since phonons need a structure at rest in the forces that are used. Its volume went from 11.218 to 11.244 Å³ per atom, a change of 0.2%, and the furthest that an atom moved within the cell was 0.051 Å. The conventional cell is then a = 4.809, b = 5.404 and c = 24.164 Å, with α = 93.4°, β = 91.6° and γ = 110.9°.

The force constants come from moving each of the 52 atoms of the primitive cell by ±0.02 Å along three axes, in a supercell of 3380 atoms whose shortest repeat is 34.6 Å. On a mesh of 12×12×2 wave vectors, which avoids Γ, the frequencies reach 35.71 THz and average 14.32 THz. The lowest is 0.37 THz, so none is imaginary.

The mesh's modes are spread as follows, per atom of the crystal. Each mode is divided among the elements by their shares of its kinetic energy.

| Frequency (THz) | All | O | P | Ca | Cu |
| --- | --- | --- | --- | --- | --- |
| 0.00 to 1.19 | 0.0064 | 0.0022 | 0.0010 | 0.0003 | 0.0028 |
| 1.19 to 2.38 | 0.0823 | 0.0217 | 0.0085 | 0.0038 | 0.0483 |
| 2.38 to 3.57 | 0.1882 | 0.0468 | 0.0148 | 0.0089 | 0.1177 |
| 3.57 to 4.76 | 0.2163 | 0.0836 | 0.0212 | 0.0149 | 0.0967 |
| 4.76 to 5.95 | 0.2178 | 0.0995 | 0.0234 | 0.0184 | 0.0766 |
| 5.95 to 7.14 | 0.2030 | 0.1098 | 0.0176 | 0.0184 | 0.0573 |
| 7.14 to 8.33 | 0.2420 | 0.1549 | 0.0239 | 0.0142 | 0.0490 |
| 8.33 to 9.52 | 0.1246 | 0.0623 | 0.0127 | 0.0168 | 0.0329 |
| 9.52 to 10.71 | 0.1144 | 0.0649 | 0.0129 | 0.0113 | 0.0254 |
| 10.71 to 11.91 | 0.1501 | 0.0982 | 0.0192 | 0.0035 | 0.0291 |
| 11.91 to 13.10 | 0.1808 | 0.1395 | 0.0193 | 0.0026 | 0.0194 |
| 13.10 to 14.29 | 0.0433 | 0.0379 | 0.0035 | 0.0001 | 0.0018 |
| 14.29 to 15.48 | 0.0613 | 0.0531 | 0.0058 | 0.0002 | 0.0022 |
| 15.48 to 16.67 | 0.0925 | 0.0729 | 0.0166 | 0.0005 | 0.0025 |
| 16.67 to 17.86 | 0.1538 | 0.1219 | 0.0274 | 0.0004 | 0.0042 |
| 17.86 to 19.05 | 0.1146 | 0.0931 | 0.0183 | 0.0004 | 0.0027 |
| 19.05 to 20.24 | 0.1481 | 0.1192 | 0.0232 | 0.0002 | 0.0055 |
| 20.24 to 21.43 | 0.0450 | 0.0370 | 0.0060 | 0.0001 | 0.0019 |
| 27.38 to 28.57 | 0.0577 | 0.0416 | 0.0159 | 0.0000 | 0.0002 |
| 28.57 to 29.76 | 0.1681 | 0.1469 | 0.0207 | 0.0001 | 0.0005 |
| 29.76 to 30.95 | 0.1006 | 0.0678 | 0.0327 | 0.0000 | 0.0001 |
| 30.95 to 32.14 | 0.1048 | 0.0638 | 0.0409 | 0.0000 | 0.0001 |
| 32.14 to 33.34 | 0.0447 | 0.0263 | 0.0183 | 0.0000 | 0.0000 |
| 33.34 to 34.53 | 0.1043 | 0.0611 | 0.0431 | 0.0000 | 0.0001 |
| 34.53 to 35.72 | 0.0351 | 0.0203 | 0.0147 | 0.0000 | 0.0000 |

#### Heat capacity and entropy

With x = hν/kT, a mode adds k·x²eˣ/(eˣ − 1)² to the heat capacity, k[x/(eˣ − 1) − ln(1 − e⁻ˣ)] to the entropy, and hν/2 + kT ln(1 − e⁻ˣ) to the free energy. These are averaged over the mesh, and given per atom. The mean square frequency is 302.65 THz², which corresponds to a Debye temperature of (h/k)·√(5⟨ν²⟩/3) = 1078 K.

| T (K) | Free energy (meV) | Energy (meV) | Entropy (k) | Cv (k) | Cv (J/(g K)) |
| --- | --- | --- | --- | --- | --- |
| 0 | 88.81 | 88.81 | 0.0000 | 0.0000 | 0.0000 |
| 30 | 88.78 | 88.87 | 0.0341 | 0.1003 | 0.0294 |
| 40 | 88.74 | 89.00 | 0.0752 | 0.1926 | 0.0564 |
| 50 | 88.65 | 89.21 | 0.1292 | 0.2963 | 0.0868 |
| 75 | 88.20 | 90.14 | 0.3001 | 0.5640 | 0.1653 |
| 100 | 87.34 | 91.62 | 0.4970 | 0.8117 | 0.2379 |
| 125 | 86.05 | 93.61 | 0.7021 | 1.0303 | 0.3019 |
| 150 | 84.32 | 96.04 | 0.9073 | 1.2218 | 0.3580 |
| 200 | 79.54 | 102.02 | 1.3041 | 1.5389 | 0.4510 |
| 250 | 73.11 | 109.21 | 1.6754 | 1.7896 | 0.5244 |
| 300 | 65.14 | 117.37 | 2.0202 | 1.9911 | 0.5835 |
| 350 | 55.74 | 126.31 | 2.3398 | 2.1538 | 0.6311 |
| 400 | 45.01 | 135.88 | 2.6363 | 2.2853 | 0.6697 |
| 450 | 33.05 | 145.97 | 2.9118 | 2.3919 | 0.7009 |
| 500 | 19.95 | 156.47 | 3.1685 | 2.4786 | 0.7263 |
| 600 | −9.40 | 178.42 | 3.6325 | 2.6079 | 0.7642 |
| 700 | −42.50 | 201.30 | 4.0416 | 2.6966 | 0.7902 |
| 800 | −78.93 | 224.82 | 4.4060 | 2.7595 | 0.8086 |
| 900 | −118.33 | 248.81 | 4.7338 | 2.8052 | 0.8220 |
| 1000 | −160.42 | 273.13 | 5.0312 | 2.8393 | 0.8320 |

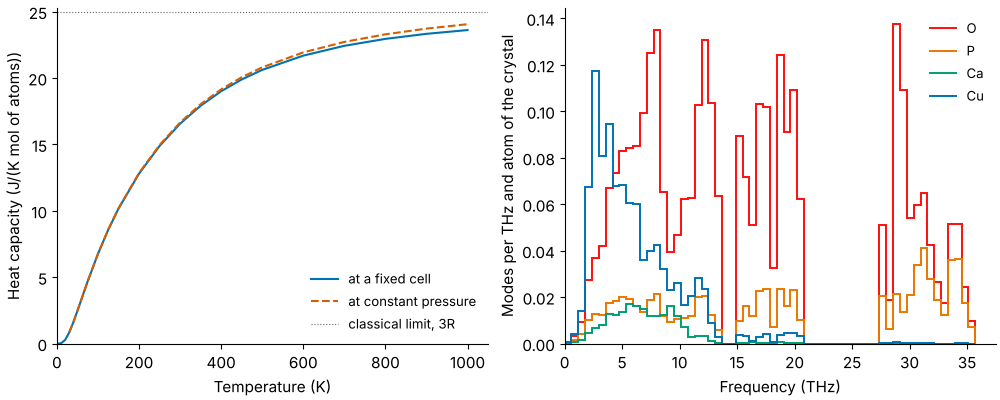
The lattice's heat capacity in ordering F2-1 (left), and the density of the phonons from which it comes, divided among the elements by their shares of each mode's kinetic energy (right).

#### Stiffness

The cell was strained by ±0.6% in each of the six Voigt directions, with shears as engineering strains, and its atoms were relaxed each time. x, y and z are the Cartesian axes in which the conventional cell's unit vectors are a = (1.000, 0.000, 0.000), b = (−0.357, 0.934, 0.000), c = (−0.028, −0.074, 0.997). Stresses are in GPa, and positive in tension.

| Strain | xx | yy | zz | yz | xz | xy | Energy (meV/atom) | Largest shift (Å) |
| --- | --- | --- | --- | --- | --- | --- | --- | --- |
| +xx | 1.043 | 0.318 | 0.343 | 0.133 | 0.183 | 0.159 | 0.223 | 0.022 |
| −xx | −1.064 | −0.337 | −0.363 | −0.139 | −0.186 | −0.156 | 0.226 | 0.022 |
| +yy | 0.319 | 0.668 | 0.249 | −0.012 | 0.032 | 0.215 | 0.144 | 0.035 |
| −yy | −0.337 | −0.692 | −0.263 | 0.007 | −0.031 | −0.201 | 0.148 | 0.035 |
| +zz | 0.323 | 0.248 | 0.610 | 0.081 | 0.044 | 0.121 | 0.146 | 0.112 |
| −zz | −0.374 | −0.271 | −0.919 | 0.063 | −0.083 | −0.091 | 0.189 | 0.059 |
| +yz | 0.132 | −0.015 | −0.039 | 0.241 | 0.074 | 0.025 | 0.053 | 0.029 |
| −yz | −0.142 | 0.005 | −0.031 | −0.207 | −0.083 | −0.017 | 0.045 | 0.041 |
| +xz | 0.183 | 0.030 | 0.064 | 0.081 | 0.261 | 0.076 | 0.058 | 0.014 |
| −xz | −0.185 | −0.034 | −0.076 | −0.075 | −0.262 | −0.075 | 0.058 | 0.012 |
| +xy | 0.155 | 0.204 | 0.100 | 0.022 | 0.075 | 0.414 | 0.090 | 0.012 |
| −xy | −0.160 | −0.211 | −0.103 | −0.021 | −0.076 | −0.414 | 0.090 | 0.013 |

Each column of the stiffness is the difference between two such stresses over 0.012. So C₁₁ = (1.043 − (−1.064))/0.012 = 175.5 GPa. Making the matrix symmetric and giving it the relaxed structure's symmetry changes no entry by more than 1.1 GPa.

| C (GPa) | xx | yy | zz | yz | xz | xy |
| --- | --- | --- | --- | --- | --- | --- |
| xx | 175.5 | 54.6 | 58.5 | 22.8 | 30.7 | 26.2 |
| yy | 54.6 | 113.3 | 43.0 | −1.6 | 5.3 | 34.6 |
| zz | 58.5 | 43.0 | 127.4 | 0.4 | 11.2 | 17.3 |
| yz | 22.8 | −1.6 | 0.4 | 37.3 | 13.0 | 3.5 |
| xz | 30.7 | 5.3 | 11.2 | 13.0 | 43.6 | 12.6 |
| xy | 26.2 | 34.6 | 17.3 | 3.5 | 12.6 | 69.0 |

Its least eigenvalue is 26.1 GPa, so it resists every strain. Its inverse is the compliance S, and one over the sum of S's upper left nine entries is the static bulk modulus under even pressure, 65.2 GPa.

#### Grüneisen parameters

The force constants were calculated again in each of the twelve strained cells. A mode with eigenvector e and angular frequency ω then has γᵢ = −⟨e|∂D/∂εᵢ|e⟩/(2ω²) = −∂ln ω/∂εᵢ, where D is the dynamical matrix, and its volume parameter is the mean of γ along x, y and z. The optical modes at Γ are these. Modes within 0.005 THz share their mean. No separate long-range electric term is added to the phonons, so the splitting of longitudinal from transverse optical modes is missing at Γ and rough near it.

| Mode | THz | Mostly | γ xx | γ yy | γ zz | γ volume |
| --- | --- | --- | --- | --- | --- | --- |
| 4 | 0.99 | Cu 43% | 2.90 | 2.60 | 16.30 | 7.27 |
| 5 | 1.17 | Cu 39% | 1.75 | 0.92 | 1.63 | 1.43 |
| 6 | 1.41 | Cu 45% | 0.87 | 1.36 | 6.74 | 2.99 |
| 7 | 1.59 | Cu 39% | 0.10 | 0.15 | −0.45 | −0.07 |
| 8 | 1.69 | O 39% | 3.45 | 1.54 | 14.84 | 6.61 |
| 9 | 2.27 | Cu 52% | 1.57 | 0.44 | 8.10 | 3.37 |
| 10 | 2.43 | Cu 64% | 2.05 | 1.98 | −0.38 | 1.22 |
| 11 | 2.54 | Cu 65% | 1.22 | 0.50 | 0.96 | 0.90 |
| 12 | 2.60 | Cu 53% | 1.81 | 1.36 | 3.00 | 2.06 |
| 13 | 2.66 | Cu 64% | 0.71 | 0.55 | 0.93 | 0.73 |
| 14 | 2.82 | Cu 82% | 1.62 | 0.43 | 0.54 | 0.86 |
| 15 | 2.83 | Cu 75% | 1.88 | 1.20 | 1.08 | 1.39 |
| 16 | 2.90 | Cu 71% | 1.66 | 0.58 | −0.30 | 0.64 |
| 17 | 3.20 | Cu 72% | 1.37 | 1.37 | −0.07 | 0.89 |
| 18 | 3.49 | Cu 38% | 1.46 | 0.43 | −0.34 | 0.52 |
| 19 | 3.52 | Cu 51% | 1.74 | 0.40 | 4.90 | 2.35 |
| 20 | 3.58 | O 50% | 1.12 | 0.45 | 0.25 | 0.61 |
| 21 | 3.79 | Cu 53% | 0.32 | −0.18 | 0.52 | 0.22 |
| 22 | 3.89 | Cu 62% | 0.17 | −0.28 | 0.23 | 0.04 |
| 23 | 3.98 | Cu 59% | 0.09 | −0.14 | 0.75 | 0.23 |
| 24 | 4.06 | Cu 67% | 0.50 | 0.09 | 0.61 | 0.40 |
| 25 | 4.28 | O 47% | 0.63 | −0.37 | 0.62 | 0.29 |
| 26 | 4.33 | O 59% | 0.29 | −0.29 | −0.86 | −0.29 |
| 27 | 4.47 | O 46% | 0.98 | 0.77 | 0.61 | 0.79 |
| 28 | 4.78 | Cu 60% | 0.66 | 0.16 | 0.70 | 0.51 |
| 29 | 4.78 | Cu 46% | 0.66 | 0.16 | 0.70 | 0.51 |
| 30 | 4.87 | O 65% | 0.65 | −0.16 | −0.01 | 0.16 |
| 31 | 5.14 | Cu 44% | 0.84 | 0.70 | 0.61 | 0.71 |
| 32 | 5.19 | O 63% | 0.96 | −0.08 | 0.57 | 0.48 |
| 33 | 5.26 | O 67% | 1.16 | 0.21 | 0.61 | 0.66 |
| 34 | 5.48 | O 45% | 0.11 | 0.18 | 1.06 | 0.45 |
| 35 | 5.63 | O 68% | 0.26 | −0.08 | −0.25 | −0.02 |
| 36 | 5.91 | O 54% | 1.33 | 0.76 | 0.91 | 1.00 |
| 37 | 5.99 | O 66% | −0.24 | 0.13 | 0.06 | −0.02 |
| 38 | 6.20 | Cu 56% | 0.42 | 0.33 | 0.02 | 0.26 |
| 39 | 6.25 | O 39% | 0.11 | 0.34 | −0.04 | 0.14 |
| 40 | 6.33 | Cu 55% | 0.98 | 0.51 | 0.21 | 0.57 |
| 41 | 6.38 | O 49% | 0.47 | 0.58 | 0.23 | 0.42 |
| 42 | 6.43 | O 53% | 0.01 | 0.88 | 0.51 | 0.47 |
| 43 | 6.56 | O 56% | 0.22 | 0.48 | 0.72 | 0.47 |
| 44 | 6.73 | O 65% | 0.41 | 0.68 | 0.02 | 0.37 |
| 45 | 6.78 | Cu 44% | 0.62 | 0.67 | 0.32 | 0.54 |
| 46 | 6.93 | Cu 35% | 0.98 | 0.88 | 0.72 | 0.86 |
| 47 | 7.16 | O 75% | 0.16 | 1.19 | −0.42 | 0.31 |
| 48 | 7.34 | O 73% | 0.39 | 1.12 | 0.64 | 0.71 |
| 49 | 7.49 | O 49% | 1.04 | 1.10 | 0.18 | 0.78 |
| 50 | 7.52 | O 70% | 0.55 | 0.87 | 0.09 | 0.50 |
| 51 | 7.56 | O 54% | 0.91 | 1.18 | 0.28 | 0.79 |
| 52 | 7.72 | O 83% | 0.40 | 1.11 | 1.21 | 0.91 |
| 53 | 7.83 | O 54% | 0.94 | 0.77 | −0.06 | 0.55 |
| 54 | 7.84 | O 49% | 0.73 | 0.37 | 0.48 | 0.53 |
| 55 | 7.84 | O 72% | 0.48 | 1.46 | 0.59 | 0.84 |
| 56 | 7.92 | O 70% | 0.34 | 1.20 | −0.11 | 0.48 |
| 57 | 8.00 | O 66% | 0.47 | 0.47 | 0.77 | 0.57 |
| 58 | 8.10 | O 57% | 0.83 | 0.74 | 0.47 | 0.68 |
| 59 | 8.31 | O 58% | 0.70 | 1.42 | 1.64 | 1.25 |
| 60 | 8.34 | O 70% | 0.87 | 0.95 | 1.24 | 1.02 |
| 61 | 8.43 | O 61% | 0.80 | 0.75 | 1.05 | 0.86 |
| 62 | 8.47 | O 55% | 0.95 | 0.65 | 1.07 | 0.89 |
| 63 | 8.59 | O 49% | 0.74 | 0.53 | 0.83 | 0.70 |
| 64 | 8.63 | O 61% | 0.73 | 0.54 | 0.96 | 0.75 |
| 65 | 8.86 | O 48% | 2.03 | 0.76 | 1.17 | 1.32 |
| 66 | 9.15 | O 44% | 0.80 | 0.70 | 1.97 | 1.16 |
| 67 | 9.57 | O 44% | 0.94 | 0.22 | 1.03 | 0.73 |
| 68 | 9.67 | O 52% | 1.96 | 0.90 | 1.47 | 1.44 |
| 69 | 9.81 | Cu 44% | 0.75 | 0.09 | 0.84 | 0.56 |
| 70 | 10.04 | O 45% | 0.91 | 0.30 | 0.99 | 0.73 |
| 71 | 10.46 | O 64% | 1.41 | 0.99 | 0.44 | 0.95 |
| 72 | 10.48 | O 62% | 1.26 | 0.86 | 0.58 | 0.90 |
| 73 | 11.41 | O 70% | 1.31 | 0.57 | −0.42 | 0.49 |
| 74 | 11.47 | O 66% | 1.38 | 0.72 | 0.11 | 0.74 |
| 75 | 11.49 | O 67% | 1.49 | 0.95 | 0.10 | 0.85 |
| 76 | 11.59 | O 68% | 0.65 | −0.03 | 0.10 | 0.24 |
| 77 | 11.60 | O 58% | 1.00 | 0.36 | 0.79 | 0.72 |
| 78 | 11.72 | O 66% | 1.33 | 0.71 | 0.03 | 0.69 |
| 79 | 11.81 | O 74% | 1.33 | 0.99 | 0.38 | 0.90 |
| 80 | 11.92 | O 76% | 1.04 | 0.67 | 0.36 | 0.69 |
| 81 | 12.07 | O 63% | 0.87 | 0.13 | 0.88 | 0.62 |
| 82 | 12.08 | O 82% | 0.41 | 0.42 | 0.64 | 0.49 |
| 83 | 12.19 | O 74% | 0.89 | 0.51 | 0.60 | 0.67 |
| 84 | 12.20 | O 76% | 0.83 | 0.51 | 0.65 | 0.66 |
| 85 | 12.23 | O 80% | 0.30 | 0.29 | 0.28 | 0.29 |
| 86 | 12.26 | O 80% | 0.38 | 0.34 | 0.47 | 0.40 |
| 87 | 12.32 | O 73% | 0.70 | 0.67 | 1.09 | 0.82 |
| 88 | 12.42 | O 66% | 0.70 | 0.16 | 0.90 | 0.59 |
| 89 | 12.90 | O 87% | 0.32 | 0.53 | 0.14 | 0.33 |
| 90 | 12.99 | O 87% | 0.33 | 0.48 | 0.12 | 0.31 |
| 91 | 13.48 | O 86% | 0.39 | 0.58 | 0.48 | 0.48 |
| 92 | 13.62 | O 88% | 0.31 | 0.58 | 0.37 | 0.42 |
| 93 | 15.07 | O 88% | 0.67 | 0.57 | 0.28 | 0.51 |
| 94 | 15.13 | O 89% | 0.71 | 0.55 | 0.20 | 0.49 |
| 95 | 15.34 | O 88% | 0.70 | 0.60 | 0.30 | 0.54 |
| 96 | 15.51 | O 89% | 0.74 | 0.67 | 0.33 | 0.58 |
| 97 | 15.82 | O 75% | 0.49 | 0.44 | 0.34 | 0.42 |
| 98 | 15.86 | O 74% | 0.41 | 0.37 | 0.33 | 0.37 |
| 99 | 16.41 | O 79% | 0.33 | 0.17 | 0.96 | 0.49 |
| 100 | 16.51 | O 76% | 0.22 | 0.07 | 0.83 | 0.37 |
| 101 | 16.78 | O 84% | 0.36 | 0.32 | 0.00 | 0.23 |
| 102 | 16.78 | O 85% | 0.36 | 0.32 | 0.00 | 0.23 |
| 103 | 17.08 | O 75% | 0.11 | 0.16 | 0.21 | 0.16 |
| 104 | 17.18 | O 78% | 0.20 | 0.33 | 0.25 | 0.26 |
| 105 | 17.30 | O 77% | 0.04 | 0.19 | 0.33 | 0.19 |
| 106 | 17.34 | O 77% | 0.16 | 0.34 | 0.31 | 0.27 |
| 107 | 17.51 | O 78% | 0.07 | 0.26 | 0.46 | 0.26 |
| 108 | 17.57 | O 75% | 0.03 | 0.15 | 0.44 | 0.21 |
| 109 | 18.51 | O 80% | 0.53 | 0.37 | 0.21 | 0.37 |
| 110 | 18.59 | O 82% | 0.22 | 0.15 | 0.26 | 0.21 |
| 111 | 18.75 | O 82% | 0.23 | 0.13 | 0.31 | 0.22 |
| 112 | 18.78 | O 86% | 0.23 | 0.12 | 0.29 | 0.21 |
| 113 | 18.87 | O 86% | 0.18 | 0.09 | 0.32 | 0.20 |
| 114 | 19.12 | O 82% | 0.43 | 0.14 | 0.26 | 0.28 |
| 115 | 19.16 | O 81% | 0.53 | 0.29 | 0.17 | 0.33 |
| 116 | 19.28 | O 82% | 0.37 | 0.10 | 0.37 | 0.28 |
| 117 | 19.39 | O 75% | 0.61 | 0.27 | 0.34 | 0.41 |
| 118 | 19.42 | O 77% | 0.63 | 0.29 | 0.25 | 0.39 |
| 119 | 19.85 | O 79% | 0.63 | 0.23 | 0.69 | 0.52 |
| 120 | 19.90 | O 78% | 0.68 | 0.30 | 0.73 | 0.57 |
| 121 | 19.98 | O 80% | 0.58 | 0.07 | 0.77 | 0.47 |
| 122 | 20.06 | O 78% | 0.68 | 0.27 | 0.79 | 0.58 |
| 123 | 20.07 | O 77% | 0.68 | 0.27 | 0.79 | 0.58 |
| 124 | 20.14 | O 79% | 0.58 | 0.08 | 0.82 | 0.49 |
| 125 | 27.91 | O 74% | 0.34 | 0.77 | 0.43 | 0.51 |
| 126 | 28.38 | O 86% | 0.29 | 0.62 | 0.31 | 0.41 |
| 127 | 28.50 | O 88% | 0.32 | 0.59 | 0.40 | 0.44 |
| 128 | 28.90 | O 66% | 0.37 | 0.55 | 0.34 | 0.42 |
| 129 | 28.96 | O 73% | 0.33 | 0.54 | 0.36 | 0.41 |
| 130 | 29.01 | O 88% | 0.27 | 0.49 | 0.37 | 0.38 |
| 131 | 29.05 | O 80% | 0.43 | 0.35 | 0.38 | 0.39 |
| 132 | 29.11 | O 91% | 0.36 | 0.36 | 0.41 | 0.38 |
| 133 | 29.14 | O 95% | 0.41 | 0.29 | 0.51 | 0.40 |
| 134 | 29.15 | O 95% | 0.34 | 0.27 | 0.34 | 0.32 |
| 135 | 29.50 | O 83% | 0.47 | 0.24 | 0.29 | 0.33 |
| 136 | 30.18 | O 71% | 0.64 | 0.33 | 0.52 | 0.49 |
| 137 | 30.20 | O 68% | 0.64 | 0.33 | 0.56 | 0.51 |
| 138 | 30.35 | O 65% | 0.62 | 0.14 | 0.22 | 0.33 |
| 139 | 30.38 | O 65% | 0.62 | 0.15 | 0.19 | 0.32 |
| 140 | 30.54 | O 71% | 0.49 | 0.32 | 0.29 | 0.37 |
| 141 | 30.66 | O 62% | 0.56 | 0.05 | 0.22 | 0.28 |
| 142 | 30.71 | O 64% | 0.58 | 0.04 | 0.22 | 0.28 |
| 143 | 30.82 | O 65% | 0.48 | 0.18 | 0.24 | 0.30 |
| 144 | 30.86 | O 65% | 0.56 | 0.15 | 0.23 | 0.31 |
| 145 | 30.87 | O 65% | 0.49 | 0.17 | 0.23 | 0.30 |
| 146 | 30.90 | O 64% | 0.38 | 0.20 | 0.15 | 0.24 |
| 147 | 31.92 | O 57% | 0.20 | 0.06 | −0.34 | −0.03 |
| 148 | 32.30 | O 58% | 0.25 | 0.12 | 0.26 | 0.21 |
| 149 | 32.89 | O 59% | 0.40 | 0.39 | 0.90 | 0.56 |
| 150 | 33.52 | O 59% | 0.35 | 0.19 | 0.28 | 0.27 |
| 151 | 33.60 | O 59% | 0.35 | 0.24 | 0.46 | 0.35 |
| 152 | 33.63 | O 59% | 0.37 | 0.13 | 0.13 | 0.21 |
| 153 | 33.71 | O 59% | 0.39 | 0.15 | 0.17 | 0.24 |
| 154 | 33.98 | O 59% | 0.41 | 0.20 | 0.17 | 0.26 |
| 155 | 34.08 | O 59% | 0.42 | 0.17 | 0.15 | 0.25 |
| 156 | 34.48 | O 59% | 0.43 | 0.30 | 0.47 | 0.40 |

Over the whole mesh, with the branches numbered by frequency at each wave vector:

| Branch | Range (THz) | Mean γ | Its standard deviation | Heat capacity at 300 K (k) | Mostly |
| --- | --- | --- | --- | --- | --- |
| 1 | 0.37 to 2.35 | 2.65 | 2.01 | 0.993 | Cu 60% |
| 2 | 0.49 to 2.41 | 2.77 | 2.39 | 0.992 | Cu 63% |
| 3 | 0.70 to 2.44 | 2.13 | 1.53 | 0.991 | Cu 61% |
| 4 | 0.86 to 2.54 | 1.91 | 1.38 | 0.990 | Cu 63% |
| 5 | 1.06 to 2.63 | 1.72 | 1.24 | 0.989 | Cu 63% |
| 6 | 1.38 to 2.78 | 1.39 | 1.17 | 0.987 | Cu 65% |
| 7 | 1.70 to 3.00 | 1.31 | 0.97 | 0.986 | Cu 65% |
| 8 | 1.77 to 3.12 | 1.08 | 0.73 | 0.985 | Cu 62% |
| 9 | 2.08 to 3.28 | 0.93 | 0.67 | 0.983 | Cu 60% |
| 10 | 2.34 to 3.40 | 0.86 | 0.53 | 0.981 | Cu 61% |
| 11 | 2.43 to 3.58 | 1.00 | 0.60 | 0.980 | Cu 59% |
| 12 | 2.61 to 3.68 | 0.93 | 0.59 | 0.978 | Cu 57% |
| 13 | 2.67 to 3.75 | 0.83 | 0.59 | 0.976 | Cu 56% |
| 14 | 2.79 to 3.85 | 0.76 | 0.61 | 0.975 | Cu 57% |
| 15 | 2.81 to 3.90 | 0.75 | 0.58 | 0.974 | Cu 56% |
| 16 | 2.91 to 3.97 | 0.84 | 0.63 | 0.972 | Cu 54% |
| 17 | 3.24 to 4.09 | 0.77 | 0.47 | 0.970 | Cu 51% |
| 18 | 3.42 to 4.19 | 0.59 | 0.45 | 0.969 | Cu 50% |
| 19 | 3.51 to 4.29 | 0.70 | 0.51 | 0.967 | Cu 48% |
| 20 | 3.58 to 4.37 | 0.71 | 0.42 | 0.966 | Cu 43% |
| 21 | 3.71 to 4.53 | 0.75 | 0.46 | 0.964 | Cu 43% |
| 22 | 3.89 to 4.68 | 0.74 | 0.39 | 0.962 | Cu 42% |
| 23 | 3.98 to 4.79 | 0.66 | 0.36 | 0.960 | O 41% |
| 24 | 4.10 to 4.81 | 0.62 | 0.30 | 0.958 | O 43% |
| 25 | 4.22 to 4.93 | 0.56 | 0.28 | 0.956 | O 44% |
| 26 | 4.31 to 5.00 | 0.55 | 0.31 | 0.954 | O 44% |
| 27 | 4.41 to 5.06 | 0.57 | 0.29 | 0.952 | O 44% |
| 28 | 4.70 to 5.15 | 0.64 | 0.31 | 0.949 | O 45% |
| 29 | 4.80 to 5.23 | 0.58 | 0.25 | 0.947 | O 44% |
| 30 | 4.87 to 5.36 | 0.60 | 0.24 | 0.945 | O 46% |
| 31 | 5.03 to 5.42 | 0.60 | 0.24 | 0.943 | O 45% |
| 32 | 5.13 to 5.52 | 0.62 | 0.19 | 0.941 | O 44% |
| 33 | 5.29 to 5.59 | 0.62 | 0.19 | 0.939 | O 47% |
| 34 | 5.42 to 5.71 | 0.59 | 0.22 | 0.937 | O 46% |
| 35 | 5.52 to 5.85 | 0.53 | 0.21 | 0.934 | O 48% |
| 36 | 5.66 to 6.00 | 0.51 | 0.18 | 0.931 | O 48% |
| 37 | 5.76 to 6.10 | 0.46 | 0.18 | 0.929 | O 48% |
| 38 | 5.86 to 6.16 | 0.46 | 0.19 | 0.927 | O 47% |
| 39 | 5.94 to 6.30 | 0.47 | 0.16 | 0.924 | O 48% |
| 40 | 5.96 to 6.38 | 0.53 | 0.17 | 0.922 | O 46% |
| 41 | 6.05 to 6.45 | 0.50 | 0.15 | 0.920 | O 48% |
| 42 | 6.20 to 6.62 | 0.56 | 0.16 | 0.917 | O 48% |
| 43 | 6.35 to 6.76 | 0.57 | 0.18 | 0.913 | O 52% |
| 44 | 6.48 to 6.90 | 0.58 | 0.20 | 0.910 | O 56% |
| 45 | 6.58 to 6.96 | 0.47 | 0.19 | 0.906 | O 63% |
| 46 | 6.69 to 7.13 | 0.48 | 0.18 | 0.903 | O 62% |
| 47 | 6.80 to 7.23 | 0.42 | 0.15 | 0.900 | O 65% |
| 48 | 6.87 to 7.36 | 0.51 | 0.16 | 0.898 | O 62% |
| 49 | 6.95 to 7.52 | 0.49 | 0.17 | 0.895 | O 63% |
| 50 | 7.02 to 7.61 | 0.56 | 0.17 | 0.892 | O 64% |
| 51 | 7.19 to 7.64 | 0.56 | 0.16 | 0.890 | O 63% |
| 52 | 7.26 to 7.70 | 0.57 | 0.17 | 0.887 | O 63% |
| 53 | 7.29 to 7.82 | 0.58 | 0.13 | 0.884 | O 65% |
| 54 | 7.36 to 7.93 | 0.63 | 0.16 | 0.882 | O 66% |
| 55 | 7.51 to 8.01 | 0.68 | 0.13 | 0.879 | O 67% |
| 56 | 7.62 to 8.07 | 0.70 | 0.12 | 0.877 | O 67% |
| 57 | 7.70 to 8.16 | 0.73 | 0.13 | 0.875 | O 67% |
| 58 | 7.81 to 8.28 | 0.71 | 0.13 | 0.872 | O 62% |
| 59 | 7.85 to 8.32 | 0.72 | 0.13 | 0.870 | O 61% |
| 60 | 7.93 to 8.42 | 0.71 | 0.17 | 0.867 | O 60% |
| 61 | 8.16 to 8.56 | 0.74 | 0.18 | 0.863 | O 61% |
| 62 | 8.31 to 8.65 | 0.74 | 0.23 | 0.860 | O 56% |
| 63 | 8.44 to 8.76 | 0.78 | 0.16 | 0.856 | O 52% |
| 64 | 8.57 to 9.24 | 0.91 | 0.15 | 0.848 | O 45% |
| 65 | 8.83 to 9.47 | 1.04 | 0.19 | 0.840 | O 47% |
| 66 | 9.06 to 9.52 | 1.05 | 0.22 | 0.834 | O 44% |
| 67 | 9.35 to 9.79 | 0.93 | 0.26 | 0.827 | O 44% |
| 68 | 9.55 to 9.94 | 1.11 | 0.27 | 0.821 | O 50% |
| 69 | 9.62 to 10.10 | 1.01 | 0.20 | 0.816 | O 48% |
| 70 | 9.90 to 10.29 | 1.23 | 0.23 | 0.808 | O 52% |
| 71 | 10.15 to 10.62 | 0.93 | 0.13 | 0.798 | O 68% |
| 72 | 10.28 to 10.77 | 0.87 | 0.12 | 0.794 | O 66% |
| 73 | 10.40 to 11.40 | 0.79 | 0.17 | 0.781 | O 67% |
| 74 | 10.50 to 11.46 | 0.88 | 0.11 | 0.777 | O 65% |
| 75 | 10.54 to 11.49 | 0.83 | 0.14 | 0.774 | O 63% |
| 76 | 10.63 to 11.62 | 0.83 | 0.17 | 0.770 | O 63% |
| 77 | 10.99 to 11.70 | 0.78 | 0.18 | 0.763 | O 65% |
| 78 | 11.27 to 11.76 | 0.80 | 0.22 | 0.758 | O 65% |
| 79 | 11.48 to 11.86 | 0.74 | 0.19 | 0.753 | O 66% |
| 80 | 11.71 to 11.92 | 0.61 | 0.18 | 0.749 | O 69% |
| 81 | 11.79 to 12.09 | 0.53 | 0.18 | 0.744 | O 69% |
| 82 | 11.84 to 12.16 | 0.60 | 0.17 | 0.741 | O 70% |
| 83 | 11.94 to 12.53 | 0.52 | 0.14 | 0.736 | O 74% |
| 84 | 12.08 to 12.57 | 0.54 | 0.10 | 0.732 | O 77% |
| 85 | 12.18 to 12.64 | 0.55 | 0.12 | 0.729 | O 74% |
| 86 | 12.28 to 12.68 | 0.63 | 0.10 | 0.727 | O 71% |
| 87 | 12.33 to 12.85 | 0.36 | 0.12 | 0.721 | O 81% |
| 88 | 12.43 to 12.94 | 0.40 | 0.12 | 0.716 | O 80% |
| 89 | 12.85 to 13.15 | 0.21 | 0.06 | 0.707 | O 87% |
| 90 | 12.89 to 13.16 | 0.25 | 0.09 | 0.704 | O 86% |
| 91 | 12.98 to 13.47 | 0.30 | 0.10 | 0.695 | O 87% |
| 92 | 13.05 to 13.61 | 0.29 | 0.09 | 0.692 | O 88% |
| 93 | 14.92 to 15.36 | 0.50 | 0.05 | 0.625 | O 86% |
| 94 | 15.04 to 15.39 | 0.49 | 0.06 | 0.623 | O 87% |
| 95 | 15.18 to 15.50 | 0.47 | 0.06 | 0.618 | O 85% |
| 96 | 15.22 to 15.64 | 0.45 | 0.09 | 0.614 | O 84% |
| 97 | 15.77 to 15.99 | 0.40 | 0.06 | 0.601 | O 78% |
| 98 | 15.83 to 16.04 | 0.37 | 0.09 | 0.598 | O 78% |
| 99 | 16.31 to 16.58 | 0.38 | 0.14 | 0.578 | O 80% |
| 100 | 16.33 to 16.67 | 0.35 | 0.14 | 0.577 | O 78% |
| 101 | 16.72 to 16.91 | 0.35 | 0.15 | 0.566 | O 82% |
| 102 | 16.75 to 17.09 | 0.27 | 0.14 | 0.562 | O 81% |
| 103 | 16.86 to 17.26 | 0.29 | 0.13 | 0.556 | O 80% |
| 104 | 17.03 to 17.39 | 0.26 | 0.06 | 0.551 | O 78% |
| 105 | 17.13 to 17.61 | 0.23 | 0.04 | 0.546 | O 76% |
| 106 | 17.33 to 17.63 | 0.24 | 0.06 | 0.542 | O 77% |
| 107 | 17.49 to 17.75 | 0.27 | 0.06 | 0.536 | O 79% |
| 108 | 17.56 to 17.83 | 0.27 | 0.06 | 0.533 | O 79% |
| 109 | 18.14 to 18.57 | 0.30 | 0.02 | 0.510 | O 81% |
| 110 | 18.22 to 18.72 | 0.27 | 0.04 | 0.506 | O 80% |
| 111 | 18.34 to 18.79 | 0.27 | 0.04 | 0.502 | O 82% |
| 112 | 18.49 to 18.89 | 0.27 | 0.04 | 0.498 | O 82% |
| 113 | 18.71 to 19.03 | 0.23 | 0.04 | 0.492 | O 81% |
| 114 | 18.86 to 19.14 | 0.24 | 0.04 | 0.489 | O 81% |
| 115 | 19.02 to 19.39 | 0.28 | 0.05 | 0.482 | O 82% |
| 116 | 19.05 to 19.52 | 0.31 | 0.04 | 0.478 | O 82% |
| 117 | 19.38 to 19.76 | 0.41 | 0.04 | 0.468 | O 81% |
| 118 | 19.39 to 19.81 | 0.40 | 0.04 | 0.467 | O 81% |
| 119 | 19.59 to 19.95 | 0.47 | 0.02 | 0.460 | O 80% |
| 120 | 19.78 to 20.09 | 0.51 | 0.02 | 0.455 | O 79% |
| 121 | 19.98 to 20.31 | 0.57 | 0.03 | 0.449 | O 80% |
| 122 | 20.03 to 20.45 | 0.56 | 0.03 | 0.445 | O 81% |
| 123 | 20.09 to 20.67 | 0.54 | 0.03 | 0.442 | O 82% |
| 124 | 20.15 to 20.68 | 0.57 | 0.07 | 0.439 | O 82% |
| 125 | 27.68 to 28.01 | 0.53 | 0.01 | 0.238 | O 71% |
| 126 | 27.72 to 28.36 | 0.48 | 0.02 | 0.235 | O 73% |
| 127 | 27.77 to 28.52 | 0.52 | 0.04 | 0.232 | O 72% |
| 128 | 28.73 to 28.91 | 0.41 | 0.01 | 0.216 | O 73% |
| 129 | 28.82 to 29.08 | 0.40 | 0.02 | 0.213 | O 81% |
| 130 | 28.97 to 29.14 | 0.40 | 0.02 | 0.211 | O 92% |
| 131 | 29.02 to 29.18 | 0.41 | 0.03 | 0.210 | O 92% |
| 132 | 29.11 to 29.21 | 0.36 | 0.02 | 0.209 | O 95% |
| 133 | 29.14 to 29.22 | 0.35 | 0.02 | 0.208 | O 95% |
| 134 | 29.14 to 29.31 | 0.34 | 0.01 | 0.208 | O 94% |
| 135 | 29.29 to 29.56 | 0.33 | 0.02 | 0.204 | O 85% |
| 136 | 29.54 to 30.14 | 0.32 | 0.03 | 0.198 | O 78% |
| 137 | 29.96 to 30.21 | 0.32 | 0.05 | 0.192 | O 73% |
| 138 | 29.98 to 30.35 | 0.36 | 0.06 | 0.190 | O 70% |
| 139 | 30.32 to 31.08 | 0.46 | 0.05 | 0.182 | O 65% |
| 140 | 30.39 to 31.20 | 0.46 | 0.07 | 0.181 | O 64% |
| 141 | 30.53 to 31.43 | 0.30 | 0.04 | 0.176 | O 63% |
| 142 | 30.55 to 31.47 | 0.29 | 0.06 | 0.174 | O 62% |
| 143 | 30.69 to 31.61 | 0.24 | 0.09 | 0.171 | O 61% |
| 144 | 30.90 to 31.91 | 0.24 | 0.10 | 0.168 | O 60% |
| 145 | 30.95 to 32.09 | 0.29 | 0.06 | 0.165 | O 62% |
| 146 | 31.00 to 32.21 | 0.27 | 0.06 | 0.162 | O 61% |
| 147 | 31.88 to 32.55 | 0.18 | 0.09 | 0.156 | O 59% |
| 148 | 32.02 to 32.91 | 0.25 | 0.07 | 0.151 | O 59% |
| 149 | 32.77 to 33.62 | 0.50 | 0.04 | 0.141 | O 58% |
| 150 | 33.29 to 33.95 | 0.29 | 0.12 | 0.135 | O 59% |
| 151 | 33.48 to 34.36 | 0.24 | 0.04 | 0.133 | O 59% |
| 152 | 33.55 to 34.38 | 0.24 | 0.04 | 0.131 | O 59% |
| 153 | 33.69 to 34.61 | 0.26 | 0.06 | 0.128 | O 59% |
| 154 | 33.90 to 34.94 | 0.25 | 0.04 | 0.124 | O 58% |
| 155 | 34.05 to 35.39 | 0.24 | 0.04 | 0.121 | O 58% |
| 156 | 34.21 to 35.71 | 0.25 | 0.09 | 0.118 | O 58% |

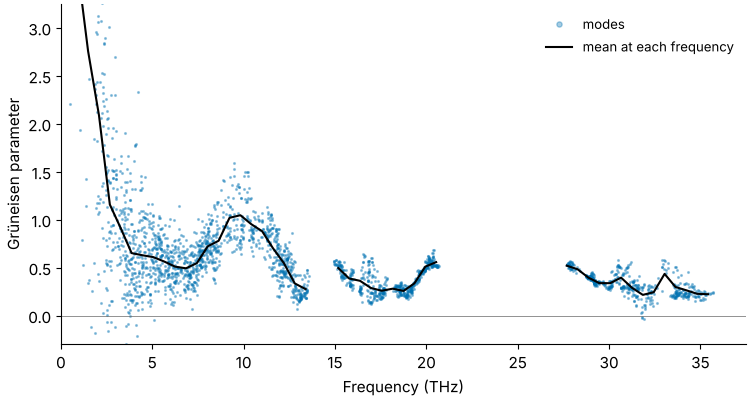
The volume Grüneisen parameters of 2,500 modes of ordering F2-1 picked at random from the mesh, of which 27 lie outside the plot. A positive one softens as the crystal swells. Modes with a negative one hold 1.2% of the heat capacity at 300 K.

#### Expansion to first order

Warming at a fixed cell builds up a thermal pressure, positive in compression, whose slope with temperature is Σ c·γᵢ/V over the modes, where c is a mode's heat capacity. Letting the cell yield turns that into α = S·Σ c·γ/V. At 300 K, Cv = 1.9911 k per atom and V = 11.244 Å³ per atom, so Cv/V = 2.4448 MPa/K.

| Direction | γ, weighted by heat capacity | Thermal pressure's slope (MPa/K) | α (10⁻⁶/K) |
| --- | --- | --- | --- |
| xx | 0.780 | 1.906 | 8.46 |
| yy | 0.621 | 1.518 | 9.43 |
| zz | 0.680 | 1.663 | 7.62 |
| yz | −0.081 | −0.198 | −8.08 |
| xz | 0.010 | 0.023 | −3.30 |
| xy | −0.024 | −0.059 | −9.69 |

The first three add up to a volume coefficient of 25.5×10⁻⁶/K, and the shears are engineering strains. The tensor's principal values are 1.4, 9.6, 14.5×10⁻⁶/K. Zero-point motion alone swells the static cell by 0.69% in volume. The heat capacity at constant pressure adds T·V·α·C·α, which is 0.0110 k per atom at 300 K.

| T (K) | γ = αBV/Cv | α along a (10⁻⁶/K) | along b | along c | α volume | Volume over the static one (%) | Cp (J/(K mol of atoms)) |
| --- | --- | --- | --- | --- | --- | --- | --- |
| 30 | 2.079 | 0.98 | 2.79 | 1.51 | 3.93 | 0.695 | 0.834 |
| 40 | 1.707 | 1.68 | 4.35 | 2.25 | 6.19 | 0.701 | 1.602 |
| 50 | 1.468 | 2.33 | 5.62 | 2.92 | 8.19 | 0.708 | 2.466 |
| 75 | 1.150 | 3.68 | 7.83 | 4.19 | 12.21 | 0.734 | 4.696 |
| 100 | 0.997 | 4.76 | 9.20 | 5.08 | 15.24 | 0.768 | 6.761 |
| 125 | 0.906 | 5.60 | 10.11 | 5.76 | 17.58 | 0.809 | 8.586 |
| 150 | 0.845 | 6.27 | 10.75 | 6.31 | 19.44 | 0.856 | 10.186 |
| 200 | 0.765 | 7.26 | 11.61 | 7.17 | 22.18 | 0.960 | 12.842 |
| 250 | 0.715 | 7.94 | 12.16 | 7.81 | 24.09 | 1.076 | 14.948 |
| 300 | 0.680 | 8.46 | 12.54 | 8.30 | 25.51 | 1.200 | 16.646 |
| 350 | 0.655 | 8.85 | 12.82 | 8.68 | 26.58 | 1.330 | 18.023 |
| 400 | 0.637 | 9.16 | 13.02 | 8.97 | 27.41 | 1.466 | 19.142 |
| 450 | 0.623 | 9.41 | 13.18 | 9.21 | 28.06 | 1.604 | 20.054 |
| 500 | 0.612 | 9.61 | 13.30 | 9.39 | 28.58 | 1.746 | 20.800 |
| 600 | 0.597 | 9.91 | 13.48 | 9.66 | 29.33 | 2.036 | 21.926 |
| 700 | 0.587 | 10.11 | 13.59 | 9.85 | 29.83 | 2.332 | 22.714 |
| 800 | 0.581 | 10.25 | 13.67 | 9.97 | 30.19 | 2.632 | 23.287 |
| 900 | 0.576 | 10.35 | 13.72 | 10.07 | 30.44 | 2.935 | 23.717 |
| 1000 | 0.573 | 10.43 | 13.76 | 10.13 | 30.63 | 3.240 | 24.050 |

Under 30 K the mesh is too coarse for the few modes that count.

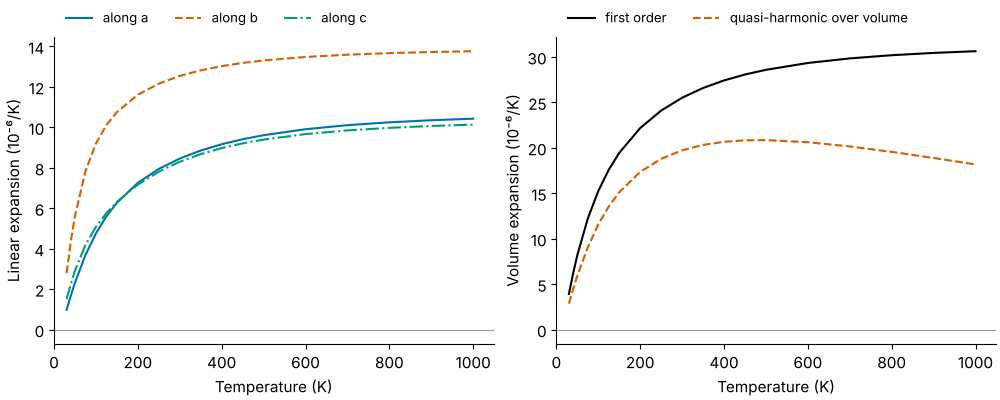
The coefficients of thermal expansion of ordering F2-1, along the conventional cell's axes to first order (left) and of its volume (right). The quasi-harmonic curve ends where its least free energy leaves the volumes in the fit, or at 1,000 K.

#### The quasi-harmonic approximation over volume

At each of these volumes the cell's shape and the atoms were relaxed in the static potential, and the phonons were calculated again. Energies are in meV per atom, the static one being measured from the static minimum.

| Change (%) | Volume (Å³/atom) | Static energy | Static pressure (GPa) | Lowest mode (THz) | Mean (THz) | Phonons' free energy at 0 K | 300 K | 600 K | 900 K | In the fit |
| --- | --- | --- | --- | --- | --- | --- | --- | --- | --- | --- |
| −3.5 | 10.851 | 3.31 | 2.859 | 0.38 | 14.534 | 90.16 | 67.33 | −5.76 | −113.12 | yes |
| −2.0 | 11.019 | 1.02 | 1.511 | 0.38 | 14.434 | 89.54 | 66.37 | −7.33 | −115.36 | yes |
| −1.0 | 11.132 | 0.24 | 0.709 | 0.38 | 14.371 | 89.15 | 65.73 | −8.40 | −116.89 | yes |
| 0.0 | 11.244 | 0.00 | 0.000 | 0.37 | 14.315 | 88.81 | 65.14 | −9.40 | −118.33 | yes |
| 1.0 | 11.357 | 0.21 | −0.577 | 0.34 | 14.270 | 88.53 | 64.64 | −10.26 | −119.57 | yes |
| 2.0 | 11.469 | 0.80 | −1.118 | 0.33 | 14.231 | 88.28 | 64.28 | −10.84 | −120.40 | yes |
| 3.5 | 11.638 | 2.38 | −1.865 | 0.33 | 14.175 | 87.94 | 63.70 | −11.81 | −121.80 | yes |
| 5.0 | 11.806 | 4.65 | −2.407 | 0.29 | 14.136 | 87.69 | 63.26 | −12.57 | −122.89 | yes |
| 7.0 | 12.031 | 8.44 | −2.987 | 0.30 | 14.100 | 87.47 | 62.99 | −12.97 | −123.46 | yes |
| 9.5 | 12.312 | 13.99 | −3.396 | 0.29 | 14.059 | 87.21 | 62.40 | −14.06 | −125.07 | no |

Modes that are imaginary or under 0.1 THz are left out of the sums, and take their entropy with them. So the fit uses the longest run of volumes round the static one in which a real lowest mode keeps a third of its frequency, the share that is left out changes by under 0.05%, the cell relaxed, and the results lie on smooth curves.

The static energy is fitted by a third-order Birch–Murnaghan curve, which gives the calculated pressures within 0.03 GPa, and the phonons' free energy by a parabola, which misses it at 300 K by at most 0.044 meV per atom. Their sum F is least at the equilibrium volume. There B = V·∂²F/∂V², α = (∂s/∂V)/B with s the entropy, and Cp = Cv + T·V·B·α².

| T (K) | Volume (Å³/atom) | B (GPa) | α volume (10⁻⁶/K) | The same to first order | Cp (J/(K mol of atoms)) |
| --- | --- | --- | --- | --- | --- |
| 0 | 11.3225 | 66.0 | 0.0 | 0.0 | 0.000 |
| 50 | 11.3240 | 66.0 | 5.9 | 8.2 | 2.486 |
| 75 | 11.3261 | 66.1 | 9.1 | 12.2 | 4.717 |
| 100 | 11.3290 | 66.1 | 11.6 | 15.2 | 6.782 |
| 125 | 11.3326 | 66.2 | 13.6 | 17.6 | 8.605 |
| 150 | 11.3367 | 66.2 | 15.1 | 19.4 | 10.203 |
| 200 | 11.3458 | 66.4 | 17.3 | 22.2 | 12.853 |
| 250 | 11.3562 | 66.6 | 18.8 | 24.1 | 14.951 |
| 300 | 11.3671 | 66.8 | 19.7 | 25.5 | 16.639 |
| 350 | 11.3786 | 67.1 | 20.3 | 26.6 | 18.005 |
| 400 | 11.3901 | 67.3 | 20.7 | 27.4 | 19.110 |
| 450 | 11.4019 | 67.6 | 20.8 | 28.1 | 20.007 |
| 500 | 11.4140 | 67.9 | 20.8 | 28.6 | 20.737 |
| 600 | 11.4376 | 68.7 | 20.6 | 29.3 | 21.828 |
| 700 | 11.4610 | 69.5 | 20.2 | 29.8 | 22.579 |
| 800 | 11.4837 | 70.4 | 19.6 | 30.2 | 23.112 |
| 900 | 11.5058 | 71.3 | 18.9 | 30.4 | 23.500 |
| 1000 | 11.5274 | 72.4 | 18.2 | 30.6 | 23.789 |

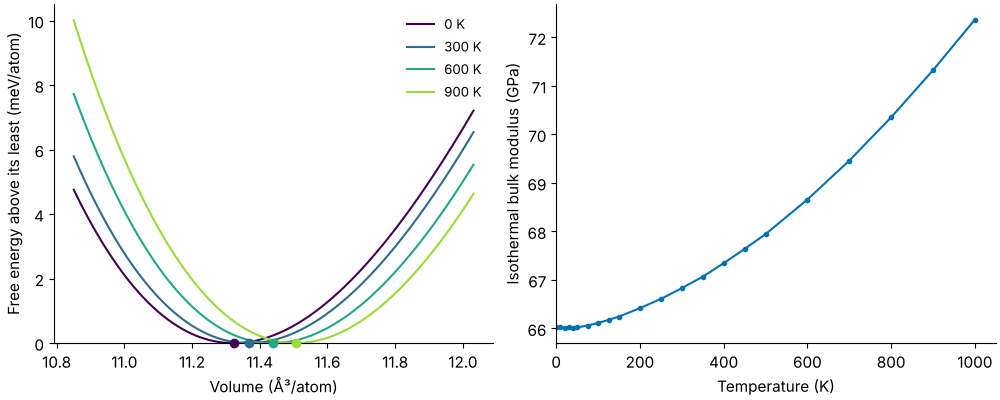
The fitted quasi-harmonic free energy of ordering F2-1 against volume, each curve measured from its own lowest value, with a dot on each minimum that lies inside the range (left). The bulk modulus is the curvature at the minimum (right).

#### Error bars

The first-order calculation was repeated with a supercell of 1560 atoms, a mesh of 10×8×2 and strains of ±1.0%. Its lowest mode is 0.12 THz. At 300 K the two runs give the following.

| Run | α along a (10⁻⁶/K) | along b | along c | α volume | γ = αBV/Cv | Static B (GPa) | Cp (J/(K mol of atoms)) | Entropy (J/(K mol of atoms)) |
| --- | --- | --- | --- | --- | --- | --- | --- | --- |
| Main | 8.46 | 12.54 | 8.30 | 25.51 | 0.68 | 65.20 | 16.65 | 16.80 |
| Repeated | 9.13 | 13.06 | 8.64 | 26.20 | 0.70 | 65.62 | 16.66 | 16.80 |

The fit over volume was repeated without an outer volume.

| Fit | B (GPa) | α volume (10⁻⁶/K) |
| --- | --- | --- |
| All volumes | 66.83 | 19.73 |
| Without the smallest | 66.97 | 20.27 |
| Without the largest | 66.32 | 20.19 |

The potential was tested against r²SCAN+rVV10 (with 5 of the cell's spins up and 5 down, and U = 3.30 eV on Cu, from the calculation of U) in a cell of 52 atoms of ordering F2-1, at rest and with every atom moved at random by about 0.06 Å along each axis, one way and then the opposite way. The part of the forces that changes sign is harmonic, and the part that keeps its sign is anharmonic.

| Part | DFT's rms force (eV/Å) | The potential's over DFT's, by least squares | Rms miss |
| --- | --- | --- | --- |
| Harmonic | 2.6869 | 1.01 | 2% |
| Anharmonic | 1.0869 | 1.00 | 1% |

Scaling each set of constants to match DFT gives a further row. The expansion goes as the cubic constants over the square of the harmonic ones, γ as their plain ratio, B as the harmonic ones, and the entropy as −1.5R times their logarithm.

| Value | Source | Arithmetic | Change |
| --- | --- | --- | --- |
| Volume expansion, first order (10⁻⁶/K) | supercell, mesh and strain | 26.20 − 25.51 | 0.69 |
| Volume expansion, first order (10⁻⁶/K) | the two theories | 19.73 − 25.51 | −5.78 |
| Volume expansion, first order (10⁻⁶/K) | the overall force ratio to DFT | 25.51 × (1.01²/1.00 − 1) | 0.51 |
| Volume expansion, quasi-harmonic over volume (10⁻⁶/K) | the two theories | 25.51 − 19.73 | 5.78 |
| Volume expansion, quasi-harmonic over volume (10⁻⁶/K) | the fit's range | 20.27 − 19.73 | 0.54 |
| Volume expansion, quasi-harmonic over volume (10⁻⁶/K) | the overall force ratio to DFT | 19.73 × (1.01²/1.00 − 1) | 0.40 |
| Grüneisen parameter, αBV/Cv | supercell, mesh and strain | 0.70 − 0.68 | 0.02 |
| Grüneisen parameter, αBV/Cv | the two theories | −5.78 × 0.0267, which is BV/Cv in 10⁶ K | −0.15 |
| Grüneisen parameter, αBV/Cv | the overall force ratio to DFT | 0.68 × (1.01/1.00 − 1) | 0.01 |
| Cp (J/(K mol of atoms)) | supercell, mesh and strain | 16.66 − 16.65 | 0.01 |
| Cp (J/(K mol of atoms)) | the expansion's bar | 2 × 5.84/25.51 × 0.09, which is Cp − Cv | 0.04 |
| Vibrational entropy (J/(K mol of atoms)) | supercell, mesh and strain | 16.80 − 16.80 | 0.00 |
| Vibrational entropy (J/(K mol of atoms)) | the overall force ratio to DFT | 1.5R × ln 1.01 | 0.12 |
| Static bulk modulus (GPa) | supercell, mesh and strain | 65.62 − 65.20 | 0.42 |
| Static bulk modulus (GPa) | the overall force ratio to DFT | 65.20 × (1/1.01 − 1) | −0.65 |
| Bulk modulus, quasi-harmonic over volume (GPa) | the fit's range | 66.32 − 66.83 | −0.51 |
| Bulk modulus, quasi-harmonic over volume (GPa) | the overall force ratio to DFT | 66.83 × (1/1.01 − 1) | −0.66 |

A value's bar is the root of the sum of the squares of its changes, and at least one in the last place that is printed.

### Ordering F2-2

The ordering (P-1, 52 atoms) was taken from DFT and relaxed again in the learned potential, since phonons need a structure at rest in the forces that are used. Its volume went from 11.205 to 11.235 Å³ per atom, a change of 0.3%, and the furthest that an atom moved within the cell was 0.036 Å. The conventional cell is then a = 4.798, b = 5.393 and c = 24.250 Å, with α = 92.9°, β = 90.9° and γ = 111.1°.

The force constants come from moving each of the 52 atoms of the primitive cell by ±0.02 Å along three axes, in a supercell of 3380 atoms whose shortest repeat is 34.4 Å. On a mesh of 12×12×2 wave vectors, which avoids Γ, the frequencies reach 35.76 THz and average 14.33 THz. The lowest is 0.37 THz, so none is imaginary.

The mesh's modes are spread as follows, per atom of the crystal. Each mode is divided among the elements by their shares of its kinetic energy.

| Frequency (THz) | All | O | P | Ca | Cu |
| --- | --- | --- | --- | --- | --- |
| 0.00 to 1.19 | 0.0061 | 0.0021 | 0.0010 | 0.0003 | 0.0027 |
| 1.19 to 2.38 | 0.0752 | 0.0202 | 0.0083 | 0.0030 | 0.0436 |
| 2.38 to 3.58 | 0.1844 | 0.0442 | 0.0144 | 0.0069 | 0.1190 |
| 3.58 to 4.77 | 0.2146 | 0.0807 | 0.0222 | 0.0138 | 0.0979 |
| 4.77 to 5.96 | 0.2264 | 0.1028 | 0.0233 | 0.0187 | 0.0815 |
| 5.96 to 7.15 | 0.1936 | 0.1035 | 0.0167 | 0.0182 | 0.0553 |
| 7.15 to 8.35 | 0.2469 | 0.1538 | 0.0228 | 0.0236 | 0.0468 |
| 8.35 to 9.54 | 0.1325 | 0.0685 | 0.0137 | 0.0145 | 0.0358 |
| 9.54 to 10.73 | 0.1103 | 0.0654 | 0.0142 | 0.0062 | 0.0245 |
| 10.73 to 11.92 | 0.1640 | 0.1067 | 0.0213 | 0.0053 | 0.0307 |
| 11.92 to 13.11 | 0.1489 | 0.1150 | 0.0143 | 0.0026 | 0.0171 |
| 13.11 to 14.31 | 0.0662 | 0.0591 | 0.0045 | 0.0004 | 0.0023 |
| 14.31 to 15.50 | 0.0519 | 0.0451 | 0.0047 | 0.0003 | 0.0019 |
| 15.50 to 16.69 | 0.1019 | 0.0817 | 0.0164 | 0.0006 | 0.0032 |
| 16.69 to 17.88 | 0.1538 | 0.1222 | 0.0273 | 0.0004 | 0.0039 |
| 17.88 to 19.08 | 0.1285 | 0.1036 | 0.0214 | 0.0003 | 0.0032 |
| 19.08 to 20.27 | 0.1474 | 0.1190 | 0.0231 | 0.0002 | 0.0051 |
| 20.27 to 21.46 | 0.0318 | 0.0258 | 0.0045 | 0.0001 | 0.0013 |
| 27.42 to 28.61 | 0.0385 | 0.0279 | 0.0104 | 0.0000 | 0.0001 |
| 28.61 to 29.81 | 0.1906 | 0.1606 | 0.0293 | 0.0001 | 0.0005 |
| 29.81 to 31.00 | 0.0987 | 0.0681 | 0.0305 | 0.0000 | 0.0001 |
| 31.00 to 32.19 | 0.1026 | 0.0625 | 0.0400 | 0.0000 | 0.0001 |
| 32.19 to 33.38 | 0.0726 | 0.0422 | 0.0304 | 0.0000 | 0.0000 |
| 33.38 to 34.57 | 0.0895 | 0.0521 | 0.0372 | 0.0000 | 0.0001 |
| 34.57 to 35.77 | 0.0230 | 0.0133 | 0.0096 | 0.0000 | 0.0000 |

#### Heat capacity and entropy

With x = hν/kT, a mode adds k·x²eˣ/(eˣ − 1)² to the heat capacity, k[x/(eˣ − 1) − ln(1 − e⁻ˣ)] to the entropy, and hν/2 + kT ln(1 − e⁻ˣ) to the free energy. These are averaged over the mesh, and given per atom. The mean square frequency is 302.33 THz², which corresponds to a Debye temperature of (h/k)·√(5⟨ν²⟩/3) = 1077 K.

| T (K) | Free energy (meV) | Energy (meV) | Entropy (k) | Cv (k) | Cv (J/(g K)) |
| --- | --- | --- | --- | --- | --- |
| 0 | 88.91 | 88.91 | 0.0000 | 0.0000 | 0.0000 |
| 30 | 88.89 | 88.97 | 0.0320 | 0.0948 | 0.0278 |
| 40 | 88.85 | 89.09 | 0.0711 | 0.1846 | 0.0541 |
| 50 | 88.77 | 89.30 | 0.1232 | 0.2871 | 0.0841 |
| 75 | 88.33 | 90.20 | 0.2903 | 0.5547 | 0.1625 |
| 100 | 87.50 | 91.67 | 0.4846 | 0.8036 | 0.2355 |
| 125 | 86.23 | 93.64 | 0.6881 | 1.0237 | 0.3000 |
| 150 | 84.53 | 96.06 | 0.8922 | 1.2167 | 0.3565 |
| 200 | 79.83 | 102.02 | 1.2878 | 1.5359 | 0.4501 |
| 250 | 73.47 | 109.20 | 1.6587 | 1.7879 | 0.5239 |
| 300 | 65.57 | 117.36 | 2.0032 | 1.9901 | 0.5832 |
| 350 | 56.24 | 126.30 | 2.3227 | 2.1532 | 0.6310 |
| 400 | 45.59 | 135.87 | 2.6191 | 2.2850 | 0.6696 |
| 450 | 33.70 | 145.95 | 2.8946 | 2.3918 | 0.7009 |
| 500 | 20.67 | 156.45 | 3.1513 | 2.4786 | 0.7263 |
| 600 | −8.53 | 178.40 | 3.6154 | 2.6080 | 0.7643 |
| 700 | −41.48 | 201.28 | 4.0245 | 2.6968 | 0.7903 |
| 800 | −77.76 | 224.81 | 4.3889 | 2.7596 | 0.8087 |
| 900 | −117.02 | 248.79 | 4.7167 | 2.8053 | 0.8221 |
| 1000 | −158.96 | 273.12 | 5.0141 | 2.8394 | 0.8321 |

#### Stiffness

The cell was strained by ±0.6% in each of the six Voigt directions, with shears as engineering strains, and its atoms were relaxed each time. x, y and z are the Cartesian axes in which the conventional cell's unit vectors are a = (1.000, 0.000, −0.001), b = (−0.360, 0.933, 0.001), c = (−0.015, −0.061, 0.998). Stresses are in GPa, and positive in tension.

| Strain | xx | yy | zz | yz | xz | xy | Energy (meV/atom) | Largest shift (Å) |
| --- | --- | --- | --- | --- | --- | --- | --- | --- |
| +xx | 1.074 | 0.346 | 0.398 | 0.115 | 0.204 | 0.158 | 0.230 | 0.017 |
| −xx | −1.094 | −0.362 | −0.415 | −0.123 | −0.207 | −0.157 | 0.232 | 0.017 |
| +yy | 0.345 | 0.685 | 0.365 | −0.038 | 0.073 | 0.236 | 0.148 | 0.026 |
| −yy | −0.363 | −0.705 | −0.376 | 0.031 | −0.074 | −0.225 | 0.150 | 0.026 |
| +zz | 0.394 | 0.361 | 1.175 | −0.166 | 0.147 | 0.058 | 0.253 | 0.015 |
| −zz | −0.420 | −0.381 | −1.241 | 0.188 | −0.150 | −0.055 | 0.262 | 0.015 |
| +yz | 0.118 | −0.035 | −0.181 | 0.288 | 0.067 | 0.041 | 0.063 | 0.013 |
| −yz | −0.120 | 0.034 | 0.174 | −0.285 | −0.065 | −0.040 | 0.063 | 0.013 |
| +xz | 0.205 | 0.073 | 0.149 | 0.066 | 0.245 | 0.061 | 0.054 | 0.017 |
| −xz | −0.206 | −0.074 | −0.147 | −0.067 | −0.242 | −0.061 | 0.054 | 0.018 |
| +xy | 0.155 | 0.228 | 0.056 | 0.040 | 0.061 | 0.427 | 0.093 | 0.011 |
| −xy | −0.160 | −0.233 | −0.057 | −0.041 | −0.062 | −0.427 | 0.093 | 0.011 |

Each column of the stiffness is the difference between two such stresses over 0.012. So C₁₁ = (1.074 − (−1.094))/0.012 = 180.6 GPa. Making the matrix symmetric and giving it the relaxed structure's symmetry changes no entry by more than 0.1 GPa.

| C (GPa) | xx | yy | zz | yz | xz | xy |
| --- | --- | --- | --- | --- | --- | --- |
| xx | 180.6 | 59.0 | 67.8 | 19.8 | 34.3 | 26.2 |
| yy | 59.0 | 115.9 | 61.8 | −5.8 | 12.3 | 38.4 |
| zz | 67.8 | 61.8 | 201.3 | −29.5 | 24.7 | 9.4 |
| yz | 19.8 | −5.8 | −29.5 | 47.8 | 11.1 | 6.7 |
| xz | 34.3 | 12.3 | 24.7 | 11.1 | 40.6 | 10.2 |
| xy | 26.2 | 38.4 | 9.4 | 6.7 | 10.2 | 71.1 |

Its least eigenvalue is 24.5 GPa, so it resists every strain. Its inverse is the compliance S, and one over the sum of S's upper left nine entries is the static bulk modulus under even pressure, 69.4 GPa.

#### Grüneisen parameters

The force constants were calculated again in each of the twelve strained cells. A mode with eigenvector e and angular frequency ω then has γᵢ = −⟨e|∂D/∂εᵢ|e⟩/(2ω²) = −∂ln ω/∂εᵢ, where D is the dynamical matrix, and its volume parameter is the mean of γ along x, y and z. The optical modes at Γ are these. Modes within 0.005 THz share their mean. No separate long-range electric term is added to the phonons, so the splitting of longitudinal from transverse optical modes is missing at Γ and rough near it.

| Mode | THz | Mostly | γ xx | γ yy | γ zz | γ volume |
| --- | --- | --- | --- | --- | --- | --- |
| 4 | 1.00 | Cu 47% | −0.07 | −1.25 | −1.33 | −0.88 |
| 5 | 1.01 | Cu 38% | 1.03 | 0.23 | −1.10 | 0.05 |
| 6 | 1.43 | Cu 49% | 0.71 | 0.45 | 0.44 | 0.53 |
| 7 | 1.55 | Cu 41% | 0.09 | 0.13 | 0.11 | 0.11 |
| 8 | 1.78 | Cu 41% | 0.55 | 0.07 | 0.30 | 0.31 |
| 9 | 2.41 | Cu 58% | 0.85 | 0.80 | 1.42 | 1.02 |
| 10 | 2.50 | Cu 67% | 1.52 | 1.60 | −0.55 | 0.86 |
| 11 | 2.60 | Cu 59% | 0.30 | 0.04 | 0.80 | 0.38 |
| 12 | 2.61 | Cu 65% | 1.26 | 0.47 | 1.85 | 1.19 |
| 13 | 2.81 | Cu 77% | 1.56 | 0.62 | −0.47 | 0.57 |
| 14 | 2.83 | Cu 73% | 1.79 | 0.43 | −0.31 | 0.64 |
| 15 | 3.14 | Cu 68% | 1.62 | 1.57 | 0.44 | 1.21 |
| 16 | 3.22 | Cu 65% | 1.50 | 1.02 | 1.13 | 1.22 |
| 17 | 3.38 | Cu 74% | 1.28 | 1.06 | −0.33 | 0.67 |
| 18 | 3.57 | Cu 44% | 1.38 | 0.40 | 0.15 | 0.64 |
| 19 | 3.67 | Cu 60% | 0.18 | −0.09 | 0.20 | 0.10 |
| 20 | 3.87 | Cu 59% | 0.14 | −0.51 | 0.60 | 0.08 |
| 21 | 3.96 | Cu 61% | 0.39 | 0.16 | 0.56 | 0.37 |
| 22 | 3.98 | Cu 68% | 0.29 | −0.10 | 0.34 | 0.18 |
| 23 | 4.03 | O 52% | 0.72 | −0.41 | 1.27 | 0.53 |
| 24 | 4.22 | O 43% | 0.25 | 0.29 | 2.47 | 1.00 |
| 25 | 4.35 | O 57% | 0.68 | −0.15 | −0.14 | 0.13 |
| 26 | 4.41 | O 46% | 0.77 | 0.17 | −0.16 | 0.26 |
| 27 | 4.64 | Cu 43% | 0.87 | 0.45 | 1.43 | 0.92 |
| 28 | 4.82 | O 50% | 0.56 | −0.09 | 2.27 | 0.92 |
| 29 | 4.83 | Cu 48% | 0.65 | 0.43 | 0.27 | 0.45 |
| 30 | 5.04 | O 36% | 0.96 | 0.93 | 0.11 | 0.66 |
| 31 | 5.14 | O 64% | 0.36 | −0.38 | −0.76 | −0.26 |
| 32 | 5.34 | O 60% | 0.72 | 0.03 | −0.08 | 0.22 |
| 33 | 5.40 | O 56% | 1.12 | 0.38 | 1.08 | 0.86 |
| 34 | 5.44 | O 48% | 0.33 | 0.01 | 1.50 | 0.61 |
| 35 | 5.73 | O 50% | 1.10 | 0.23 | 0.29 | 0.54 |
| 36 | 5.90 | O 54% | 0.42 | 0.90 | 1.36 | 0.89 |
| 37 | 5.94 | O 73% | 0.08 | 0.25 | 0.00 | 0.11 |
| 38 | 5.99 | O 74% | 0.08 | −0.12 | 1.15 | 0.37 |
| 39 | 6.24 | Cu 59% | 0.57 | 0.35 | 0.73 | 0.55 |
| 40 | 6.25 | Cu 46% | 0.15 | 0.03 | 0.15 | 0.11 |
| 41 | 6.50 | Cu 58% | 1.07 | 0.99 | 0.23 | 0.76 |
| 42 | 6.53 | O 59% | −0.10 | 0.66 | 0.45 | 0.34 |
| 43 | 6.65 | O 50% | 0.59 | 0.61 | −0.07 | 0.38 |
| 44 | 6.70 | O 43% | 0.44 | 0.46 | 1.29 | 0.73 |
| 45 | 6.94 | Cu 37% | 0.70 | 0.58 | 0.48 | 0.59 |
| 46 | 7.07 | O 61% | 0.68 | 0.96 | 0.39 | 0.68 |
| 47 | 7.27 | O 67% | 0.29 | 0.98 | −0.50 | 0.26 |
| 48 | 7.30 | O 77% | 0.41 | 0.83 | 1.12 | 0.79 |
| 49 | 7.41 | O 41% | 1.40 | 1.21 | 0.62 | 1.08 |
| 50 | 7.58 | O 73% | 0.80 | 1.21 | −0.28 | 0.58 |
| 51 | 7.65 | O 57% | 0.71 | 1.08 | 0.97 | 0.92 |
| 52 | 7.74 | O 67% | 1.13 | 1.22 | 0.55 | 0.97 |
| 53 | 7.78 | O 42% | 1.34 | 1.06 | 1.36 | 1.25 |
| 54 | 7.85 | O 70% | 0.42 | 0.53 | 1.36 | 0.77 |
| 55 | 7.95 | O 57% | 0.88 | 0.86 | 0.25 | 0.67 |
| 56 | 7.97 | O 67% | 0.43 | 1.11 | 0.09 | 0.54 |
| 57 | 8.08 | O 58% | 1.75 | 0.66 | 1.17 | 1.19 |
| 58 | 8.18 | O 63% | 0.60 | 0.60 | 1.09 | 0.76 |
| 59 | 8.35 | O 59% | 0.58 | 0.62 | 1.16 | 0.78 |
| 60 | 8.44 | O 53% | 1.40 | 0.83 | 1.32 | 1.18 |
| 61 | 8.49 | O 68% | 0.54 | 0.64 | 1.31 | 0.83 |
| 62 | 8.63 | O 64% | 0.39 | 1.12 | 0.27 | 0.60 |
| 63 | 8.64 | O 50% | 1.16 | 1.38 | 1.57 | 1.37 |
| 64 | 8.79 | O 48% | 0.94 | 0.50 | 1.99 | 1.15 |
| 65 | 8.90 | O 75% | 0.68 | 1.44 | 1.87 | 1.33 |
| 66 | 9.37 | O 46% | 1.53 | 0.63 | 1.78 | 1.31 |
| 67 | 9.43 | Cu 44% | 1.36 | 0.29 | 2.36 | 1.33 |
| 68 | 9.63 | O 53% | 1.84 | 0.80 | 2.20 | 1.61 |
| 69 | 9.96 | O 57% | 2.08 | 0.96 | 2.49 | 1.84 |
| 70 | 10.26 | O 40% | 1.60 | 0.52 | 2.31 | 1.48 |
| 71 | 10.50 | O 64% | 1.33 | 0.90 | 0.60 | 0.94 |
| 72 | 10.76 | O 59% | 1.00 | 0.93 | 0.47 | 0.80 |
| 73 | 11.13 | O 80% | 1.32 | 1.16 | 0.43 | 0.97 |
| 74 | 11.23 | O 67% | 1.31 | 0.82 | 0.35 | 0.83 |
| 75 | 11.51 | O 69% | 1.35 | 0.98 | 0.34 | 0.89 |
| 76 | 11.56 | O 65% | 1.28 | 0.74 | 0.10 | 0.71 |
| 77 | 11.65 | O 52% | 0.93 | 0.22 | 1.38 | 0.84 |
| 78 | 11.70 | O 53% | 1.03 | 0.23 | 1.17 | 0.81 |
| 79 | 11.79 | O 79% | 0.88 | 0.67 | 0.67 | 0.74 |
| 80 | 11.98 | O 74% | 0.96 | 0.89 | 1.20 | 1.02 |
| 81 | 12.00 | O 59% | 0.97 | 0.31 | 0.80 | 0.69 |
| 82 | 12.02 | O 80% | 1.03 | 0.56 | 0.49 | 0.69 |
| 83 | 12.11 | O 83% | 1.16 | 0.61 | 0.77 | 0.85 |
| 84 | 12.16 | O 60% | 0.94 | 0.46 | 1.45 | 0.95 |
| 85 | 12.22 | O 75% | 0.93 | 0.62 | 0.94 | 0.83 |
| 86 | 12.24 | O 72% | 1.53 | 1.01 | 1.04 | 1.19 |
| 87 | 12.43 | O 80% | 1.12 | 0.54 | 1.18 | 0.95 |
| 88 | 12.88 | O 93% | 0.07 | 0.31 | 0.82 | 0.40 |
| 89 | 13.01 | O 92% | 0.16 | 0.54 | 0.46 | 0.38 |
| 90 | 13.22 | O 89% | 0.36 | 0.65 | 0.88 | 0.63 |
| 91 | 13.36 | O 87% | 0.49 | 0.66 | 0.82 | 0.66 |
| 92 | 13.62 | O 89% | 0.37 | 0.65 | 0.46 | 0.49 |
| 93 | 15.07 | O 88% | 0.63 | 0.61 | 0.56 | 0.60 |
| 94 | 15.22 | O 87% | 0.67 | 0.63 | 0.61 | 0.64 |
| 95 | 15.39 | O 90% | 0.76 | 0.59 | 0.86 | 0.74 |
| 96 | 15.64 | O 89% | 0.77 | 0.68 | 0.76 | 0.74 |
| 97 | 15.80 | O 78% | 0.39 | 0.23 | 0.67 | 0.43 |
| 98 | 15.88 | O 80% | 0.39 | 0.20 | 0.70 | 0.43 |
| 99 | 15.89 | O 74% | 0.44 | 0.42 | 0.48 | 0.45 |
| 100 | 16.11 | O 74% | 0.41 | 0.20 | 0.49 | 0.37 |
| 101 | 17.01 | O 80% | 0.34 | 0.34 | 0.36 | 0.35 |
| 102 | 17.03 | O 77% | 0.24 | 0.20 | 0.28 | 0.24 |
| 103 | 17.12 | O 82% | 0.35 | 0.43 | 0.06 | 0.28 |
| 104 | 17.12 | O 77% | 0.25 | 0.26 | 0.33 | 0.28 |
| 105 | 17.28 | O 79% | 0.16 | 0.33 | 0.39 | 0.30 |
| 106 | 17.38 | O 78% | 0.11 | 0.26 | 0.32 | 0.23 |
| 107 | 17.42 | O 81% | 0.08 | 0.15 | 0.43 | 0.22 |
| 108 | 17.52 | O 76% | 0.04 | 0.18 | 0.45 | 0.22 |
| 109 | 18.31 | O 81% | 0.55 | 0.34 | 0.32 | 0.40 |
| 110 | 18.39 | O 84% | 0.33 | 0.18 | 0.26 | 0.26 |
| 111 | 18.52 | O 79% | 0.28 | 0.17 | 0.15 | 0.20 |
| 112 | 18.81 | O 86% | 0.19 | 0.09 | 0.27 | 0.18 |
| 113 | 18.97 | O 84% | 0.36 | 0.31 | 0.31 | 0.33 |
| 114 | 19.01 | O 80% | 0.53 | 0.32 | 0.36 | 0.41 |
| 115 | 19.18 | O 83% | 0.42 | 0.06 | 0.64 | 0.37 |
| 116 | 19.19 | O 79% | 0.49 | 0.12 | 0.61 | 0.41 |
| 117 | 19.52 | O 79% | 0.47 | 0.27 | 0.51 | 0.42 |
| 118 | 19.52 | O 78% | 0.47 | 0.27 | 0.51 | 0.42 |
| 119 | 19.55 | O 76% | 0.65 | 0.35 | 0.65 | 0.55 |
| 120 | 19.63 | O 79% | 0.41 | 0.30 | 0.66 | 0.46 |
| 121 | 19.83 | O 78% | 0.72 | 0.29 | 0.97 | 0.66 |
| 122 | 19.91 | O 77% | 0.73 | 0.28 | 1.02 | 0.68 |
| 123 | 20.01 | O 77% | 0.68 | 0.30 | 1.16 | 0.71 |
| 124 | 20.06 | O 80% | 0.59 | 0.14 | 1.13 | 0.62 |
| 125 | 28.18 | O 76% | 0.40 | 0.86 | 1.02 | 0.76 |
| 126 | 28.63 | O 88% | 0.38 | 0.72 | 0.96 | 0.69 |
| 127 | 28.75 | O 92% | 0.27 | 0.41 | 0.54 | 0.41 |
| 128 | 28.81 | O 91% | 0.36 | 0.43 | 0.68 | 0.49 |
| 129 | 28.96 | O 85% | 0.42 | 0.43 | 0.65 | 0.50 |
| 130 | 28.97 | O 71% | 0.44 | 0.49 | 0.66 | 0.53 |
| 131 | 29.06 | O 84% | 0.47 | 0.40 | 0.69 | 0.52 |
| 132 | 29.22 | O 90% | 0.32 | 0.59 | 0.86 | 0.59 |
| 133 | 29.24 | O 90% | 0.33 | 0.53 | 0.78 | 0.55 |
| 134 | 29.29 | O 62% | 0.33 | 0.47 | 0.51 | 0.44 |
| 135 | 29.52 | O 82% | 0.49 | 0.35 | 0.53 | 0.46 |
| 136 | 30.08 | O 68% | 0.48 | 0.38 | 0.37 | 0.41 |
| 137 | 30.20 | O 73% | 0.69 | 0.43 | 0.61 | 0.58 |
| 138 | 30.21 | O 73% | 0.65 | 0.42 | 0.58 | 0.55 |
| 139 | 30.49 | O 65% | 0.61 | 0.23 | 0.44 | 0.42 |
| 140 | 30.55 | O 65% | 0.57 | 0.29 | 0.48 | 0.45 |
| 141 | 30.65 | O 64% | 0.60 | 0.07 | 0.34 | 0.34 |
| 142 | 30.78 | O 62% | 0.75 | 0.38 | 0.47 | 0.53 |
| 143 | 30.87 | O 65% | 0.60 | 0.20 | 0.42 | 0.41 |
| 144 | 31.03 | O 66% | 0.38 | 0.34 | 0.44 | 0.39 |
| 145 | 31.16 | O 66% | 0.34 | 0.31 | 0.42 | 0.36 |
| 146 | 31.36 | O 60% | 0.66 | 0.23 | 0.61 | 0.50 |
| 147 | 31.84 | O 60% | 0.53 | 0.35 | 0.72 | 0.53 |
| 148 | 32.03 | O 60% | 0.44 | 0.37 | 0.78 | 0.53 |
| 149 | 32.71 | O 57% | 0.24 | 0.05 | 0.43 | 0.24 |
| 150 | 32.77 | O 57% | 0.46 | 0.12 | 0.25 | 0.28 |
| 151 | 33.02 | O 57% | 0.31 | 0.09 | 0.48 | 0.29 |
| 152 | 33.40 | O 59% | 0.50 | 0.29 | 0.37 | 0.38 |
| 153 | 33.65 | O 59% | 0.35 | 0.14 | 0.21 | 0.24 |
| 154 | 33.92 | O 59% | 0.44 | 0.20 | 0.30 | 0.31 |
| 155 | 34.10 | O 59% | 0.41 | 0.23 | 0.33 | 0.32 |
| 156 | 34.22 | O 59% | 0.43 | 0.24 | 0.31 | 0.33 |

Over the whole mesh, with the branches numbered by frequency at each wave vector:

| Branch | Range (THz) | Mean γ | Its standard deviation | Heat capacity at 300 K (k) | Mostly |
| --- | --- | --- | --- | --- | --- |
| 1 | 0.37 to 2.33 | 1.04 | 1.55 | 0.993 | Cu 59% |
| 2 | 0.52 to 2.44 | 1.45 | 1.58 | 0.992 | Cu 60% |
| 3 | 0.70 to 2.50 | 1.23 | 1.32 | 0.991 | Cu 62% |
| 4 | 0.82 to 2.57 | 1.10 | 1.14 | 0.989 | Cu 64% |
| 5 | 1.02 to 2.66 | 0.88 | 0.91 | 0.988 | Cu 66% |
| 6 | 1.28 to 2.83 | 0.84 | 0.80 | 0.987 | Cu 66% |
| 7 | 1.70 to 3.08 | 0.60 | 0.66 | 0.985 | Cu 63% |
| 8 | 1.78 to 3.22 | 0.66 | 0.55 | 0.984 | Cu 61% |
| 9 | 2.00 to 3.38 | 0.64 | 0.44 | 0.982 | Cu 61% |
| 10 | 2.37 to 3.50 | 0.59 | 0.38 | 0.980 | Cu 61% |
| 11 | 2.55 to 3.61 | 0.59 | 0.33 | 0.979 | Cu 60% |
| 12 | 2.67 to 3.72 | 0.44 | 0.33 | 0.977 | Cu 61% |
| 13 | 2.76 to 3.82 | 0.49 | 0.34 | 0.975 | Cu 61% |
| 14 | 2.81 to 3.92 | 0.50 | 0.40 | 0.974 | Cu 60% |
| 15 | 3.19 to 4.03 | 0.45 | 0.38 | 0.972 | Cu 58% |
| 16 | 3.25 to 4.08 | 0.42 | 0.30 | 0.971 | Cu 56% |
| 17 | 3.38 to 4.25 | 0.43 | 0.29 | 0.969 | Cu 53% |
| 18 | 3.44 to 4.31 | 0.42 | 0.27 | 0.968 | Cu 48% |
| 19 | 3.62 to 4.39 | 0.46 | 0.27 | 0.966 | Cu 46% |
| 20 | 3.79 to 4.50 | 0.49 | 0.25 | 0.964 | Cu 45% |
| 21 | 3.88 to 4.61 | 0.48 | 0.24 | 0.962 | Cu 45% |
| 22 | 4.04 to 4.68 | 0.57 | 0.27 | 0.960 | O 42% |
| 23 | 4.09 to 4.78 | 0.58 | 0.21 | 0.958 | O 42% |
| 24 | 4.20 to 4.84 | 0.58 | 0.21 | 0.956 | O 43% |
| 25 | 4.30 to 4.91 | 0.61 | 0.19 | 0.954 | O 43% |
| 26 | 4.43 to 5.07 | 0.65 | 0.21 | 0.952 | O 43% |
| 27 | 4.58 to 5.14 | 0.60 | 0.24 | 0.950 | O 44% |
| 28 | 4.75 to 5.25 | 0.60 | 0.25 | 0.948 | O 44% |
| 29 | 4.85 to 5.34 | 0.60 | 0.26 | 0.946 | O 44% |
| 30 | 4.97 to 5.40 | 0.60 | 0.20 | 0.944 | O 43% |
| 31 | 5.10 to 5.50 | 0.54 | 0.23 | 0.941 | O 45% |
| 32 | 5.15 to 5.60 | 0.60 | 0.17 | 0.940 | O 45% |
| 33 | 5.36 to 5.70 | 0.56 | 0.16 | 0.937 | O 47% |
| 34 | 5.46 to 5.78 | 0.56 | 0.15 | 0.935 | O 46% |
| 35 | 5.56 to 5.97 | 0.54 | 0.13 | 0.933 | O 48% |
| 36 | 5.68 to 6.05 | 0.52 | 0.18 | 0.930 | O 49% |
| 37 | 5.80 to 6.13 | 0.52 | 0.22 | 0.928 | O 51% |
| 38 | 5.90 to 6.20 | 0.54 | 0.16 | 0.926 | O 47% |
| 39 | 5.95 to 6.28 | 0.55 | 0.18 | 0.924 | O 49% |
| 40 | 6.08 to 6.37 | 0.59 | 0.17 | 0.921 | O 48% |
| 41 | 6.20 to 6.50 | 0.69 | 0.14 | 0.918 | O 48% |
| 42 | 6.28 to 6.63 | 0.67 | 0.15 | 0.915 | O 49% |
| 43 | 6.39 to 6.75 | 0.70 | 0.16 | 0.913 | O 51% |
| 44 | 6.52 to 6.94 | 0.67 | 0.16 | 0.909 | O 56% |
| 45 | 6.66 to 7.10 | 0.59 | 0.23 | 0.905 | O 60% |
| 46 | 6.73 to 7.20 | 0.62 | 0.16 | 0.902 | O 63% |
| 47 | 6.82 to 7.27 | 0.65 | 0.18 | 0.899 | O 63% |
| 48 | 6.92 to 7.38 | 0.69 | 0.20 | 0.896 | O 61% |
| 49 | 7.12 to 7.46 | 0.73 | 0.18 | 0.893 | O 60% |
| 50 | 7.16 to 7.62 | 0.79 | 0.18 | 0.891 | O 61% |
| 51 | 7.24 to 7.66 | 0.76 | 0.20 | 0.888 | O 63% |
| 52 | 7.27 to 7.76 | 0.78 | 0.17 | 0.886 | O 61% |
| 53 | 7.39 to 7.98 | 0.81 | 0.16 | 0.883 | O 64% |
| 54 | 7.49 to 8.03 | 0.85 | 0.19 | 0.880 | O 64% |
| 55 | 7.55 to 8.12 | 0.86 | 0.18 | 0.878 | O 65% |
| 56 | 7.68 to 8.20 | 0.89 | 0.19 | 0.875 | O 63% |
| 57 | 7.76 to 8.24 | 0.87 | 0.16 | 0.873 | O 63% |
| 58 | 7.86 to 8.36 | 0.89 | 0.16 | 0.870 | O 62% |
| 59 | 7.94 to 8.43 | 0.89 | 0.17 | 0.868 | O 59% |
| 60 | 8.05 to 8.53 | 0.93 | 0.19 | 0.865 | O 59% |
| 61 | 8.14 to 8.60 | 0.85 | 0.23 | 0.861 | O 59% |
| 62 | 8.28 to 8.71 | 0.93 | 0.23 | 0.858 | O 54% |
| 63 | 8.46 to 8.90 | 1.07 | 0.20 | 0.855 | O 52% |
| 64 | 8.63 to 9.01 | 1.08 | 0.14 | 0.849 | O 50% |
| 65 | 8.86 to 9.37 | 1.19 | 0.13 | 0.842 | O 50% |
| 66 | 9.04 to 9.48 | 1.13 | 0.15 | 0.836 | O 49% |
| 67 | 9.19 to 9.86 | 1.17 | 0.18 | 0.826 | O 46% |
| 68 | 9.49 to 10.04 | 1.24 | 0.14 | 0.820 | O 49% |
| 69 | 9.82 to 10.23 | 1.68 | 0.21 | 0.811 | O 61% |
| 70 | 9.96 to 10.38 | 1.74 | 0.18 | 0.806 | O 61% |
| 71 | 10.15 to 10.72 | 1.15 | 0.29 | 0.796 | O 65% |
| 72 | 10.36 to 10.84 | 1.16 | 0.23 | 0.791 | O 64% |
| 73 | 10.45 to 11.14 | 1.23 | 0.18 | 0.783 | O 69% |
| 74 | 10.53 to 11.39 | 1.07 | 0.20 | 0.776 | O 66% |
| 75 | 10.65 to 11.51 | 1.06 | 0.17 | 0.772 | O 65% |
| 76 | 10.87 to 11.55 | 1.04 | 0.23 | 0.768 | O 64% |
| 77 | 11.08 to 11.73 | 1.06 | 0.20 | 0.764 | O 63% |
| 78 | 11.16 to 11.78 | 1.04 | 0.24 | 0.759 | O 64% |
| 79 | 11.40 to 11.88 | 0.86 | 0.15 | 0.755 | O 65% |
| 80 | 11.48 to 11.97 | 0.87 | 0.13 | 0.751 | O 65% |
| 81 | 11.71 to 12.03 | 0.88 | 0.16 | 0.747 | O 67% |
| 82 | 11.82 to 12.28 | 0.76 | 0.13 | 0.741 | O 73% |
| 83 | 11.87 to 12.36 | 0.80 | 0.14 | 0.739 | O 71% |
| 84 | 11.94 to 12.46 | 0.80 | 0.15 | 0.735 | O 70% |
| 85 | 12.16 to 12.56 | 0.83 | 0.14 | 0.729 | O 76% |
| 86 | 12.27 to 12.60 | 1.03 | 0.10 | 0.725 | O 76% |
| 87 | 12.41 to 12.86 | 0.53 | 0.18 | 0.718 | O 82% |
| 88 | 12.69 to 13.14 | 0.37 | 0.13 | 0.708 | O 90% |
| 89 | 12.84 to 13.31 | 0.41 | 0.16 | 0.701 | O 87% |
| 90 | 12.97 to 13.47 | 0.41 | 0.13 | 0.698 | O 88% |
| 91 | 13.09 to 13.55 | 0.41 | 0.13 | 0.693 | O 88% |
| 92 | 13.45 to 13.75 | 0.47 | 0.09 | 0.684 | O 91% |
| 93 | 14.95 to 15.50 | 0.60 | 0.03 | 0.623 | O 86% |
| 94 | 15.03 to 15.51 | 0.60 | 0.04 | 0.620 | O 86% |
| 95 | 15.26 to 15.67 | 0.59 | 0.10 | 0.614 | O 85% |
| 96 | 15.32 to 15.72 | 0.56 | 0.10 | 0.611 | O 84% |
| 97 | 15.69 to 15.96 | 0.46 | 0.05 | 0.602 | O 80% |
| 98 | 15.76 to 15.99 | 0.48 | 0.06 | 0.600 | O 80% |
| 99 | 15.85 to 16.08 | 0.47 | 0.09 | 0.597 | O 78% |
| 100 | 16.00 to 16.30 | 0.46 | 0.09 | 0.590 | O 80% |
| 101 | 16.76 to 17.01 | 0.27 | 0.05 | 0.562 | O 81% |
| 102 | 16.88 to 17.12 | 0.27 | 0.06 | 0.559 | O 79% |
| 103 | 16.98 to 17.28 | 0.30 | 0.07 | 0.555 | O 79% |
| 104 | 17.05 to 17.37 | 0.29 | 0.06 | 0.552 | O 79% |
| 105 | 17.15 to 17.61 | 0.27 | 0.07 | 0.546 | O 78% |
| 106 | 17.32 to 17.63 | 0.28 | 0.08 | 0.542 | O 79% |
| 107 | 17.42 to 17.68 | 0.30 | 0.07 | 0.538 | O 80% |
| 108 | 17.51 to 17.80 | 0.32 | 0.06 | 0.534 | O 80% |
| 109 | 18.04 to 18.41 | 0.37 | 0.03 | 0.516 | O 81% |
| 110 | 18.12 to 18.51 | 0.37 | 0.05 | 0.512 | O 83% |
| 111 | 18.34 to 18.62 | 0.28 | 0.06 | 0.504 | O 79% |
| 112 | 18.40 to 18.81 | 0.29 | 0.04 | 0.500 | O 80% |
| 113 | 18.70 to 18.97 | 0.28 | 0.04 | 0.494 | O 81% |
| 114 | 18.84 to 19.09 | 0.29 | 0.06 | 0.490 | O 81% |
| 115 | 18.90 to 19.21 | 0.37 | 0.07 | 0.487 | O 80% |
| 116 | 19.06 to 19.47 | 0.34 | 0.07 | 0.480 | O 81% |
| 117 | 19.26 to 19.58 | 0.37 | 0.09 | 0.471 | O 81% |
| 118 | 19.44 to 19.78 | 0.54 | 0.07 | 0.467 | O 81% |
| 119 | 19.53 to 19.91 | 0.52 | 0.08 | 0.463 | O 81% |
| 120 | 19.64 to 20.04 | 0.51 | 0.11 | 0.459 | O 82% |
| 121 | 19.82 to 20.11 | 0.59 | 0.12 | 0.455 | O 80% |
| 122 | 19.92 to 20.44 | 0.69 | 0.01 | 0.447 | O 80% |
| 123 | 19.98 to 20.45 | 0.69 | 0.01 | 0.445 | O 79% |
| 124 | 20.07 to 20.67 | 0.68 | 0.02 | 0.441 | O 82% |
| 125 | 27.92 to 28.24 | 0.80 | 0.02 | 0.233 | O 72% |
| 126 | 27.96 to 28.61 | 0.78 | 0.04 | 0.229 | O 73% |
| 127 | 28.70 to 28.83 | 0.52 | 0.05 | 0.217 | O 84% |
| 128 | 28.73 to 28.87 | 0.56 | 0.03 | 0.216 | O 84% |
| 129 | 28.80 to 28.97 | 0.45 | 0.05 | 0.214 | O 80% |
| 130 | 28.85 to 29.06 | 0.46 | 0.05 | 0.213 | O 84% |
| 131 | 28.94 to 29.07 | 0.45 | 0.05 | 0.212 | O 88% |
| 132 | 29.06 to 29.23 | 0.51 | 0.03 | 0.210 | O 80% |
| 133 | 29.18 to 29.32 | 0.51 | 0.02 | 0.207 | O 93% |
| 134 | 29.26 to 29.42 | 0.52 | 0.02 | 0.205 | O 92% |
| 135 | 29.53 to 29.73 | 0.48 | 0.02 | 0.201 | O 78% |
| 136 | 29.60 to 30.03 | 0.49 | 0.04 | 0.199 | O 77% |
| 137 | 29.93 to 30.20 | 0.48 | 0.05 | 0.191 | O 76% |
| 138 | 30.17 to 30.39 | 0.45 | 0.04 | 0.188 | O 71% |
| 139 | 30.28 to 30.59 | 0.45 | 0.03 | 0.185 | O 69% |
| 140 | 30.33 to 30.78 | 0.47 | 0.03 | 0.182 | O 66% |
| 141 | 30.64 to 31.26 | 0.46 | 0.07 | 0.176 | O 62% |
| 142 | 30.76 to 31.45 | 0.41 | 0.05 | 0.174 | O 62% |
| 143 | 30.87 to 31.67 | 0.46 | 0.04 | 0.171 | O 61% |
| 144 | 31.00 to 31.78 | 0.42 | 0.03 | 0.168 | O 61% |
| 145 | 31.16 to 32.15 | 0.41 | 0.03 | 0.164 | O 61% |
| 146 | 31.34 to 32.25 | 0.42 | 0.05 | 0.161 | O 61% |
| 147 | 31.86 to 32.68 | 0.40 | 0.06 | 0.155 | O 59% |
| 148 | 32.06 to 32.73 | 0.40 | 0.07 | 0.152 | O 59% |
| 149 | 32.43 to 33.15 | 0.31 | 0.03 | 0.146 | O 58% |
| 150 | 32.73 to 33.49 | 0.30 | 0.04 | 0.142 | O 57% |
| 151 | 33.01 to 33.80 | 0.34 | 0.04 | 0.137 | O 58% |
| 152 | 33.40 to 34.29 | 0.31 | 0.03 | 0.133 | O 58% |
| 153 | 33.57 to 34.47 | 0.29 | 0.03 | 0.130 | O 59% |
| 154 | 33.88 to 34.52 | 0.29 | 0.03 | 0.127 | O 58% |
| 155 | 33.96 to 35.30 | 0.31 | 0.03 | 0.122 | O 58% |
| 156 | 34.04 to 35.76 | 0.28 | 0.05 | 0.118 | O 58% |

#### Expansion to first order

Warming at a fixed cell builds up a thermal pressure, positive in compression, whose slope with temperature is Σ c·γᵢ/V over the modes, where c is a mode's heat capacity. Letting the cell yield turns that into α = S·Σ c·γ/V. At 300 K, Cv = 1.9901 k per atom and V = 11.235 Å³ per atom, so Cv/V = 2.4455 MPa/K.

| Direction | γ, weighted by heat capacity | Thermal pressure's slope (MPa/K) | α (10⁻⁶/K) |
| --- | --- | --- | --- |
| xx | 0.768 | 1.879 | 8.09 |
| yy | 0.610 | 1.492 | 10.09 |
| zz | 0.693 | 1.694 | 4.50 |
| yz | −0.028 | −0.070 | 2.50 |
| xz | 0.030 | 0.073 | −9.53 |
| xy | 0.002 | 0.004 | −7.83 |

The first three add up to a volume coefficient of 22.7×10⁻⁶/K, and the shears are engineering strains. The tensor's principal values are 1.0, 6.9, 14.8×10⁻⁶/K. Zero-point motion alone swells the static cell by 0.69% in volume. The heat capacity at constant pressure adds T·V·α·C·α, which is 0.0090 k per atom at 300 K.

| T (K) | γ = αBV/Cv | α along a (10⁻⁶/K) | along b | along c | α volume | Volume over the static one (%) | Cp (J/(K mol of atoms)) |
| --- | --- | --- | --- | --- | --- | --- | --- |
| 30 | 1.616 | 0.86 | 2.85 | −0.19 | 2.71 | 0.692 | 0.788 |
| 40 | 1.363 | 1.47 | 4.45 | −0.18 | 4.46 | 0.695 | 1.536 |
| 50 | 1.193 | 2.05 | 5.74 | −0.06 | 6.07 | 0.700 | 2.389 |
| 75 | 0.970 | 3.33 | 7.95 | 0.47 | 9.53 | 0.720 | 4.616 |
| 100 | 0.868 | 4.39 | 9.29 | 1.11 | 12.35 | 0.748 | 6.690 |
| 125 | 0.808 | 5.24 | 10.17 | 1.74 | 14.64 | 0.781 | 8.525 |
| 150 | 0.766 | 5.92 | 10.78 | 2.30 | 16.50 | 0.820 | 10.136 |
| 200 | 0.709 | 6.91 | 11.59 | 3.24 | 19.28 | 0.910 | 12.806 |
| 250 | 0.671 | 7.59 | 12.11 | 3.95 | 21.23 | 1.012 | 14.920 |
| 300 | 0.644 | 8.10 | 12.47 | 4.50 | 22.67 | 1.122 | 16.621 |
| 350 | 0.623 | 8.48 | 12.73 | 4.92 | 23.76 | 1.238 | 17.999 |
| 400 | 0.608 | 8.79 | 12.93 | 5.25 | 24.61 | 1.359 | 19.118 |
| 450 | 0.597 | 9.02 | 13.08 | 5.50 | 25.27 | 1.484 | 20.029 |
| 500 | 0.588 | 9.22 | 13.19 | 5.71 | 25.79 | 1.611 | 20.773 |
| 600 | 0.575 | 9.50 | 13.36 | 6.01 | 26.55 | 1.873 | 21.895 |
| 700 | 0.567 | 9.69 | 13.47 | 6.21 | 27.07 | 2.142 | 22.680 |
| 800 | 0.561 | 9.82 | 13.55 | 6.35 | 27.42 | 2.414 | 23.247 |
| 900 | 0.557 | 9.92 | 13.60 | 6.45 | 27.68 | 2.690 | 23.673 |
| 1000 | 0.554 | 9.99 | 13.64 | 6.52 | 27.87 | 2.968 | 24.001 |

Under 30 K the mesh is too coarse for the few modes that count.

#### The quasi-harmonic approximation over volume

At each of these volumes the cell's shape and the atoms were relaxed in the static potential, and the phonons were calculated again. Energies are in meV per atom, the static one being measured from the static minimum.

| Change (%) | Volume (Å³/atom) | Static energy | Static pressure (GPa) | Lowest mode (THz) | Mean (THz) | Phonons' free energy at 0 K | 300 K | 600 K | 900 K | In the fit |
| --- | --- | --- | --- | --- | --- | --- | --- | --- | --- | --- |
| −3.5 | 10.842 | 3.35 | 2.877 | 0.39 | 14.550 | 90.26 | 67.67 | −5.07 | −112.06 | yes |
| −2.0 | 11.011 | 1.05 | 1.538 | 0.38 | 14.450 | 89.64 | 66.72 | −6.62 | −114.29 | yes |
| −1.0 | 11.123 | 0.26 | 0.732 | 0.38 | 14.389 | 89.26 | 66.14 | −7.59 | −115.67 | yes |
| 0.0 | 11.235 | 0.00 | 0.000 | 0.37 | 14.332 | 88.91 | 65.57 | −8.53 | −117.02 | yes |
| 1.0 | 11.348 | 0.23 | −0.653 | 0.37 | 14.282 | 88.60 | 65.05 | −9.39 | −118.26 | yes |
| 2.0 | 11.460 | 0.90 | −1.224 | 0.36 | 14.238 | 88.33 | 64.61 | −10.14 | −119.34 | yes |
| 3.5 | 11.629 | 2.58 | −1.938 | 0.34 | 14.187 | 88.01 | 64.07 | −11.05 | −120.64 | yes |
| 5.0 | 11.797 | 4.92 | −2.504 | 0.33 | 14.147 | 87.76 | 63.66 | −11.73 | −121.63 | yes |
| 7.0 | 12.022 | 8.82 | −3.076 | 0.33 | 14.100 | 87.47 | 63.17 | −12.56 | −122.83 | yes |
| 9.5 | 12.303 | 14.63 | −3.584 | 0.32 | 14.049 | 87.15 | 62.55 | −13.67 | −124.45 | yes |

The static energy is fitted by a third-order Birch–Murnaghan curve, which gives the calculated pressures within 0.08 GPa, and the phonons' free energy by a parabola, which misses it at 300 K by at most 0.116 meV per atom. Their sum F is least at the equilibrium volume. There B = V·∂²F/∂V², α = (∂s/∂V)/B with s the entropy, and Cp = Cv + T·V·B·α².

| T (K) | Volume (Å³/atom) | B (GPa) | α volume (10⁻⁶/K) | The same to first order | Cp (J/(K mol of atoms)) |
| --- | --- | --- | --- | --- | --- |
| 0 | 11.3069 | 67.4 | 0.0 | 0.0 | 0.000 |
| 50 | 11.3080 | 67.4 | 5.2 | 6.1 | 2.406 |
| 75 | 11.3098 | 67.4 | 8.2 | 9.5 | 4.635 |
| 100 | 11.3127 | 67.3 | 10.8 | 12.4 | 6.710 |
| 125 | 11.3160 | 67.2 | 12.9 | 14.6 | 8.546 |
| 150 | 11.3200 | 67.1 | 14.5 | 16.5 | 10.157 |
| 200 | 11.3288 | 66.9 | 17.0 | 19.3 | 12.824 |
| 250 | 11.3390 | 66.7 | 18.8 | 21.2 | 14.934 |
| 300 | 11.3500 | 66.5 | 20.0 | 22.7 | 16.630 |
| 350 | 11.3616 | 66.3 | 20.9 | 23.8 | 18.001 |
| 400 | 11.3737 | 66.1 | 21.5 | 24.6 | 19.112 |
| 450 | 11.3861 | 65.9 | 22.0 | 25.3 | 20.013 |
| 500 | 11.3989 | 65.7 | 22.3 | 25.8 | 20.747 |
| 600 | 11.4244 | 65.4 | 22.7 | 26.6 | 21.847 |
| 700 | 11.4504 | 65.1 | 22.7 | 27.1 | 22.607 |
| 800 | 11.4763 | 64.9 | 22.6 | 27.4 | 23.148 |
| 900 | 11.5022 | 64.8 | 22.4 | 27.7 | 23.546 |
| 1000 | 11.5282 | 64.6 | 22.1 | 27.9 | 23.845 |

#### Error bars

The first-order calculation was repeated with a supercell of 1560 atoms, a mesh of 10×8×2 and strains of ±1.0%. Its lowest mode is 0.44 THz. At 300 K the two runs give the following.

| Run | α along a (10⁻⁶/K) | along b | along c | α volume | γ = αBV/Cv | Static B (GPa) | Cp (J/(K mol of atoms)) | Entropy (J/(K mol of atoms)) |
| --- | --- | --- | --- | --- | --- | --- | --- | --- |
| Main | 8.10 | 12.47 | 4.50 | 22.67 | 0.64 | 69.41 | 16.62 | 16.66 |
| Repeated | 8.17 | 12.26 | 4.45 | 22.51 | 0.64 | 69.48 | 16.62 | 16.66 |

The fit over volume was repeated without an outer volume.

| Fit | B (GPa) | α volume (10⁻⁶/K) |
| --- | --- | --- |
| All volumes | 66.49 | 20.01 |
| Without the smallest | 66.70 | 19.71 |
| Without the largest | 67.84 | 19.57 |

The potential was tested against r²SCAN+rVV10 (with 9 of the cell's spins up and 1 down, and U = 3.30 eV on Cu, from the calculation of U) in a cell of 52 atoms of ordering F2-2, at rest and with every atom moved at random by about 0.06 Å along each axis, one way and then the opposite way. The part of the forces that changes sign is harmonic, and the part that keeps its sign is anharmonic.

| Part | DFT's rms force (eV/Å) | The potential's over DFT's, by least squares | Rms miss |
| --- | --- | --- | --- |
| Harmonic | 2.7418 | 1.00 | 2% |
| Anharmonic | 1.1584 | 1.00 | 2% |

Scaling each set of constants to match DFT gives a further row. The expansion goes as the cubic constants over the square of the harmonic ones, γ as their plain ratio, B as the harmonic ones, and the entropy as −1.5R times their logarithm.

| Value | Source | Arithmetic | Change |
| --- | --- | --- | --- |
| Volume expansion, first order (10⁻⁶/K) | supercell, mesh and strain | 22.51 − 22.67 | −0.16 |
| Volume expansion, first order (10⁻⁶/K) | the two theories | 20.01 − 22.67 | −2.66 |
| Volume expansion, first order (10⁻⁶/K) | the overall force ratio to DFT | 22.67 × (1.00²/1.00 − 1) | 0.00 |
| Volume expansion, quasi-harmonic over volume (10⁻⁶/K) | the two theories | 22.67 − 20.01 | 2.66 |
| Volume expansion, quasi-harmonic over volume (10⁻⁶/K) | the fit's range | 19.57 − 20.01 | −0.44 |
| Volume expansion, quasi-harmonic over volume (10⁻⁶/K) | the overall force ratio to DFT | 20.01 × (1.00²/1.00 − 1) | 0.00 |
| Grüneisen parameter, αBV/Cv | supercell, mesh and strain | 0.64 − 0.64 | 0.00 |
| Grüneisen parameter, αBV/Cv | the two theories | −2.66 × 0.0284, which is BV/Cv in 10⁶ K | −0.08 |
| Grüneisen parameter, αBV/Cv | the overall force ratio to DFT | 0.64 × (1.00/1.00 − 1) | 0.00 |
| Cp (J/(K mol of atoms)) | supercell, mesh and strain | 16.62 − 16.62 | 0.00 |
| Cp (J/(K mol of atoms)) | the expansion's bar | 2 × 2.66/22.67 × 0.08, which is Cp − Cv | 0.02 |
| Vibrational entropy (J/(K mol of atoms)) | supercell, mesh and strain | 16.66 − 16.66 | 0.00 |
| Vibrational entropy (J/(K mol of atoms)) | the overall force ratio to DFT | 1.5R × ln 1.00 | 0.00 |
| Static bulk modulus (GPa) | supercell, mesh and strain | 69.48 − 69.41 | 0.07 |
| Static bulk modulus (GPa) | the overall force ratio to DFT | 69.41 × (1/1.00 − 1) | 0.00 |
| Bulk modulus, quasi-harmonic over volume (GPa) | the fit's range | 67.84 − 66.49 | 1.35 |
| Bulk modulus, quasi-harmonic over volume (GPa) | the overall force ratio to DFT | 66.49 × (1/1.00 − 1) | 0.00 |

A value's bar is the root of the sum of the squares of its changes, and at least one in the last place that is printed.

### The polymorph's values

| At 300 K | Value | Error bar | The bar covers | Spread among orderings |
| --- | --- | --- | --- | --- |
| Volume expansion, first order (10⁻⁶/K) | 24.2 | ±4.4 | supercell, mesh and strain; the two theories; the overall force ratio to DFT | 1.4 |
| Volume expansion, quasi-harmonic over volume (10⁻⁶/K) | 19.9 | ±4.4 | the two theories; the fit's range; the overall force ratio to DFT | 0.1 |
| Grüneisen parameter, αBV/Cv | 0.66 | ±0.12 | supercell, mesh and strain; the two theories; the overall force ratio to DFT | 0.02 |
| Cp (J/(K mol of atoms)) | 16.63 | ±0.03 | supercell, mesh and strain; the expansion's bar | 0.01 |
| Vibrational entropy (J/(K mol of atoms)) | 16.73 | ±0.07 | supercell, mesh and strain; the overall force ratio to DFT | 0.07 |
| Static bulk modulus (GPa) | 67.1 | ±0.5 | supercell, mesh and strain; the overall force ratio to DFT | 2.1 |
| Bulk modulus, quasi-harmonic over volume (GPa) | 66.7 | ±1.1 | the fit's range; the overall force ratio to DFT | 0.2 |
| Cp (J/(g K)) | 0.586 | ±0.001 | supercell, mesh and strain; the expansion's bar | 0.000 |
| Debye temperature of the hot limit, from the mean square frequency (K) | 1078 | not calculated | nothing | 0 |

The linear expansion of ordering F2-1 at 300 K, to first order and in 10⁻⁶/K, is:

| Run | Along a | Along b | Along c | Least principal value | Middle | Greatest |
| --- | --- | --- | --- | --- | --- | --- |
| Main | 8.5 | 12.5 | 8.3 | 1.4 | 9.6 | 14.5 |
| Repeated with other settings | 9.1 | 13.1 | 8.6 | −0.2 | 8.7 | 17.8 |

Each error bar is the weighted mean of the orderings' own. No bar covers anharmonicity beyond the quasi-harmonic level or the functional's error. The test against DFT enters only as overall ratios of the forces in a fixed cell, and strains nothing, so the potential's error can be far over these bars, most of all in the bulk modulus. The potential has no spins, so magnetic order, its heat capacity and its coupling to the lattice are left out. No separate long-range electric term is added to the phonons, so the splitting of longitudinal from transverse optical modes is missing at Γ and rough near it. Values above room temperature assume that the phase survives.

The quasi-harmonic bulk modulus rises on warming here, which is suspect. The scan over volume keeps the shape of least static energy at each volume, and not that of least free energy. In another structure, where that was tested by freeing all six strains, it had left the expansion above 300 K too low. So the quasi-harmonic values are rough, most of all when hot.

## Thermal conductivity of the lattice of polymorph F2

The phonons here are calculated in the learned interatomic potential that was used for the structure search.

Phonons carry heat in two ways. Each mode travels as a particle until it is scattered, which gives κ = Σ c·v·v·τ/V from its heat capacity c, group velocity v and lifetime τ. Where branches lie closer together than their widths, heat also passes between them like a wave. That second part, the coherence, comes from the terms of the Green–Kubo formula that join two different branches at one wave vector, each weighted by a Lorentzian of their difference in frequency with the sum of their widths. It is negligible in simple crystals, but its share grows with temperature, and it can dominate in large or soft cells. Both need the modes' widths, and so the cubic part of the energy.

Polymorph F2 is an ensemble of orderings. The values are for ordering F2-1 (P-1, 52 atoms) and ordering F2-2 (P-1, 52 atoms), which stand for 53% and 45% of its weight at 300 K, each for itself and for any uncalculated orderings that are assigned to it. Its values are their averages with those weights, scaled to add up to one, at every temperature, and a spread is their weighted standard deviation. Each is a periodic ordering, so disorder within a crystal isn't included.

### Ordering F2-1

The structure (52 atoms in the primitive cell) is at rest in the potential, and its harmonic constants come from a supercell of 3380 atoms.

#### How anharmonic it is

Six supercells were drawn at each temperature from the harmonic phonons' own distribution of displacements, with zero-point motion and without modes under 0.3 THz. The measure is the rms of the force that the harmonic constants miss, over the rms of the whole force. The test's supercell is smaller than the phonons', and has harmonic constants of its own. Perturbation theory is taken here to be rough where that passes 0.4.

| T (K) | All atoms | O | P | Ca | Cu |
| --- | --- | --- | --- | --- | --- |
| 100 | 0.172 | 0.173 | 0.167 | 0.181 | 0.208 |
| 300 | 0.198 | 0.198 | 0.188 | 0.223 | 0.249 |
| 600 | 0.262 | 0.269 | 0.221 | 0.329 | 0.353 |

#### Third-order force constants

Each atom of the primitive cell was moved by ±0.03 Å along each axis, together with each atom within 4.89 Å of it, in a supercell of 364 atoms. That took 80,352 supercells. From the force F on a third atom, Φ = −[F(+,+) − F(+,−) − F(−,+) + F(−,−)]/(4h²), where h is the step. The constants were kept for the 45,568 ordered sets of three atoms, the first in the primitive cell, that all lie within that range of one another. They should not depend on the order of the three, and averaging over the orders changed them by 0.23%. They should also sum to zero over any one atom, since moving the whole crystal costs nothing. The cut-off breaks that rule slightly, and restoring it changed them by 0.49%.

#### Widths

A mode decays into two others, or merges with one, at a rate given by the golden rule, and its width is that rate over 2π. The sum runs over a mesh of 126 wave vectors, of which 64 are distinct, with tetrahedra for the conservation of energy. Natural isotopes add a width that doesn't depend on temperature. Widths here are full widths in THz, and a lifetime is τ = 1/(2π × width). These are the optical modes at Γ. The rule fails for a mode that is wider than its frequency, and overstates the isotopes' width in a flat branch. No separate long-range electric term is added to the phonons, so the splitting of longitudinal from transverse optical modes is missing at Γ and rough near it.

| Mode | THz | Width at 100 K | 300 K | 600 K | From isotopes | Lifetime at 300 K (ps) |
| --- | --- | --- | --- | --- | --- | --- |
| 4 | 0.99 | 0.0032 | 0.0120 | 0.0248 | 0.0000 | 13.3 |
| 5 | 1.17 | 0.0016 | 0.0063 | 0.0131 | 0.0000 | 25.2 |
| 6 | 1.41 | 0.0028 | 0.0113 | 0.0236 | 0.0000 | 14.1 |
| 7 | 1.59 | 0.0018 | 0.0075 | 0.0158 | 0.0000 | 21.1 |
| 8 | 1.69 | 0.0091 | 0.0336 | 0.0693 | 0.0000 | 4.73 |
| 9 | 2.27 | 0.0079 | 0.0308 | 0.0641 | 0.0002 | 5.13 |
| 10 | 2.43 | 0.0066 | 0.0288 | 0.0608 | 0.0007 | 5.39 |
| 11 | 2.54 | 0.0099 | 0.0477 | 0.1029 | 0.0007 | 3.29 |
| 12 | 2.60 | 0.0155 | 0.0678 | 0.1431 | 0.0004 | 2.34 |
| 13 | 2.66 | 0.0060 | 0.0295 | 0.0637 | 0.0004 | 5.32 |
| 14 | 2.82 | 0.0144 | 0.0643 | 0.1367 | 0.0010 | 2.44 |
| 15 | 2.83 | 0.0101 | 0.0452 | 0.0960 | 0.0009 | 3.45 |
| 16 | 2.90 | 0.0101 | 0.0459 | 0.0977 | 0.0010 | 3.39 |
| 17 | 3.20 | 0.0122 | 0.0555 | 0.1181 | 0.0005 | 2.84 |
| 18 | 3.49 | 0.0069 | 0.0386 | 0.0865 | 0.0005 | 4.08 |
| 19 | 3.52 | 0.0199 | 0.0852 | 0.1830 | 0.0005 | 1.86 |
| 20 | 3.58 | 0.0121 | 0.0568 | 0.1218 | 0.0004 | 2.78 |
| 21 | 3.79 | 0.0066 | 0.0333 | 0.0720 | 0.0007 | 4.68 |
| 22 | 3.89 | 0.0051 | 0.0263 | 0.0577 | 0.0009 | 5.86 |
| 23 | 3.98 | 0.0077 | 0.0333 | 0.0713 | 0.0011 | 4.63 |
| 24 | 4.06 | 0.0090 | 0.0372 | 0.0789 | 0.0011 | 4.15 |
| 25 | 4.28 | 0.0128 | 0.0487 | 0.1016 | 0.0004 | 3.25 |
| 26 | 4.33 | 0.0165 | 0.0741 | 0.1583 | 0.0002 | 2.14 |
| 27 | 4.47 | 0.0149 | 0.0706 | 0.1537 | 0.0004 | 2.24 |
| 28 | 4.78 | 0.0245 | 0.0955 | 0.2031 | 0.0010 | 1.65 |
| 29 | 4.78 | 0.0207 | 0.0724 | 0.1505 | 0.0008 | 2.17 |
| 30 | 4.87 | 0.0160 | 0.0683 | 0.1455 | 0.0005 | 2.31 |
| 31 | 5.14 | 0.0207 | 0.0975 | 0.2096 | 0.0011 | 1.62 |
| 32 | 5.19 | 0.0278 | 0.0976 | 0.2017 | 0.0004 | 1.62 |
| 33 | 5.26 | 0.0357 | 0.1196 | 0.2461 | 0.0004 | 1.33 |
| 34 | 5.48 | 0.0246 | 0.0914 | 0.1912 | 0.0015 | 1.71 |
| 35 | 5.63 | 0.0169 | 0.0765 | 0.1647 | 0.0004 | 2.07 |
| 36 | 5.91 | 0.0299 | 0.1178 | 0.2493 | 0.0009 | 1.34 |
| 37 | 5.99 | 0.0178 | 0.0784 | 0.1683 | 0.0006 | 2.01 |
| 38 | 6.20 | 0.0182 | 0.0808 | 0.1736 | 0.0015 | 1.93 |
| 39 | 6.25 | 0.0200 | 0.0817 | 0.1735 | 0.0012 | 1.92 |
| 40 | 6.33 | 0.0197 | 0.0842 | 0.1806 | 0.0010 | 1.87 |
| 41 | 6.38 | 0.0223 | 0.0955 | 0.2055 | 0.0014 | 1.64 |
| 42 | 6.43 | 0.0243 | 0.1001 | 0.2134 | 0.0011 | 1.57 |
| 43 | 6.56 | 0.0172 | 0.0781 | 0.1697 | 0.0008 | 2.02 |
| 44 | 6.73 | 0.0245 | 0.0989 | 0.2109 | 0.0008 | 1.60 |
| 45 | 6.78 | 0.0221 | 0.0882 | 0.1881 | 0.0013 | 1.78 |
| 46 | 6.93 | 0.0312 | 0.1225 | 0.2606 | 0.0017 | 1.28 |
| 47 | 7.16 | 0.0415 | 0.1718 | 0.3675 | 0.0005 | 0.924 |
| 48 | 7.34 | 0.0405 | 0.1667 | 0.3590 | 0.0006 | 0.952 |
| 49 | 7.49 | 0.0389 | 0.1452 | 0.3084 | 0.0011 | 1.09 |
| 50 | 7.52 | 0.0268 | 0.1055 | 0.2285 | 0.0005 | 1.50 |
| 51 | 7.56 | 0.0428 | 0.1596 | 0.3384 | 0.0014 | 0.989 |
| 52 | 7.72 | 0.0338 | 0.1386 | 0.3005 | 0.0012 | 1.14 |
| 53 | 7.83 | 0.0470 | 0.1726 | 0.3660 | 0.0013 | 0.915 |
| 54 | 7.84 | 0.0425 | 0.1678 | 0.3658 | 0.0014 | 0.941 |
| 55 | 7.84 | 0.0416 | 0.1654 | 0.3543 | 0.0012 | 0.955 |
| 56 | 7.92 | 0.0502 | 0.2042 | 0.4362 | 0.0010 | 0.776 |
| 57 | 8.00 | 0.0371 | 0.1402 | 0.3009 | 0.0008 | 1.13 |
| 58 | 8.10 | 0.0447 | 0.1766 | 0.3817 | 0.0012 | 0.895 |
| 59 | 8.31 | 0.0403 | 0.1483 | 0.3162 | 0.0016 | 1.06 |
| 60 | 8.34 | 0.0523 | 0.1740 | 0.3660 | 0.0006 | 0.912 |
| 61 | 8.43 | 0.0415 | 0.1464 | 0.3093 | 0.0023 | 1.07 |
| 62 | 8.47 | 0.0554 | 0.2022 | 0.4314 | 0.0010 | 0.783 |
| 63 | 8.59 | 0.0512 | 0.1864 | 0.3977 | 0.0019 | 0.845 |
| 64 | 8.63 | 0.0374 | 0.1369 | 0.2942 | 0.0007 | 1.16 |
| 65 | 8.86 | 0.0555 | 0.1830 | 0.3866 | 0.0010 | 0.865 |
| 66 | 9.15 | 0.0513 | 0.1623 | 0.3386 | 0.0033 | 0.962 |
| 67 | 9.57 | 0.0435 | 0.1572 | 0.3384 | 0.0011 | 1.01 |
| 68 | 9.67 | 0.0664 | 0.2247 | 0.4776 | 0.0027 | 0.700 |
| 69 | 9.81 | 0.0557 | 0.1768 | 0.3713 | 0.0027 | 0.886 |
| 70 | 10.04 | 0.0627 | 0.2044 | 0.4347 | 0.0022 | 0.771 |
| 71 | 10.46 | 0.1556 | 0.4378 | 0.8925 | 0.0021 | 0.362 |
| 72 | 10.48 | 0.1448 | 0.4148 | 0.8500 | 0.0020 | 0.382 |
| 73 | 11.41 | 0.0868 | 0.2606 | 0.5551 | 0.0011 | 0.608 |
| 74 | 11.47 | 0.1230 | 0.3385 | 0.6947 | 0.0009 | 0.469 |
| 75 | 11.49 | 0.1124 | 0.2989 | 0.6082 | 0.0008 | 0.531 |
| 76 | 11.59 | 0.0774 | 0.2321 | 0.4910 | 0.0015 | 0.681 |
| 77 | 11.60 | 0.0876 | 0.2757 | 0.5911 | 0.0024 | 0.572 |
| 78 | 11.72 | 0.0914 | 0.2515 | 0.5225 | 0.0021 | 0.627 |
| 79 | 11.81 | 0.0993 | 0.2657 | 0.5510 | 0.0020 | 0.594 |
| 80 | 11.92 | 0.0859 | 0.2346 | 0.4888 | 0.0014 | 0.674 |
| 81 | 12.07 | 0.0671 | 0.2303 | 0.5070 | 0.0021 | 0.685 |
| 82 | 12.08 | 0.0519 | 0.1452 | 0.3042 | 0.0022 | 1.08 |
| 83 | 12.19 | 0.0997 | 0.2603 | 0.5346 | 0.0012 | 0.609 |
| 84 | 12.20 | 0.0928 | 0.2514 | 0.5265 | 0.0013 | 0.630 |
| 85 | 12.23 | 0.0762 | 0.2095 | 0.4350 | 0.0015 | 0.754 |
| 86 | 12.26 | 0.0553 | 0.1677 | 0.3550 | 0.0020 | 0.938 |
| 87 | 12.32 | 0.1018 | 0.2699 | 0.5628 | 0.0027 | 0.584 |
| 88 | 12.42 | 0.0722 | 0.2212 | 0.4775 | 0.0013 | 0.716 |
| 89 | 12.90 | 0.0741 | 0.1880 | 0.3823 | 0.0023 | 0.836 |
| 90 | 12.99 | 0.0693 | 0.1749 | 0.3554 | 0.0033 | 0.893 |
| 91 | 13.48 | 0.0722 | 0.1832 | 0.3755 | 0.0013 | 0.863 |
| 92 | 13.62 | 0.0739 | 0.1826 | 0.3743 | 0.0000 | 0.872 |
| 93 | 15.07 | 0.1566 | 0.3459 | 0.6816 | 0.0019 | 0.458 |
| 94 | 15.13 | 0.1516 | 0.3321 | 0.6517 | 0.0019 | 0.477 |
| 95 | 15.34 | 0.1637 | 0.3551 | 0.6976 | 0.0050 | 0.442 |
| 96 | 15.51 | 0.1930 | 0.4092 | 0.7971 | 0.0012 | 0.388 |
| 97 | 15.82 | 0.1212 | 0.2489 | 0.4845 | 0.0038 | 0.630 |
| 98 | 15.86 | 0.1222 | 0.2475 | 0.4797 | 0.0054 | 0.629 |
| 99 | 16.41 | 0.0895 | 0.1855 | 0.3609 | 0.0056 | 0.833 |
| 100 | 16.51 | 0.0692 | 0.1445 | 0.2828 | 0.0076 | 1.05 |
| 101 | 16.78 | 0.1110 | 0.2158 | 0.4174 | 0.0068 | 0.715 |
| 102 | 16.78 | 0.1243 | 0.2403 | 0.4635 | 0.0068 | 0.644 |
| 103 | 17.08 | 0.0758 | 0.1561 | 0.3117 | 0.0025 | 1.00 |
| 104 | 17.18 | 0.1053 | 0.2126 | 0.4175 | 0.0042 | 0.734 |
| 105 | 17.30 | 0.0744 | 0.1511 | 0.2974 | 0.0017 | 1.04 |
| 106 | 17.34 | 0.1316 | 0.2552 | 0.4933 | 0.0019 | 0.619 |
| 107 | 17.51 | 0.0850 | 0.1683 | 0.3278 | 0.0031 | 0.929 |
| 108 | 17.57 | 0.0844 | 0.1651 | 0.3206 | 0.0023 | 0.951 |
| 109 | 18.51 | 0.1115 | 0.2073 | 0.4017 | 0.0042 | 0.753 |
| 110 | 18.59 | 0.1037 | 0.1897 | 0.3683 | 0.0044 | 0.820 |
| 111 | 18.75 | 0.1019 | 0.1881 | 0.3652 | 0.0022 | 0.836 |
| 112 | 18.78 | 0.0888 | 0.1687 | 0.3333 | 0.0029 | 0.928 |
| 113 | 18.87 | 0.1032 | 0.1914 | 0.3709 | 0.0049 | 0.811 |
| 114 | 19.12 | 0.1616 | 0.3004 | 0.5905 | 0.0034 | 0.524 |
| 115 | 19.16 | 0.1356 | 0.2473 | 0.4797 | 0.0039 | 0.633 |
| 116 | 19.28 | 0.1845 | 0.3379 | 0.6582 | 0.0027 | 0.467 |
| 117 | 19.39 | 0.1610 | 0.2914 | 0.5598 | 0.0004 | 0.545 |
| 118 | 19.42 | 0.1368 | 0.2590 | 0.5086 | 0.0027 | 0.608 |
| 119 | 19.85 | 0.1654 | 0.2893 | 0.5426 | 0.0065 | 0.538 |
| 120 | 19.90 | 0.1626 | 0.2892 | 0.5500 | 0.0020 | 0.547 |
| 121 | 19.98 | 0.2425 | 0.3951 | 0.7173 | 0.0044 | 0.398 |
| 122 | 20.07 | 0.1795 | 0.3111 | 0.5849 | 0.0028 | 0.507 |
| 123 | 20.07 | 0.2266 | 0.3855 | 0.7162 | 0.0024 | 0.410 |
| 124 | 20.14 | 0.2980 | 0.4727 | 0.8491 | 0.0046 | 0.333 |
| 125 | 27.91 | 0.1229 | 0.1965 | 0.3491 | 0.0188 | 0.739 |
| 126 | 28.38 | 0.1695 | 0.2471 | 0.4222 | 0.0014 | 0.640 |
| 127 | 28.50 | 0.1326 | 0.2031 | 0.3544 | 0.0002 | 0.783 |
| 128 | 28.90 | 0.1305 | 0.2043 | 0.3597 | 0.0061 | 0.756 |
| 129 | 28.96 | 0.1788 | 0.2566 | 0.4359 | 0.0055 | 0.607 |
| 130 | 29.01 | 0.1110 | 0.1702 | 0.2970 | 0.0184 | 0.844 |
| 131 | 29.05 | 0.0967 | 0.1465 | 0.2544 | 0.0330 | 0.887 |
| 132 | 29.11 | 0.0841 | 0.1378 | 0.2460 | 0.0164 | 1.03 |
| 133 | 29.14 | 0.1129 | 0.1718 | 0.2987 | 0.0314 | 0.783 |
| 134 | 29.15 | 0.0915 | 0.1461 | 0.2589 | 0.0452 | 0.832 |
| 135 | 29.50 | 0.0774 | 0.1206 | 0.2108 | 0.0018 | 1.30 |
| 136 | 30.18 | 0.2475 | 0.3477 | 0.5800 | 0.0103 | 0.445 |
| 137 | 30.20 | 0.2269 | 0.3125 | 0.5169 | 0.0056 | 0.500 |
| 138 | 30.35 | 0.1280 | 0.1930 | 0.3313 | 0.0021 | 0.816 |
| 139 | 30.38 | 0.1362 | 0.2063 | 0.3549 | 0.0161 | 0.716 |
| 140 | 30.54 | 0.1527 | 0.2401 | 0.4155 | 0.0017 | 0.658 |
| 141 | 30.66 | 0.1443 | 0.2155 | 0.3688 | 0.0069 | 0.716 |
| 142 | 30.71 | 0.1337 | 0.2173 | 0.3830 | 0.0080 | 0.706 |
| 143 | 30.82 | 0.2321 | 0.3294 | 0.5495 | 0.0059 | 0.475 |
| 144 | 30.86 | 0.1508 | 0.2380 | 0.4143 | 0.0068 | 0.650 |
| 145 | 30.87 | 0.1873 | 0.2766 | 0.4690 | 0.0058 | 0.563 |
| 146 | 30.90 | 0.2177 | 0.2949 | 0.4822 | 0.0035 | 0.533 |
| 147 | 31.92 | 0.1392 | 0.1997 | 0.3316 | 0.0057 | 0.775 |
| 148 | 32.30 | 0.0792 | 0.1193 | 0.2011 | 0.0045 | 1.29 |
| 149 | 32.89 | 0.0660 | 0.0967 | 0.1611 | 0.0082 | 1.52 |
| 150 | 33.52 | 0.1218 | 0.1943 | 0.3318 | 0.0072 | 0.790 |
| 151 | 33.60 | 0.0874 | 0.1426 | 0.2451 | 0.0062 | 1.07 |
| 152 | 33.63 | 0.1094 | 0.1780 | 0.3057 | 0.0080 | 0.856 |
| 153 | 33.71 | 0.0938 | 0.1632 | 0.2860 | 0.0126 | 0.905 |
| 154 | 33.98 | 0.1341 | 0.2024 | 0.3383 | 0.0089 | 0.753 |
| 155 | 34.08 | 0.1280 | 0.1974 | 0.3325 | 0.0127 | 0.758 |
| 156 | 34.48 | 0.1151 | 0.1754 | 0.2938 | 0.0045 | 0.885 |

Over the whole mesh at 300 K, with the branches numbered by frequency and the means weighted by heat capacity:

| Branch | Mean THz | Heat capacity (kJ/(m³ K)) | Mean speed (km/s) | Mean width (THz) | Particle conductivity (mW/(m K)) |
| --- | --- | --- | --- | --- | --- |
| 1 | 1.75 | 23.3 | 1.467 | 0.0316 | 312.6 |
| 2 | 1.89 | 23.2 | 1.466 | 0.0319 | 294.0 |
| 3 | 2.03 | 23.2 | 1.442 | 0.0339 | 183.4 |
| 4 | 2.17 | 23.4 | 1.288 | 0.0349 | 140.8 |
| 5 | 2.30 | 23.3 | 1.170 | 0.0374 | 183.8 |
| 6 | 2.44 | 23.3 | 1.324 | 0.0395 | 142.8 |
| 7 | 2.57 | 23.3 | 1.080 | 0.0428 | 103.5 |
| 8 | 2.69 | 23.2 | 1.244 | 0.0383 | 96.4 |
| 9 | 2.82 | 23.2 | 1.175 | 0.0397 | 66.2 |
| 10 | 2.96 | 23.2 | 1.157 | 0.0426 | 55.1 |
| 11 | 3.09 | 23.1 | 1.144 | 0.0436 | 48.9 |
| 12 | 3.21 | 23.1 | 1.373 | 0.0441 | 69.0 |
| 13 | 3.34 | 23.1 | 1.116 | 0.0420 | 49.9 |
| 14 | 3.43 | 23.0 | 0.965 | 0.0407 | 41.2 |
| 15 | 3.54 | 23.0 | 1.135 | 0.0421 | 52.1 |
| 16 | 3.65 | 23.0 | 1.082 | 0.0441 | 45.2 |
| 17 | 3.77 | 22.9 | 1.037 | 0.0449 | 41.5 |
| 18 | 3.86 | 22.9 | 0.945 | 0.0501 | 30.6 |
| 19 | 3.95 | 22.8 | 0.894 | 0.0507 | 27.3 |
| 20 | 4.06 | 22.8 | 0.904 | 0.0553 | 23.1 |
| 21 | 4.16 | 22.8 | 1.044 | 0.0527 | 31.4 |
| 22 | 4.28 | 22.7 | 1.105 | 0.0633 | 30.6 |
| 23 | 4.39 | 22.7 | 1.046 | 0.0619 | 28.2 |
| 24 | 4.50 | 22.6 | 1.040 | 0.0668 | 25.4 |
| 25 | 4.61 | 22.6 | 1.038 | 0.0701 | 26.3 |
| 26 | 4.72 | 22.5 | 1.080 | 0.0737 | 25.8 |
| 27 | 4.83 | 22.5 | 0.932 | 0.0781 | 18.2 |
| 28 | 4.95 | 22.4 | 0.904 | 0.0897 | 14.6 |
| 29 | 5.05 | 22.4 | 0.851 | 0.0887 | 13.4 |
| 30 | 5.16 | 22.3 | 0.845 | 0.0865 | 12.5 |
| 31 | 5.27 | 22.3 | 0.780 | 0.0913 | 10.1 |
| 32 | 5.36 | 22.2 | 0.779 | 0.0890 | 10.8 |
| 33 | 5.47 | 22.2 | 0.687 | 0.0869 | 8.1 |
| 34 | 5.56 | 22.1 | 0.768 | 0.0890 | 10.7 |
| 35 | 5.68 | 22.1 | 0.753 | 0.0853 | 9.5 |
| 36 | 5.81 | 22.0 | 0.753 | 0.0842 | 10.1 |
| 37 | 5.92 | 21.9 | 0.705 | 0.0859 | 8.6 |
| 38 | 6.00 | 21.9 | 0.672 | 0.0843 | 8.4 |
| 39 | 6.10 | 21.8 | 0.678 | 0.0848 | 8.5 |
| 40 | 6.18 | 21.8 | 0.763 | 0.0871 | 9.9 |
| 41 | 6.28 | 21.7 | 0.892 | 0.0848 | 14.1 |
| 42 | 6.40 | 21.7 | 0.909 | 0.0832 | 14.8 |
| 43 | 6.55 | 21.6 | 0.830 | 0.0857 | 11.3 |
| 44 | 6.69 | 21.5 | 0.804 | 0.0944 | 9.8 |
| 45 | 6.83 | 21.4 | 0.686 | 0.0997 | 7.8 |
| 46 | 6.95 | 21.3 | 0.749 | 0.1007 | 10.1 |
| 47 | 7.05 | 21.3 | 0.676 | 0.1081 | 6.4 |
| 48 | 7.16 | 21.2 | 0.761 | 0.1147 | 7.6 |
| 49 | 7.25 | 21.1 | 0.684 | 0.1218 | 6.4 |
| 50 | 7.36 | 21.1 | 0.753 | 0.1173 | 7.5 |
| 51 | 7.46 | 21.0 | 0.652 | 0.1195 | 5.3 |
| 52 | 7.54 | 20.9 | 0.669 | 0.1203 | 5.1 |
| 53 | 7.64 | 20.9 | 0.613 | 0.1368 | 3.8 |
| 54 | 7.73 | 20.8 | 0.633 | 0.1461 | 3.8 |
| 55 | 7.81 | 20.8 | 0.570 | 0.1492 | 3.2 |
| 56 | 7.89 | 20.7 | 0.567 | 0.1569 | 2.8 |
| 57 | 7.97 | 20.7 | 0.602 | 0.1583 | 3.3 |
| 58 | 8.05 | 20.6 | 0.688 | 0.1592 | 3.8 |
| 59 | 8.15 | 20.5 | 0.644 | 0.1559 | 3.6 |
| 60 | 8.24 | 20.5 | 0.644 | 0.1532 | 3.6 |
| 61 | 8.36 | 20.4 | 0.602 | 0.1497 | 3.4 |
| 62 | 8.48 | 20.3 | 0.567 | 0.1523 | 2.9 |
| 63 | 8.59 | 20.2 | 0.578 | 0.1572 | 3.1 |
| 64 | 8.86 | 20.0 | 0.923 | 0.1723 | 6.6 |
| 65 | 9.10 | 19.8 | 0.853 | 0.1782 | 4.9 |
| 66 | 9.30 | 19.7 | 0.695 | 0.1807 | 3.4 |
| 67 | 9.52 | 19.5 | 0.811 | 0.1723 | 4.6 |
| 68 | 9.72 | 19.4 | 0.490 | 0.1941 | 1.6 |
| 69 | 9.86 | 19.3 | 0.652 | 0.1917 | 2.9 |
| 70 | 10.10 | 19.1 | 0.474 | 0.2284 | 1.3 |
| 71 | 10.39 | 18.9 | 0.636 | 0.3559 | 1.5 |
| 72 | 10.52 | 18.8 | 0.560 | 0.3413 | 1.3 |
| 73 | 10.89 | 18.4 | 0.854 | 0.2695 | 3.2 |
| 74 | 11.00 | 18.4 | 0.817 | 0.2837 | 3.0 |
| 75 | 11.11 | 18.3 | 0.808 | 0.2988 | 3.0 |
| 76 | 11.23 | 18.2 | 0.845 | 0.2927 | 3.3 |
| 77 | 11.41 | 18.0 | 0.685 | 0.2539 | 2.1 |
| 78 | 11.55 | 17.9 | 0.531 | 0.2639 | 1.2 |
| 79 | 11.68 | 17.8 | 0.515 | 0.2655 | 1.2 |
| 80 | 11.82 | 17.7 | 0.509 | 0.2584 | 1.1 |
| 81 | 11.94 | 17.6 | 0.463 | 0.2355 | 1.1 |
| 82 | 12.04 | 17.5 | 0.375 | 0.2301 | 0.6 |
| 83 | 12.17 | 17.4 | 0.562 | 0.2024 | 1.9 |
| 84 | 12.28 | 17.3 | 0.507 | 0.1957 | 1.4 |
| 85 | 12.35 | 17.2 | 0.495 | 0.2064 | 1.3 |
| 86 | 12.42 | 17.2 | 0.428 | 0.2287 | 0.9 |
| 87 | 12.59 | 17.0 | 0.567 | 0.2069 | 1.8 |
| 88 | 12.72 | 16.9 | 0.477 | 0.2095 | 1.2 |
| 89 | 12.97 | 16.7 | 0.365 | 0.1808 | 0.8 |
| 90 | 13.05 | 16.6 | 0.299 | 0.1922 | 0.5 |
| 91 | 13.28 | 16.4 | 0.448 | 0.2045 | 1.1 |
| 92 | 13.38 | 16.3 | 0.493 | 0.2259 | 1.1 |
| 93 | 15.18 | 14.8 | 0.454 | 0.3958 | 0.5 |
| 94 | 15.25 | 14.7 | 0.360 | 0.3833 | 0.3 |
| 95 | 15.38 | 14.6 | 0.295 | 0.3702 | 0.2 |
| 96 | 15.50 | 14.5 | 0.385 | 0.3472 | 0.5 |
| 97 | 15.85 | 14.2 | 0.239 | 0.2953 | 0.2 |
| 98 | 15.93 | 14.1 | 0.234 | 0.2731 | 0.2 |
| 99 | 16.46 | 13.7 | 0.263 | 0.1856 | 0.4 |
| 100 | 16.50 | 13.6 | 0.308 | 0.1718 | 0.6 |
| 101 | 16.80 | 13.4 | 0.195 | 0.2421 | 0.1 |
| 102 | 16.92 | 13.3 | 0.329 | 0.2087 | 0.4 |
| 103 | 17.07 | 13.1 | 0.398 | 0.2189 | 0.6 |
| 104 | 17.20 | 13.0 | 0.380 | 0.2164 | 0.5 |
| 105 | 17.36 | 12.9 | 0.441 | 0.1936 | 0.8 |
| 106 | 17.46 | 12.8 | 0.327 | 0.1974 | 0.4 |
| 107 | 17.62 | 12.7 | 0.355 | 0.2047 | 0.5 |
| 108 | 17.72 | 12.6 | 0.329 | 0.2232 | 0.4 |
| 109 | 18.37 | 12.0 | 0.443 | 0.2118 | 0.7 |
| 110 | 18.48 | 11.9 | 0.521 | 0.2076 | 1.0 |
| 111 | 18.60 | 11.8 | 0.451 | 0.2138 | 0.7 |
| 112 | 18.72 | 11.7 | 0.437 | 0.2082 | 0.7 |
| 113 | 18.86 | 11.6 | 0.364 | 0.2414 | 0.5 |
| 114 | 18.97 | 11.5 | 0.397 | 0.2658 | 0.6 |
| 115 | 19.16 | 11.4 | 0.434 | 0.2474 | 0.6 |
| 116 | 19.27 | 11.3 | 0.537 | 0.2534 | 0.9 |
| 117 | 19.56 | 11.1 | 0.367 | 0.2938 | 0.4 |
| 118 | 19.62 | 11.0 | 0.417 | 0.2992 | 0.4 |
| 119 | 19.82 | 10.9 | 0.388 | 0.3230 | 0.3 |
| 120 | 19.97 | 10.7 | 0.331 | 0.3680 | 0.2 |
| 121 | 20.15 | 10.6 | 0.372 | 0.3546 | 0.3 |
| 122 | 20.25 | 10.5 | 0.442 | 0.3844 | 0.4 |
| 123 | 20.36 | 10.4 | 0.616 | 0.4106 | 0.6 |
| 124 | 20.44 | 10.4 | 0.519 | 0.3817 | 0.5 |
| 125 | 27.78 | 5.6 | 0.259 | 0.2293 | 0.2 |
| 126 | 27.92 | 5.5 | 0.434 | 0.2434 | 0.3 |
| 127 | 28.03 | 5.5 | 0.580 | 0.2313 | 0.5 |
| 128 | 28.79 | 5.1 | 0.153 | 0.1936 | 0.0 |
| 129 | 28.94 | 5.0 | 0.231 | 0.1842 | 0.1 |
| 130 | 29.05 | 5.0 | 0.180 | 0.2141 | 0.1 |
| 131 | 29.09 | 5.0 | 0.168 | 0.2123 | 0.0 |
| 132 | 29.15 | 4.9 | 0.146 | 0.2030 | 0.0 |
| 133 | 29.19 | 4.9 | 0.107 | 0.2118 | 0.0 |
| 134 | 29.22 | 4.9 | 0.149 | 0.2017 | 0.0 |
| 135 | 29.40 | 4.8 | 0.223 | 0.1603 | 0.2 |
| 136 | 29.73 | 4.7 | 0.356 | 0.1811 | 0.3 |
| 137 | 30.05 | 4.5 | 0.239 | 0.2491 | 0.1 |
| 138 | 30.15 | 4.5 | 0.410 | 0.2525 | 0.2 |
| 139 | 30.60 | 4.3 | 0.641 | 0.2312 | 0.5 |
| 140 | 30.67 | 4.3 | 0.655 | 0.2334 | 0.5 |
| 141 | 30.93 | 4.2 | 0.692 | 0.2739 | 0.4 |
| 142 | 31.04 | 4.1 | 0.886 | 0.3009 | 0.7 |
| 143 | 31.21 | 4.0 | 0.813 | 0.2946 | 0.7 |
| 144 | 31.44 | 4.0 | 0.913 | 0.3018 | 0.9 |
| 145 | 31.63 | 3.9 | 0.996 | 0.2930 | 0.9 |
| 146 | 31.79 | 3.8 | 0.952 | 0.2709 | 0.9 |
| 147 | 32.17 | 3.7 | 0.716 | 0.2097 | 0.7 |
| 148 | 32.47 | 3.6 | 0.874 | 0.1666 | 1.4 |
| 149 | 33.20 | 3.3 | 0.810 | 0.1121 | 1.3 |
| 150 | 33.61 | 3.2 | 0.652 | 0.1679 | 0.5 |
| 151 | 33.78 | 3.1 | 0.758 | 0.1596 | 0.8 |
| 152 | 33.93 | 3.1 | 0.812 | 0.1598 | 0.9 |
| 153 | 34.15 | 3.0 | 1.022 | 0.1590 | 1.5 |
| 154 | 34.41 | 2.9 | 1.061 | 0.1685 | 1.4 |
| 155 | 34.66 | 2.9 | 1.373 | 0.1733 | 2.0 |
| 156 | 34.91 | 2.8 | 1.541 | 0.1845 | 2.5 |

The heat capacity comes to 2.44 MJ/(m³ K), and the last column to 2.57 W/(m K). The mean mode moves at 0.73 km/s and has a width of 0.15 THz, against a mean spacing between branches of 35.71/156 = 0.23 THz. Weighted by the particle conductivity, the median speed is 2.15 km/s, the median lifetime 5.6 ps and the median mean free path 11 nm.

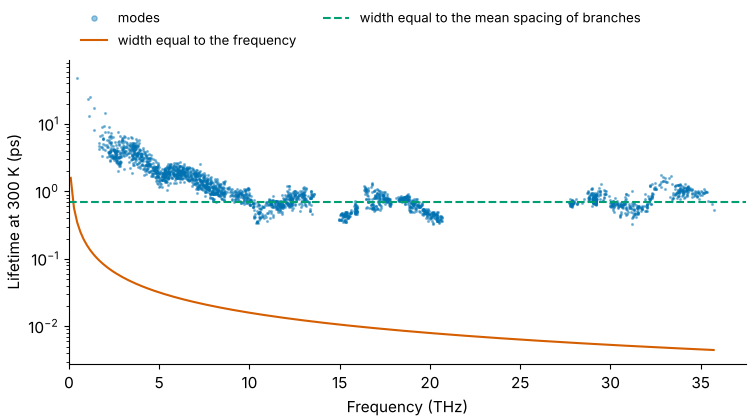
The lifetimes at 300 K of 2,500 modes of ordering F2-1, picked at random from the mesh's distinct wave vectors. Modes below the dashed line overlap their neighbours, as do some above it where branches crowd. Below the solid line a mode would hardly oscillate, and none of those drawn lies there.

#### The conductivity

Conductivities are in W/(m K). x, y and z are the Cartesian axes in which the conventional cell's unit vectors are a = (1.000, 0.000, 0.000), b = (−0.357, 0.934, 0.000), c = (−0.028, −0.074, 0.997).

| T (K) | xx | yy | zz | yz | xz | xy | Mean as particles | Mean between branches | Mean in total | Width ÷ frequency, capped at 100%, mean by heat capacity |
| --- | --- | --- | --- | --- | --- | --- | --- | --- | --- | --- |
| 50 | 28.236 | 20.730 | 15.974 | −0.422 | 4.778 | 3.062 | 21.613 | 0.034 | 21.647 | 0.1% |
| 100 | 11.858 | 8.601 | 6.746 | −0.258 | 2.013 | 1.550 | 8.874 | 0.194 | 9.068 | 0.4% |
| 150 | 7.566 | 5.444 | 4.489 | −0.181 | 1.277 | 1.034 | 5.482 | 0.351 | 5.833 | 0.7% |
| 200 | 5.688 | 4.080 | 3.517 | −0.142 | 0.957 | 0.799 | 3.960 | 0.468 | 4.429 | 1.0% |
| 300 | 4.019 | 2.882 | 2.664 | −0.102 | 0.677 | 0.592 | 2.568 | 0.620 | 3.188 | 1.6% |
| 400 | 3.265 | 2.350 | 2.281 | −0.081 | 0.552 | 0.502 | 1.919 | 0.713 | 2.632 | 2.1% |
| 500 | 2.832 | 2.049 | 2.061 | −0.068 | 0.483 | 0.451 | 1.541 | 0.773 | 2.314 | 2.6% |
| 600 | 2.548 | 1.852 | 1.916 | −0.060 | 0.438 | 0.417 | 1.290 | 0.816 | 2.105 | 3.1% |
| 750 | 2.263 | 1.657 | 1.770 | −0.051 | 0.393 | 0.380 | 1.038 | 0.858 | 1.896 | 3.8% |
| 900 | 2.072 | 1.527 | 1.669 | −0.046 | 0.363 | 0.353 | 0.869 | 0.887 | 1.756 | 4.6% |

At 300 K the principal values are 2.20, 2.90 and 4.47, and the terms between branches give 19% of the mean. From 300 to 600 K the mean goes as T to the power −0.60, where particles with a classical heat capacity would give −1. The value at 50 K hangs on few modes, and is the least sure.

With the heat capacity C, the mean conductivity gives the diffusivity κ/C, which sets how fast a change of temperature spreads, and the effusivity √(κC), which sets how much heat a surface takes up.

| T (K) | κ (W/(m K)) | C (MJ/(m³ K)) | Diffusivity (mm²/s) | Effusivity (W √s/(m² K)) |
| --- | --- | --- | --- | --- |
| 100 | 9.07 | 0.996 | 9.10 | 3010 |
| 300 | 3.19 | 2.44 | 1.30 | 2790 |
| 600 | 2.11 | 3.20 | 0.658 | 2600 |

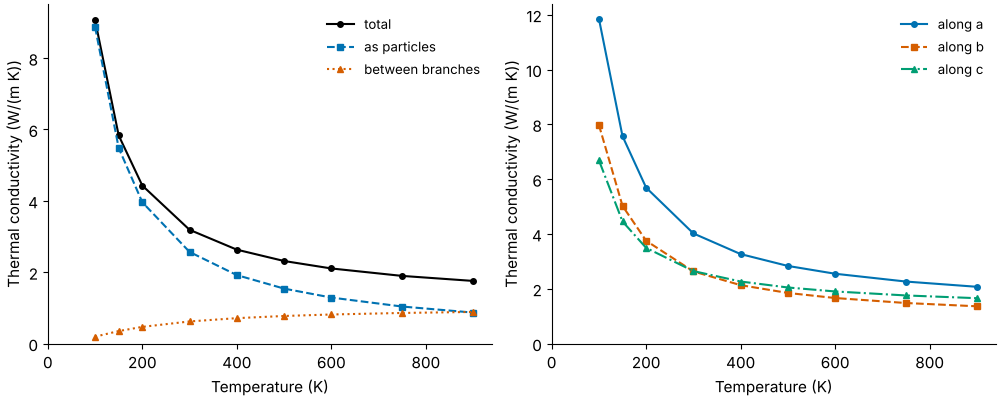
The lattice's thermal conductivity of ordering F2-1, from the first run (on a mesh, with Lorentzian lines), as the mean over directions with its two parts (left), and in total along the conventional cell's axes (right).

#### Which phonons carry it

| Frequency (THz) | Particle conductivity at 300 K (mW/(m K)) |
| --- | --- |
| 0.00 to 1.79 | 851.0 |
| 1.79 to 3.57 | 983.0 |
| 3.57 to 5.36 | 414.3 |
| 5.36 to 7.14 | 161.1 |
| 7.14 to 8.93 | 68.1 |
| 8.93 to 10.72 | 24.0 |
| 10.72 to 12.50 | 23.2 |
| 12.50 to 14.29 | 6.9 |
| 14.29 to 16.08 | 1.9 |
| 16.08 to 17.86 | 4.7 |
| 17.86 to 19.65 | 6.4 |
| 19.65 to 21.43 | 2.5 |
| 21.43 to 23.22 | 0.0 |
| 23.22 to 25.01 | 0.0 |
| 25.01 to 26.79 | 0.0 |
| 26.79 to 28.58 | 1.1 |
| 28.58 to 30.37 | 1.0 |
| 30.37 to 32.15 | 5.8 |
| 32.15 to 33.94 | 5.2 |
| 33.94 to 35.72 | 7.6 |

| Mean free path up to (nm) | Share of the particle conductivity |
| --- | --- |
| 0.24 | 0.2% |
| 0.48 | 1.3% |
| 0.96 | 4.4% |
| 1.9 | 10.5% |
| 3.9 | 22.6% |
| 7.7 | 40.5% |
| 15 | 56.1% |
| 31 | 71.9% |
| 62 | 83.0% |
| 124 | 91.7% |

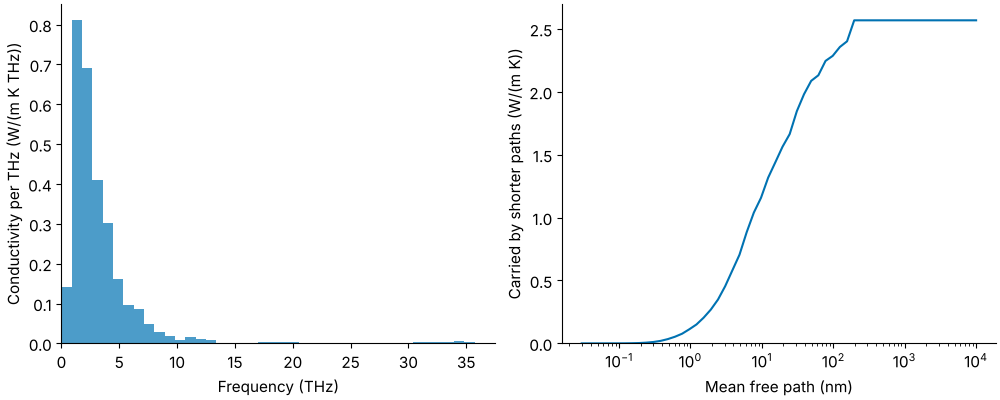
Which phonons of ordering F2-1 carry the particle part of the conductivity at 300 K, by frequency (left) and accumulated over mean free path (right). Half of it comes from under 2.2 THz, and half from paths shorter than 11 nm.

Walls a distance L apart add a rate of about v/L to each mode. This is the mean conductivity with them, taking the terms between branches as unchanged, beside that of an isotopically pure crystal.

| T (K) | Large crystal | L = 10 nm | L = 30 nm | L = 100 nm | L = 1,000 nm | No isotopes |
| --- | --- | --- | --- | --- | --- | --- |
| 100 | 9.07 | 1.89 | 3.35 | 5.26 | 8.08 | 9.35 |
| 300 | 3.19 | 1.81 | 2.29 | 2.72 | 3.11 | 3.21 |
| 600 | 2.11 | 1.60 | 1.81 | 1.97 | 2.09 | 2.11 |

#### Convergence

At 300 K, as means over directions in W/(m K):

| Run | Wave vectors | Range of the constants (Å) | As particles | Between branches | Total |
| --- | --- | --- | --- | --- | --- |
| Main | 126 | 4.89 | 2.568 | 0.620 | 3.188 |
| Coarser mesh | 30 | 4.89 | 2.124 | 0.623 | 2.747 |
| Coarser mesh and shorter range | 30 | 4.02 | 1.791 | 0.640 | 2.431 |

The bar below also uses the test against r²SCAN+rVV10 that was made for the thermal expansion, in which the potential's harmonic forces were 1.01 times DFT's, and its anharmonic ones 1.00 times.

The runs' differences give an error bar on the mean at 300 K. Where the finer mesh gives more, what a mesh misses is taken to go as its spacing. The particle part goes as the harmonic constants to the power 3.5, over the square of the cubic ones, and the coherence roughly as the root of the harmonic ones. Scaling each set to match DFT's forces gives the last two rows.

| Source | Arithmetic | Change (W/(m K)) |
| --- | --- | --- |
| Mesh, carried on to an endless one | (3.188 − 2.747)/(∛(126/30) − 1) | 0.719 |
| Range of the constants | 2.431 − 2.747 | −0.316 |
| The potential against DFT, in the particle part | 2.568 × (1.00²/1.01^3.5 − 1) | −0.088 |
| The potential against DFT, in the coherence | 0.620 × (1/√1.01 − 1) | −0.003 |

The root of the sum of their squares is 0.790 W/(m K).

A finite mesh misses the longest sound waves, and relaxation times treat collisions that keep the crystal momentum as if they resisted the flow. Both tend to make the value too low, and leaving out four-phonon scattering and defects makes it too high.

### Ordering F2-2

The structure (52 atoms in the primitive cell) is at rest in the potential, and its harmonic constants come from a supercell of 3380 atoms.

#### How anharmonic it is

Six supercells were drawn at each temperature from the harmonic phonons' own distribution of displacements, with zero-point motion and without modes under 0.3 THz. The measure is the rms of the force that the harmonic constants miss, over the rms of the whole force. The test's supercell is smaller than the phonons', and has harmonic constants of its own. Perturbation theory is taken here to be rough where that passes 0.4.

| T (K) | All atoms | O | P | Ca | Cu |
| --- | --- | --- | --- | --- | --- |
| 100 | 0.175 | 0.174 | 0.173 | 0.183 | 0.197 |
| 300 | 0.199 | 0.200 | 0.187 | 0.220 | 0.262 |
| 600 | 0.249 | 0.256 | 0.217 | 0.297 | 0.320 |

#### Third-order force constants

Each atom of the primitive cell was moved by ±0.03 Å along each axis, together with each atom within 4.72 Å of it, in a supercell of 364 atoms. That took 70,848 supercells. From the force F on a third atom, Φ = −[F(+,+) − F(+,−) − F(−,+) + F(−,−)]/(4h²), where h is the step. The constants were kept for the 35,632 ordered sets of three atoms, the first in the primitive cell, that all lie within that range of one another. They should not depend on the order of the three, and averaging over the orders changed them by 0.22%. They should also sum to zero over any one atom, since moving the whole crystal costs nothing. The cut-off breaks that rule slightly, and restoring it changed them by 0.54%.

#### Widths

A mode decays into two others, or merges with one, at a rate given by the golden rule, and its width is that rate over 2π. The sum runs over a mesh of 126 wave vectors, of which 64 are distinct, with tetrahedra for the conservation of energy. Natural isotopes add a width that doesn't depend on temperature. Widths here are full widths in THz, and a lifetime is τ = 1/(2π × width). These are the optical modes at Γ. The rule fails for a mode that is wider than its frequency, and overstates the isotopes' width in a flat branch. No separate long-range electric term is added to the phonons, so the splitting of longitudinal from transverse optical modes is missing at Γ and rough near it.

| Mode | THz | Width at 100 K | 300 K | 600 K | From isotopes | Lifetime at 300 K (ps) |
| --- | --- | --- | --- | --- | --- | --- |
| 4 | 1.00 | 0.0011 | 0.0050 | 0.0106 | 0.0000 | 31.7 |
| 5 | 1.01 | 0.0013 | 0.0053 | 0.0110 | 0.0000 | 30.2 |
| 6 | 1.43 | 0.0018 | 0.0082 | 0.0174 | 0.0000 | 19.4 |
| 7 | 1.55 | 0.0014 | 0.0066 | 0.0141 | 0.0000 | 24.0 |
| 8 | 1.78 | 0.0032 | 0.0135 | 0.0282 | 0.0000 | 11.8 |
| 9 | 2.41 | 0.0084 | 0.0400 | 0.0858 | 0.0003 | 3.95 |
| 10 | 2.50 | 0.0052 | 0.0237 | 0.0504 | 0.0008 | 6.51 |
| 11 | 2.60 | 0.0028 | 0.0151 | 0.0332 | 0.0003 | 10.3 |
| 12 | 2.61 | 0.0093 | 0.0451 | 0.0973 | 0.0005 | 3.49 |
| 13 | 2.81 | 0.0109 | 0.0496 | 0.1055 | 0.0007 | 3.16 |
| 14 | 2.83 | 0.0085 | 0.0389 | 0.0831 | 0.0008 | 4.01 |
| 15 | 3.14 | 0.0095 | 0.0452 | 0.0970 | 0.0007 | 3.47 |
| 16 | 3.22 | 0.0114 | 0.0536 | 0.1146 | 0.0007 | 2.93 |
| 17 | 3.38 | 0.0077 | 0.0350 | 0.0748 | 0.0010 | 4.42 |
| 18 | 3.57 | 0.0055 | 0.0334 | 0.0746 | 0.0005 | 4.70 |
| 19 | 3.67 | 0.0064 | 0.0347 | 0.0761 | 0.0012 | 4.44 |
| 20 | 3.87 | 0.0051 | 0.0278 | 0.0617 | 0.0010 | 5.52 |
| 21 | 3.96 | 0.0072 | 0.0330 | 0.0711 | 0.0012 | 4.65 |
| 22 | 3.98 | 0.0066 | 0.0295 | 0.0630 | 0.0010 | 5.22 |
| 23 | 4.03 | 0.0135 | 0.0610 | 0.1299 | 0.0002 | 2.60 |
| 24 | 4.22 | 0.0183 | 0.0792 | 0.1684 | 0.0004 | 2.00 |
| 25 | 4.35 | 0.0187 | 0.0788 | 0.1671 | 0.0003 | 2.01 |
| 26 | 4.41 | 0.0140 | 0.0643 | 0.1389 | 0.0004 | 2.46 |
| 27 | 4.64 | 0.0209 | 0.0794 | 0.1666 | 0.0009 | 1.98 |
| 28 | 4.82 | 0.0226 | 0.0813 | 0.1690 | 0.0006 | 1.94 |
| 29 | 4.83 | 0.0196 | 0.0758 | 0.1601 | 0.0007 | 2.08 |
| 30 | 5.04 | 0.0246 | 0.0993 | 0.2104 | 0.0014 | 1.58 |
| 31 | 5.14 | 0.0126 | 0.0539 | 0.1148 | 0.0005 | 2.93 |
| 32 | 5.34 | 0.0154 | 0.0632 | 0.1337 | 0.0004 | 2.50 |
| 33 | 5.40 | 0.0204 | 0.0772 | 0.1623 | 0.0006 | 2.05 |
| 34 | 5.44 | 0.0150 | 0.0652 | 0.1396 | 0.0012 | 2.40 |
| 35 | 5.73 | 0.0229 | 0.0936 | 0.1997 | 0.0007 | 1.69 |
| 36 | 5.90 | 0.0159 | 0.0688 | 0.1477 | 0.0006 | 2.29 |
| 37 | 5.94 | 0.0169 | 0.0850 | 0.1884 | 0.0007 | 1.86 |
| 38 | 5.99 | 0.0180 | 0.0870 | 0.1905 | 0.0007 | 1.81 |
| 39 | 6.24 | 0.0187 | 0.0842 | 0.1814 | 0.0011 | 1.87 |
| 40 | 6.25 | 0.0167 | 0.0719 | 0.1538 | 0.0009 | 2.18 |
| 41 | 6.50 | 0.0156 | 0.0646 | 0.1381 | 0.0020 | 2.39 |
| 42 | 6.53 | 0.0199 | 0.0926 | 0.2013 | 0.0012 | 1.70 |
| 43 | 6.65 | 0.0171 | 0.0752 | 0.1618 | 0.0016 | 2.07 |
| 44 | 6.70 | 0.0169 | 0.0724 | 0.1557 | 0.0009 | 2.17 |
| 45 | 6.94 | 0.0231 | 0.0993 | 0.2145 | 0.0014 | 1.58 |
| 46 | 7.07 | 0.0208 | 0.0907 | 0.1968 | 0.0017 | 1.72 |
| 47 | 7.27 | 0.0320 | 0.1407 | 0.3046 | 0.0006 | 1.13 |
| 48 | 7.30 | 0.0259 | 0.1211 | 0.2667 | 0.0014 | 1.30 |
| 49 | 7.41 | 0.0205 | 0.0866 | 0.1865 | 0.0028 | 1.78 |
| 50 | 7.58 | 0.0322 | 0.1309 | 0.2827 | 0.0008 | 1.21 |
| 51 | 7.65 | 0.0264 | 0.1083 | 0.2336 | 0.0018 | 1.45 |
| 52 | 7.74 | 0.0355 | 0.1472 | 0.3197 | 0.0008 | 1.08 |
| 53 | 7.78 | 0.0340 | 0.1279 | 0.2726 | 0.0023 | 1.22 |
| 54 | 7.85 | 0.0250 | 0.1078 | 0.2377 | 0.0008 | 1.47 |
| 55 | 7.95 | 0.0374 | 0.1458 | 0.3126 | 0.0013 | 1.08 |
| 56 | 7.97 | 0.0431 | 0.1743 | 0.3737 | 0.0012 | 0.907 |
| 57 | 8.08 | 0.0504 | 0.1763 | 0.3707 | 0.0016 | 0.894 |
| 58 | 8.18 | 0.0348 | 0.1344 | 0.2907 | 0.0024 | 1.16 |
| 59 | 8.35 | 0.0361 | 0.1353 | 0.2888 | 0.0014 | 1.16 |
| 60 | 8.44 | 0.0589 | 0.2069 | 0.4374 | 0.0009 | 0.766 |
| 61 | 8.49 | 0.0312 | 0.1232 | 0.2668 | 0.0013 | 1.28 |
| 62 | 8.63 | 0.0267 | 0.1055 | 0.2273 | 0.0013 | 1.49 |
| 63 | 8.64 | 0.0428 | 0.1533 | 0.3276 | 0.0015 | 1.03 |
| 64 | 8.79 | 0.0394 | 0.1434 | 0.3058 | 0.0016 | 1.10 |
| 65 | 8.90 | 0.0352 | 0.1214 | 0.2588 | 0.0006 | 1.30 |
| 66 | 9.37 | 0.0542 | 0.1748 | 0.3702 | 0.0012 | 0.904 |
| 67 | 9.43 | 0.0464 | 0.1581 | 0.3376 | 0.0014 | 0.998 |
| 68 | 9.63 | 0.0729 | 0.2487 | 0.5292 | 0.0020 | 0.635 |
| 69 | 9.96 | 0.0893 | 0.2921 | 0.6262 | 0.0015 | 0.542 |
| 70 | 10.26 | 0.0706 | 0.2074 | 0.4339 | 0.0014 | 0.763 |
| 71 | 10.50 | 0.1606 | 0.4629 | 0.9510 | 0.0031 | 0.342 |
| 72 | 10.76 | 0.0656 | 0.2088 | 0.4416 | 0.0020 | 0.755 |
| 73 | 11.13 | 0.0676 | 0.2159 | 0.4565 | 0.0010 | 0.734 |
| 74 | 11.23 | 0.0788 | 0.2572 | 0.5475 | 0.0025 | 0.613 |
| 75 | 11.51 | 0.0981 | 0.2851 | 0.5958 | 0.0013 | 0.556 |
| 76 | 11.56 | 0.1245 | 0.3321 | 0.6768 | 0.0006 | 0.478 |
| 77 | 11.65 | 0.0861 | 0.2592 | 0.5500 | 0.0029 | 0.607 |
| 78 | 11.70 | 0.1040 | 0.3033 | 0.6419 | 0.0030 | 0.520 |
| 79 | 11.79 | 0.0710 | 0.1967 | 0.4082 | 0.0015 | 0.803 |
| 80 | 11.98 | 0.0805 | 0.2162 | 0.4495 | 0.0026 | 0.727 |
| 81 | 12.00 | 0.0641 | 0.1936 | 0.4159 | 0.0059 | 0.798 |
| 82 | 12.02 | 0.0661 | 0.1905 | 0.4024 | 0.0014 | 0.829 |
| 83 | 12.11 | 0.0855 | 0.2424 | 0.5120 | 0.0021 | 0.651 |
| 84 | 12.16 | 0.0670 | 0.2232 | 0.4873 | 0.0016 | 0.708 |
| 85 | 12.22 | 0.1155 | 0.3036 | 0.6246 | 0.0020 | 0.521 |
| 86 | 12.24 | 0.1228 | 0.3174 | 0.6540 | 0.0018 | 0.499 |
| 87 | 12.43 | 0.0953 | 0.2566 | 0.5347 | 0.0019 | 0.616 |
| 88 | 12.88 | 0.0537 | 0.1375 | 0.2777 | 0.0023 | 1.14 |
| 89 | 13.01 | 0.0657 | 0.1609 | 0.3250 | 0.0012 | 0.982 |
| 90 | 13.22 | 0.0814 | 0.2061 | 0.4240 | 0.0020 | 0.765 |
| 91 | 13.36 | 0.0911 | 0.2239 | 0.4593 | 0.0019 | 0.705 |
| 92 | 13.62 | 0.0803 | 0.1957 | 0.3984 | 0.0001 | 0.813 |
| 93 | 15.07 | 0.1352 | 0.3099 | 0.6129 | 0.0018 | 0.511 |
| 94 | 15.22 | 0.1505 | 0.3359 | 0.6614 | 0.0012 | 0.472 |
| 95 | 15.39 | 0.1499 | 0.3248 | 0.6340 | 0.0050 | 0.483 |
| 96 | 15.64 | 0.1812 | 0.3797 | 0.7355 | 0.0022 | 0.417 |
| 97 | 15.80 | 0.1021 | 0.2160 | 0.4235 | 0.0049 | 0.721 |
| 98 | 15.88 | 0.1041 | 0.2173 | 0.4251 | 0.0057 | 0.714 |
| 99 | 15.89 | 0.1290 | 0.2556 | 0.4911 | 0.0046 | 0.612 |
| 100 | 16.11 | 0.0751 | 0.1542 | 0.3046 | 0.0037 | 1.01 |
| 101 | 17.01 | 0.1141 | 0.2190 | 0.4237 | 0.0035 | 0.715 |
| 102 | 17.03 | 0.0824 | 0.1648 | 0.3281 | 0.0049 | 0.938 |
| 103 | 17.12 | 0.1729 | 0.3320 | 0.6389 | 0.0026 | 0.476 |
| 104 | 17.12 | 0.0969 | 0.1998 | 0.3994 | 0.0029 | 0.785 |
| 105 | 17.28 | 0.1077 | 0.2117 | 0.4120 | 0.0031 | 0.741 |
| 106 | 17.38 | 0.0918 | 0.1841 | 0.3606 | 0.0022 | 0.855 |
| 107 | 17.42 | 0.0604 | 0.1164 | 0.2255 | 0.0028 | 1.34 |
| 108 | 17.52 | 0.0818 | 0.1623 | 0.3172 | 0.0023 | 0.967 |
| 109 | 18.31 | 0.1359 | 0.2522 | 0.4860 | 0.0049 | 0.619 |
| 110 | 18.39 | 0.1007 | 0.1899 | 0.3702 | 0.0047 | 0.818 |
| 111 | 18.52 | 0.1229 | 0.2192 | 0.4160 | 0.0026 | 0.718 |
| 112 | 18.81 | 0.0924 | 0.1832 | 0.3692 | 0.0024 | 0.858 |
| 113 | 18.97 | 0.1234 | 0.2183 | 0.4172 | 0.0065 | 0.708 |
| 114 | 19.01 | 0.1608 | 0.2825 | 0.5360 | 0.0036 | 0.556 |
| 115 | 19.18 | 0.1841 | 0.3323 | 0.6470 | 0.0041 | 0.473 |
| 116 | 19.19 | 0.1749 | 0.3167 | 0.6157 | 0.0043 | 0.496 |
| 117 | 19.52 | 0.1376 | 0.2503 | 0.4801 | 0.0109 | 0.609 |
| 118 | 19.52 | 0.1358 | 0.2467 | 0.4739 | 0.0079 | 0.625 |
| 119 | 19.55 | 0.1299 | 0.2372 | 0.4598 | 0.0048 | 0.658 |
| 120 | 19.63 | 0.2346 | 0.3946 | 0.7271 | 0.0024 | 0.401 |
| 121 | 19.83 | 0.1477 | 0.2768 | 0.5409 | 0.0018 | 0.571 |
| 122 | 19.91 | 0.1460 | 0.2943 | 0.5988 | 0.0024 | 0.536 |
| 123 | 20.01 | 0.1948 | 0.3498 | 0.6692 | 0.0039 | 0.450 |
| 124 | 20.06 | 0.2693 | 0.4331 | 0.7833 | 0.0023 | 0.366 |
| 125 | 28.18 | 0.1412 | 0.2190 | 0.3848 | 0.0135 | 0.685 |
| 126 | 28.63 | 0.1680 | 0.2449 | 0.4188 | 0.0000 | 0.650 |
| 127 | 28.75 | 0.1098 | 0.1653 | 0.2860 | 0.0386 | 0.781 |
| 128 | 28.81 | 0.0856 | 0.1302 | 0.2265 | 0.0521 | 0.873 |
| 129 | 28.96 | 0.1171 | 0.1749 | 0.3020 | 0.0227 | 0.805 |
| 130 | 28.97 | 0.1328 | 0.1967 | 0.3388 | 0.0286 | 0.706 |
| 131 | 29.06 | 0.0995 | 0.1467 | 0.2521 | 0.0088 | 1.02 |
| 132 | 29.22 | 0.1254 | 0.1855 | 0.3187 | 0.0202 | 0.774 |
| 133 | 29.24 | 0.1237 | 0.1845 | 0.3182 | 0.0264 | 0.755 |
| 134 | 29.29 | 0.0941 | 0.1490 | 0.2634 | 0.0058 | 1.03 |
| 135 | 29.52 | 0.1020 | 0.1524 | 0.2626 | 0.0000 | 1.04 |
| 136 | 30.08 | 0.1582 | 0.2245 | 0.3767 | 0.0018 | 0.703 |
| 137 | 30.20 | 0.3113 | 0.4104 | 0.6654 | 0.0015 | 0.386 |
| 138 | 30.21 | 0.2901 | 0.3836 | 0.6226 | 0.0058 | 0.409 |
| 139 | 30.49 | 0.1221 | 0.1962 | 0.3443 | 0.0057 | 0.788 |
| 140 | 30.55 | 0.1350 | 0.2120 | 0.3683 | 0.0045 | 0.735 |
| 141 | 30.65 | 0.1455 | 0.2207 | 0.3795 | 0.0020 | 0.715 |
| 142 | 30.78 | 0.1016 | 0.1635 | 0.2875 | 0.0027 | 0.957 |
| 143 | 30.87 | 0.1713 | 0.2726 | 0.4741 | 0.0046 | 0.574 |
| 144 | 31.03 | 0.2533 | 0.3425 | 0.5589 | 0.0047 | 0.458 |
| 145 | 31.16 | 0.2929 | 0.3821 | 0.6142 | 0.0048 | 0.411 |
| 146 | 31.36 | 0.0927 | 0.1589 | 0.2830 | 0.0034 | 0.981 |
| 147 | 31.84 | 0.1268 | 0.1717 | 0.2787 | 0.0014 | 0.920 |
| 148 | 32.03 | 0.0929 | 0.1316 | 0.2170 | 0.0031 | 1.18 |
| 149 | 32.71 | 0.1243 | 0.1611 | 0.2554 | 0.0028 | 0.971 |
| 150 | 32.77 | 0.0568 | 0.0960 | 0.1672 | 0.0042 | 1.59 |
| 151 | 33.02 | 0.0860 | 0.1179 | 0.1910 | 0.0057 | 1.29 |
| 152 | 33.40 | 0.0918 | 0.1431 | 0.2423 | 0.0018 | 1.10 |
| 153 | 33.65 | 0.1191 | 0.1905 | 0.3254 | 0.0097 | 0.795 |
| 154 | 33.92 | 0.0960 | 0.1590 | 0.2742 | 0.0088 | 0.949 |
| 155 | 34.10 | 0.1069 | 0.1628 | 0.2730 | 0.0096 | 0.923 |
| 156 | 34.22 | 0.1237 | 0.1835 | 0.3046 | 0.0077 | 0.832 |

Over the whole mesh at 300 K, with the branches numbered by frequency and the means weighted by heat capacity:

| Branch | Mean THz | Heat capacity (kJ/(m³ K)) | Mean speed (km/s) | Mean width (THz) | Particle conductivity (mW/(m K)) |
| --- | --- | --- | --- | --- | --- |
| 1 | 1.77 | 23.3 | 1.578 | 0.0258 | 543.4 |
| 2 | 1.93 | 23.3 | 1.498 | 0.0289 | 549.9 |
| 3 | 2.08 | 23.2 | 1.468 | 0.0287 | 282.3 |
| 4 | 2.22 | 23.4 | 1.390 | 0.0301 | 304.2 |
| 5 | 2.34 | 23.4 | 1.319 | 0.0330 | 210.7 |
| 6 | 2.49 | 23.3 | 1.328 | 0.0328 | 189.2 |
| 7 | 2.64 | 23.3 | 1.292 | 0.0323 | 139.6 |
| 8 | 2.77 | 23.2 | 1.414 | 0.0314 | 221.2 |
| 9 | 2.92 | 23.2 | 1.224 | 0.0355 | 85.5 |
| 10 | 3.05 | 23.2 | 1.243 | 0.0340 | 84.2 |
| 11 | 3.18 | 23.1 | 1.120 | 0.0364 | 63.0 |
| 12 | 3.30 | 23.1 | 1.143 | 0.0327 | 73.8 |
| 13 | 3.40 | 23.1 | 1.068 | 0.0372 | 48.7 |
| 14 | 3.50 | 23.0 | 1.092 | 0.0350 | 53.9 |
| 15 | 3.63 | 23.0 | 0.936 | 0.0366 | 35.6 |
| 16 | 3.72 | 22.9 | 0.897 | 0.0376 | 33.8 |
| 17 | 3.84 | 22.9 | 1.033 | 0.0365 | 45.8 |
| 18 | 3.94 | 22.9 | 1.001 | 0.0424 | 36.6 |
| 19 | 4.06 | 22.8 | 1.136 | 0.0467 | 42.7 |
| 20 | 4.16 | 22.8 | 1.085 | 0.0500 | 35.8 |
| 21 | 4.28 | 22.7 | 1.045 | 0.0530 | 33.7 |
| 22 | 4.39 | 22.7 | 0.928 | 0.0595 | 24.2 |
| 23 | 4.49 | 22.6 | 0.945 | 0.0610 | 24.6 |
| 24 | 4.60 | 22.6 | 0.820 | 0.0612 | 17.5 |
| 25 | 4.70 | 22.5 | 0.921 | 0.0628 | 21.3 |
| 26 | 4.81 | 22.5 | 0.781 | 0.0665 | 14.3 |
| 27 | 4.92 | 22.4 | 0.767 | 0.0681 | 13.3 |
| 28 | 5.02 | 22.4 | 0.812 | 0.0709 | 13.8 |
| 29 | 5.11 | 22.4 | 0.860 | 0.0694 | 16.7 |
| 30 | 5.23 | 22.3 | 0.785 | 0.0730 | 14.3 |
| 31 | 5.34 | 22.2 | 0.785 | 0.0767 | 13.1 |
| 32 | 5.43 | 22.2 | 0.694 | 0.0758 | 9.7 |
| 33 | 5.52 | 22.2 | 0.680 | 0.0728 | 10.0 |
| 34 | 5.61 | 22.1 | 0.728 | 0.0746 | 11.5 |
| 35 | 5.73 | 22.0 | 0.680 | 0.0753 | 8.9 |
| 36 | 5.85 | 22.0 | 0.702 | 0.0736 | 9.9 |
| 37 | 5.94 | 21.9 | 0.628 | 0.0785 | 7.6 |
| 38 | 6.04 | 21.9 | 0.673 | 0.0764 | 8.5 |
| 39 | 6.12 | 21.8 | 0.626 | 0.0792 | 7.3 |
| 40 | 6.22 | 21.8 | 0.666 | 0.0748 | 8.5 |
| 41 | 6.35 | 21.7 | 0.824 | 0.0761 | 12.8 |
| 42 | 6.47 | 21.6 | 0.639 | 0.0738 | 8.3 |
| 43 | 6.58 | 21.6 | 0.751 | 0.0782 | 10.3 |
| 44 | 6.70 | 21.5 | 0.672 | 0.0841 | 7.4 |
| 45 | 6.87 | 21.4 | 0.712 | 0.0953 | 8.0 |
| 46 | 7.00 | 21.3 | 0.661 | 0.0908 | 7.4 |
| 47 | 7.12 | 21.2 | 0.764 | 0.0998 | 9.1 |
| 48 | 7.22 | 21.2 | 0.691 | 0.1037 | 7.4 |
| 49 | 7.32 | 21.1 | 0.624 | 0.1043 | 5.4 |
| 50 | 7.41 | 21.0 | 0.684 | 0.1126 | 5.7 |
| 51 | 7.50 | 21.0 | 0.590 | 0.1180 | 4.4 |
| 52 | 7.58 | 20.9 | 0.712 | 0.1144 | 6.3 |
| 53 | 7.70 | 20.9 | 0.701 | 0.1240 | 5.2 |
| 54 | 7.80 | 20.8 | 0.684 | 0.1351 | 4.7 |
| 55 | 7.87 | 20.7 | 0.605 | 0.1371 | 3.8 |
| 56 | 7.95 | 20.7 | 0.563 | 0.1420 | 3.2 |
| 57 | 8.04 | 20.6 | 0.620 | 0.1529 | 3.4 |
| 58 | 8.12 | 20.6 | 0.579 | 0.1546 | 2.8 |
| 59 | 8.21 | 20.5 | 0.573 | 0.1445 | 3.5 |
| 60 | 8.32 | 20.4 | 0.643 | 0.1468 | 4.4 |
| 61 | 8.43 | 20.4 | 0.549 | 0.1417 | 3.0 |
| 62 | 8.53 | 20.3 | 0.588 | 0.1471 | 3.6 |
| 63 | 8.65 | 20.2 | 0.576 | 0.1488 | 3.0 |
| 64 | 8.85 | 20.1 | 0.698 | 0.1531 | 4.3 |
| 65 | 9.07 | 19.9 | 0.879 | 0.1572 | 6.2 |
| 66 | 9.24 | 19.8 | 0.699 | 0.1582 | 3.8 |
| 67 | 9.56 | 19.5 | 0.799 | 0.1667 | 4.4 |
| 68 | 9.74 | 19.4 | 0.737 | 0.1653 | 3.9 |
| 69 | 10.02 | 19.2 | 0.626 | 0.2488 | 2.5 |
| 70 | 10.16 | 19.1 | 0.596 | 0.2702 | 1.6 |
| 71 | 10.44 | 18.8 | 0.651 | 0.3287 | 2.2 |
| 72 | 10.59 | 18.7 | 0.565 | 0.2531 | 1.6 |
| 73 | 10.84 | 18.5 | 0.774 | 0.2563 | 2.8 |
| 74 | 11.04 | 18.3 | 0.772 | 0.2646 | 2.9 |
| 75 | 11.16 | 18.2 | 0.669 | 0.2664 | 2.2 |
| 76 | 11.26 | 18.2 | 0.618 | 0.2790 | 1.6 |
| 77 | 11.39 | 18.1 | 0.705 | 0.2489 | 2.3 |
| 78 | 11.52 | 17.9 | 0.594 | 0.2544 | 1.8 |
| 79 | 11.64 | 17.8 | 0.529 | 0.2339 | 1.5 |
| 80 | 11.75 | 17.7 | 0.539 | 0.2376 | 1.5 |
| 81 | 11.87 | 17.6 | 0.419 | 0.2290 | 0.9 |
| 82 | 12.02 | 17.5 | 0.493 | 0.2143 | 1.3 |
| 83 | 12.09 | 17.5 | 0.527 | 0.2236 | 1.4 |
| 84 | 12.19 | 17.4 | 0.498 | 0.2323 | 1.2 |
| 85 | 12.36 | 17.2 | 0.466 | 0.2614 | 0.9 |
| 86 | 12.47 | 17.1 | 0.304 | 0.2779 | 0.4 |
| 87 | 12.66 | 17.0 | 0.421 | 0.2175 | 0.9 |
| 88 | 12.93 | 16.7 | 0.523 | 0.1874 | 1.6 |
| 89 | 13.13 | 16.6 | 0.462 | 0.1962 | 1.2 |
| 90 | 13.23 | 16.5 | 0.459 | 0.2121 | 1.1 |
| 91 | 13.34 | 16.4 | 0.541 | 0.2155 | 1.4 |
| 92 | 13.59 | 16.2 | 0.414 | 0.1665 | 1.2 |
| 93 | 15.25 | 14.7 | 0.534 | 0.3628 | 0.8 |
| 94 | 15.33 | 14.6 | 0.462 | 0.3591 | 0.6 |
| 95 | 15.48 | 14.5 | 0.404 | 0.3389 | 0.5 |
| 96 | 15.57 | 14.4 | 0.413 | 0.3216 | 0.5 |
| 97 | 15.81 | 14.2 | 0.272 | 0.2585 | 0.3 |
| 98 | 15.87 | 14.2 | 0.254 | 0.2612 | 0.2 |
| 99 | 15.95 | 14.1 | 0.262 | 0.2746 | 0.2 |
| 100 | 16.14 | 13.9 | 0.310 | 0.2194 | 0.4 |
| 101 | 16.90 | 13.3 | 0.269 | 0.2153 | 0.3 |
| 102 | 17.00 | 13.2 | 0.370 | 0.2017 | 0.6 |
| 103 | 17.11 | 13.1 | 0.455 | 0.2011 | 0.9 |
| 104 | 17.19 | 13.0 | 0.358 | 0.2060 | 0.5 |
| 105 | 17.34 | 12.9 | 0.428 | 0.1903 | 0.8 |
| 106 | 17.46 | 12.8 | 0.357 | 0.1947 | 0.6 |
| 107 | 17.57 | 12.7 | 0.375 | 0.2009 | 0.7 |
| 108 | 17.69 | 12.6 | 0.326 | 0.2157 | 0.5 |
| 109 | 18.20 | 12.2 | 0.365 | 0.2410 | 0.4 |
| 110 | 18.29 | 12.1 | 0.353 | 0.2365 | 0.4 |
| 111 | 18.53 | 11.9 | 0.296 | 0.2326 | 0.3 |
| 112 | 18.64 | 11.8 | 0.446 | 0.2302 | 0.7 |
| 113 | 18.83 | 11.7 | 0.385 | 0.2523 | 0.5 |
| 114 | 18.95 | 11.6 | 0.335 | 0.2710 | 0.4 |
| 115 | 19.04 | 11.5 | 0.328 | 0.2862 | 0.3 |
| 116 | 19.21 | 11.4 | 0.423 | 0.2464 | 0.6 |
| 117 | 19.48 | 11.1 | 0.325 | 0.3247 | 0.3 |
| 118 | 19.61 | 11.0 | 0.324 | 0.2929 | 0.3 |
| 119 | 19.72 | 10.9 | 0.370 | 0.2967 | 0.4 |
| 120 | 19.85 | 10.8 | 0.496 | 0.3041 | 0.6 |
| 121 | 19.97 | 10.7 | 0.336 | 0.3526 | 0.2 |
| 122 | 20.22 | 10.6 | 0.478 | 0.3879 | 0.4 |
| 123 | 20.25 | 10.5 | 0.418 | 0.4029 | 0.3 |
| 124 | 20.39 | 10.4 | 0.563 | 0.4039 | 0.6 |
| 125 | 28.01 | 5.5 | 0.224 | 0.2387 | 0.1 |
| 126 | 28.19 | 5.4 | 0.479 | 0.2424 | 0.3 |
| 127 | 28.76 | 5.1 | 0.146 | 0.2257 | 0.0 |
| 128 | 28.80 | 5.1 | 0.158 | 0.2306 | 0.0 |
| 129 | 28.88 | 5.1 | 0.189 | 0.1933 | 0.1 |
| 130 | 28.95 | 5.0 | 0.225 | 0.1859 | 0.1 |
| 131 | 29.01 | 5.0 | 0.160 | 0.1727 | 0.1 |
| 132 | 29.13 | 5.0 | 0.190 | 0.1603 | 0.1 |
| 133 | 29.24 | 4.9 | 0.138 | 0.2006 | 0.0 |
| 134 | 29.34 | 4.9 | 0.155 | 0.2248 | 0.0 |
| 135 | 29.58 | 4.7 | 0.324 | 0.2034 | 0.3 |
| 136 | 29.69 | 4.7 | 0.372 | 0.2050 | 0.4 |
| 137 | 30.09 | 4.5 | 0.331 | 0.2848 | 0.1 |
| 138 | 30.26 | 4.4 | 0.511 | 0.2820 | 0.3 |
| 139 | 30.42 | 4.4 | 0.608 | 0.2720 | 0.4 |
| 140 | 30.60 | 4.3 | 0.447 | 0.2580 | 0.2 |
| 141 | 30.97 | 4.2 | 0.487 | 0.2302 | 0.3 |
| 142 | 31.05 | 4.1 | 0.627 | 0.2801 | 0.4 |
| 143 | 31.24 | 4.0 | 0.648 | 0.2509 | 0.4 |
| 144 | 31.44 | 4.0 | 0.720 | 0.2808 | 0.5 |
| 145 | 31.69 | 3.9 | 0.913 | 0.2542 | 0.9 |
| 146 | 31.85 | 3.8 | 0.882 | 0.2073 | 1.2 |
| 147 | 32.25 | 3.7 | 0.779 | 0.1805 | 1.0 |
| 148 | 32.45 | 3.6 | 0.692 | 0.1966 | 0.7 |
| 149 | 32.83 | 3.5 | 0.699 | 0.1448 | 0.9 |
| 150 | 33.08 | 3.4 | 0.633 | 0.1413 | 0.8 |
| 151 | 33.49 | 3.2 | 0.679 | 0.1373 | 0.8 |
| 152 | 33.76 | 3.1 | 1.005 | 0.1413 | 1.6 |
| 153 | 33.98 | 3.1 | 1.032 | 0.1516 | 1.8 |
| 154 | 34.20 | 3.0 | 0.889 | 0.1636 | 1.0 |
| 155 | 34.57 | 2.9 | 1.301 | 0.1565 | 2.0 |
| 156 | 34.87 | 2.8 | 1.780 | 0.1765 | 3.3 |

The heat capacity comes to 2.44 MJ/(m³ K), and the last column to 3.60 W/(m K). The mean mode moves at 0.72 km/s and has a width of 0.15 THz, against a mean spacing between branches of 35.76/156 = 0.23 THz. Weighted by the particle conductivity, the median speed is 2.54 km/s, the median lifetime 10 ps and the median mean free path 28 nm.

#### The conductivity

Conductivities are in W/(m K). x, y and z are the Cartesian axes in which the conventional cell's unit vectors are a = (1.000, 0.000, −0.001), b = (−0.360, 0.933, 0.001), c = (−0.015, −0.061, 0.998).

| T (K) | xx | yy | zz | yz | xz | xy | Mean as particles | Mean between branches | Mean in total | Width ÷ frequency, capped at 100%, mean by heat capacity |
| --- | --- | --- | --- | --- | --- | --- | --- | --- | --- | --- |
| 50 | 50.848 | 33.181 | 43.667 | −6.056 | 9.740 | 11.212 | 42.538 | 0.028 | 42.565 | 0.1% |
| 100 | 17.626 | 11.302 | 13.837 | −1.514 | 3.145 | 3.776 | 14.097 | 0.158 | 14.255 | 0.3% |
| 150 | 10.455 | 6.687 | 8.154 | −0.792 | 1.840 | 2.196 | 8.130 | 0.302 | 8.432 | 0.6% |
| 200 | 7.555 | 4.846 | 5.947 | −0.537 | 1.325 | 1.576 | 5.698 | 0.418 | 6.116 | 0.9% |
| 300 | 5.097 | 3.305 | 4.121 | −0.331 | 0.899 | 1.068 | 3.597 | 0.577 | 4.175 | 1.5% |
| 400 | 4.025 | 2.643 | 3.335 | −0.240 | 0.719 | 0.855 | 2.654 | 0.680 | 3.334 | 2.0% |
| 500 | 3.422 | 2.275 | 2.897 | −0.187 | 0.622 | 0.738 | 2.114 | 0.750 | 2.865 | 2.4% |
| 600 | 3.033 | 2.039 | 2.614 | −0.153 | 0.560 | 0.661 | 1.761 | 0.801 | 2.562 | 2.9% |
| 750 | 2.650 | 1.807 | 2.336 | −0.119 | 0.500 | 0.583 | 1.411 | 0.854 | 2.264 | 3.6% |
| 900 | 2.396 | 1.655 | 2.151 | −0.098 | 0.460 | 0.529 | 1.177 | 0.890 | 2.067 | 4.3% |

At 300 K the principal values are 2.49, 4.15 and 5.88, and the terms between branches give 14% of the mean. From 300 to 600 K the mean goes as T to the power −0.70, where particles with a classical heat capacity would give −1. The value at 50 K hangs on few modes, and is the least sure.

With the heat capacity C, the mean conductivity gives the diffusivity κ/C, which sets how fast a change of temperature spreads, and the effusivity √(κC), which sets how much heat a surface takes up.

| T (K) | κ (W/(m K)) | C (MJ/(m³ K)) | Diffusivity (mm²/s) | Effusivity (W √s/(m² K)) |
| --- | --- | --- | --- | --- |
| 100 | 14.3 | 0.987 | 14.4 | 3750 |
| 300 | 4.17 | 2.44 | 1.71 | 3190 |
| 600 | 2.56 | 3.20 | 0.800 | 2870 |

#### Which phonons carry it

| Frequency (THz) | Particle conductivity at 300 K (mW/(m K)) |
| --- | --- |
| 0.00 to 1.79 | 1511.9 |
| 1.79 to 3.58 | 1330.5 |
| 3.58 to 5.37 | 444.7 |
| 5.37 to 7.15 | 146.6 |
| 7.15 to 8.94 | 73.0 |
| 8.94 to 10.73 | 26.9 |
| 10.73 to 12.52 | 21.4 |
| 12.52 to 14.31 | 7.2 |
| 14.31 to 16.10 | 3.3 |
| 16.10 to 17.89 | 5.0 |
| 17.89 to 19.68 | 4.3 |
| 19.68 to 21.46 | 2.5 |
| 21.46 to 23.25 | 0.0 |
| 23.25 to 25.04 | 0.0 |
| 25.04 to 26.83 | 0.0 |
| 26.83 to 28.62 | 0.5 |
| 28.62 to 30.41 | 1.6 |
| 30.41 to 32.20 | 4.3 |
| 32.20 to 33.99 | 6.3 |
| 33.99 to 35.77 | 7.2 |

| Mean free path up to (nm) | Share of the particle conductivity |
| --- | --- |
| 0.48 | 0.9% |
| 0.96 | 2.8% |
| 1.9 | 7.1% |
| 3.9 | 14.7% |
| 7.7 | 27.2% |
| 15 | 39.1% |
| 31 | 51.6% |
| 62 | 68.3% |
| 124 | 82.4% |
| 247 | 89.4% |
| 495 | 92.6% |

Walls a distance L apart add a rate of about v/L to each mode. This is the mean conductivity with them, taking the terms between branches as unchanged, beside that of an isotopically pure crystal.

| T (K) | Large crystal | L = 10 nm | L = 30 nm | L = 100 nm | L = 1,000 nm | No isotopes |
| --- | --- | --- | --- | --- | --- | --- |
| 100 | 14.3 | 1.91 | 3.59 | 6.14 | 11.3 | 14.7 |
| 300 | 4.17 | 1.85 | 2.47 | 3.13 | 3.94 | 4.20 |
| 600 | 2.56 | 1.66 | 1.96 | 2.23 | 2.50 | 2.57 |

#### Convergence

At 300 K, as means over directions in W/(m K):

| Run | Wave vectors | Range of the constants (Å) | As particles | Between branches | Total |
| --- | --- | --- | --- | --- | --- |
| Main | 126 | 4.72 | 3.597 | 0.577 | 4.175 |
| Coarser mesh | 30 | 4.72 | 2.825 | 0.603 | 3.428 |
| Coarser mesh and shorter range | 30 | 3.87 | 2.324 | 0.624 | 2.947 |

The bar below also uses the test against r²SCAN+rVV10 that was made for the thermal expansion, in which the potential's harmonic forces were 1.00 times DFT's, and its anharmonic ones 1.00 times.

The runs' differences give an error bar on the mean at 300 K. Where the finer mesh gives more, what a mesh misses is taken to go as its spacing. The particle part goes as the harmonic constants to the power 3.5, over the square of the cubic ones, and the coherence roughly as the root of the harmonic ones. Scaling each set to match DFT's forces gives the last two rows.

| Source | Arithmetic | Change (W/(m K)) |
| --- | --- | --- |
| Mesh, carried on to an endless one | (4.175 − 3.428)/(∛(126/30) − 1) | 1.218 |
| Range of the constants | 2.947 − 3.428 | −0.481 |
| The potential against DFT, in the particle part | 3.597 × (1.00²/1.00^3.5 − 1) | 0.000 |
| The potential against DFT, in the coherence | 0.577 × (1/√1.00 − 1) | 0.000 |

The root of the sum of their squares is 1.310 W/(m K).

A finite mesh misses the longest sound waves, and relaxation times treat collisions that keep the crystal momentum as if they resisted the flow. Both tend to make the value too low, and leaving out four-phonon scattering and defects makes it too high.

### The polymorph's values

| T (K) | Mean over directions (W/(m K)) | Share from coherence between branches | Spread among orderings |
| --- | --- | --- | --- |
| 100 | 11.4 | 2% | 2.6 |
| 200 | 5.20 | 9% | 0.84 |
| 300 | 3.64 | 17% | 0.49 |
| 600 | 2.31 | 35% | 0.23 |
| 900 | 1.90 | 47% | 0.16 |

At 300 K the mean is 3.6 ± 1.0 W/(m K). That bar is the mean's alone, and covers the mesh and the range of the third-order constants, and the potential's difference from DFT. It doesn't cover the harmonic supercell's size, four-phonon scattering, the shift of frequencies with temperature or defects, which may matter more.

At 300 K ordering F2-1 conducts 4.02, 2.63 and 2.65 W/(m K) along its conventional axes a, b and c. Half of its particle part comes from mean free paths under 11 nm, and grains of 30 nm would bring the average over the orderings down to 2.37 W/(m K).

The error bar is the weighted mean of the orderings' own, which are 0.790 for ordering F2-1 and 1.310 for ordering F2-2. In ordering F2-1 a coarser mesh changes the value at 300 K by −14%, so it isn't converged to better than that. Along the cell's longest repeat ordering F2-2 conducts 4.12 W/(m K) at 300 K on the main mesh, and 2.59 on the coarser one. The main mesh is fine along that line and coarse across it, which can overstate the sound waves that run that way. So that value and the anisotropy aren't converged. In ordering F2-2 a coarser mesh changes the value at 300 K by −18%, so it isn't converged to better than that. The potential has no spins, so magnetic order, its heat capacity and its coupling to the lattice are left out. No separate long-range electric term is added to the phonons, so the splitting of longitudinal from transverse optical modes is missing at Γ and rough near it. The values are for a perfect crystal, and assume that the phase survives at each temperature.

## Optical properties of CaCu5P4O16 in polymorph F2

Values are weighted means over 2 orderings of this polymorph, ordering F2-1 (P-1) (53%) and ordering F2-2 (P-1) (45%), which together stand for 98% of its weight at 300 K. Each one's share includes the orderings that it stands for, which have no DFT of their own.

### Ordering F2-1 (P-1)

#### Set-up

The cell has 52 atoms, and these vectors in Å, which fix the axes x, y and z and all fractional coordinates: a₁ = (4.7999, 0.0086, -0.0017); a₂ = (-1.9199, 5.0520, 0.0105); a₃ = (-0.7013, -1.7521, 24.0377). The ground state is that of r²SCAN+rVV10 in VASP, at 600 eV on a 4×4×1 mesh, with 442 valence electrons. A Hubbard U − J of 3.3 eV on the d shell of Cu is added, as calculated in VASP for this composition, chosen within the range tried to match HSE06's moment, and the structure is kept as it was relaxed, without a U and with the relaxation's own spins. The spins are in the lowest collinear order that was found for a cell of 52 atoms, with opposed sublattices.

```
       N       E                     dE             d eps       ncg     rms          rms(c)
DAV:   1     0.143608397423E+05    0.14361E+05   -0.21089E+05 14236   0.342E+03
DAV:   2     0.377754448787E+04   -0.10583E+05   -0.98468E+04 13680   0.142E+03
DAV:   3     0.448749124948E+03   -0.33288E+04   -0.30982E+04 18016   0.960E+02
DAV:   4    -0.362331918935E+03   -0.81108E+03   -0.73037E+03 20208   0.630E+02
DAV:   5    -0.594012268626E+03   -0.23168E+03   -0.20749E+03 20400   0.401E+02
DAV:   6    -0.639370525778E+03   -0.45358E+02   -0.43889E+02 21376   0.166E+02    0.508E+01
DAV:   7    -0.483428044190E+03    0.15594E+03   -0.24405E+02 19768   0.179E+02    0.393E+01
DAV:   8    -0.477762129830E+03    0.56659E+01   -0.12782E+02 20776   0.126E+02    0.319E+01
DAV:   9    -0.469773613647E+03    0.79885E+01   -0.30239E+01 21088   0.807E+01    0.191E+01
DAV:  10    -0.471876991084E+03   -0.21034E+01   -0.11015E+01 21064   0.398E+01    0.155E+01
DAV:  11    -0.473215476319E+03   -0.13385E+01   -0.36363E+00 21048   0.376E+01    0.955E+00
DAV:  12    -0.473583867339E+03   -0.36839E+00   -0.29911E+00 21064   0.339E+01    0.448E+00
DAV:  13    -0.473833601298E+03   -0.24973E+00   -0.11583E+00 19344   0.203E+01    0.133E+00
DAV:  14    -0.473856125740E+03   -0.22524E-01   -0.21040E-01 21408   0.557E+00    0.751E-01
DAV:  15    -0.473854090671E+03    0.20351E-02   -0.32945E-02 20056   0.336E+00    0.486E-01
DAV:  16    -0.473851258355E+03    0.28323E-02   -0.16540E-02 20344   0.233E+00    0.235E-01
DAV:  17    -0.473850709756E+03    0.54860E-03   -0.55645E-03 18648   0.132E+00    0.145E-01
DAV:  18    -0.473849706307E+03    0.10034E-02   -0.18104E-03 20744   0.814E-01    0.864E-02
DAV:  19    -0.473849378987E+03    0.32732E-03   -0.18412E-03 20400   0.837E-01    0.600E-02
DAV:  20    -0.473849449751E+03   -0.70764E-04   -0.11929E-03 19408   0.451E-01    0.507E-02
DAV:  21    -0.473849338406E+03    0.11134E-03   -0.11966E-04 13456   0.298E-01    0.343E-02
DAV:  22    -0.473849159284E+03    0.17912E-03   -0.27767E-04 16424   0.744E-01    0.243E-02
DAV:  23    -0.473849164526E+03   -0.52416E-05   -0.55870E-04 18240   0.260E-01    0.218E-02
DAV:  24    -0.473849150035E+03    0.14491E-04   -0.70941E-05 10880   0.111E-01
   1 F= -.47384915E+03 E0= -.47384915E+03  d E =-.224013E-12  mag=    -0.0000
```

Its density was then held while many empty bands were found on other meshes. ε₂ is the sum of the squared dipoles of all the vertical transitions at each energy, broadened by Gaussians of 0.1 eV, since tetrahedra need too much memory in so large a cell. This treats electrons and holes as independent, so it has no excitons, no local fields and no transitions that need a phonon. These are the optical run's main settings.

```
ENCUT = 600
NBANDS = 393
ISMEAR = 0
SIGMA = 0.1
ISPIN = 2
LDAU = True
LDAUL = -1 -1 -1 2
LDAUU = 0.0 0.0 0.0 3.3
METAGGA = R2SCAN
LUSE_VDW = True
BPARAM = 11.95
CPARAM = 0.0093
ICHARG = 11
LOPTICS = True
OMEGAMAX = 120
NEDOS = 12001
CSHIFT = 1e-06
```

#### Convergence

On the 3×3×1 mesh VASP's real part begins with the static tensor:

```
  frequency dependent      REAL DIELECTRIC FUNCTION (independent particle, no local field effects) density-density
     E(ev)        X           Y           Z
    0.000000    3.262607    3.223327    3.133886
```

On the 4×4×1 mesh VASP's real part begins with the static tensor:

```
  frequency dependent      REAL DIELECTRIC FUNCTION (independent particle, no local field effects) density-density
     E(ev)        X           Y           Z
    0.000000    3.255623    3.221734    3.133933
```

| Mesh | Distinct points | Bands | Complete to (eV) | Least direct gap (eV) | ε₁(0) along x | Along y | Along z | Mean |
| --- | --- | --- | --- | --- | --- | --- | --- | --- |
| 3×3×1 | 5 | 400 | 24.9 | 2.844 | 3.262 | 3.223 | 3.134 | 3.206 |
| 4×4×1 | 10 | 400 | 24.79 | 2.708 | 3.255 | 3.222 | 3.134 | 3.204 |

A run is complete up to its top band's lowest level, measured from the valence top. VASP rounds the number of bands up to suit its processors, so two meshes can have unlike numbers. The finer mesh is the one used from here on. As a check, the static limit was also summed directly from the dipoles at the mesh's points, as ε = 1 + (8π e²/V) Σ w r²/ΔE, where r² is the squared dipole as a mean over x, y and z, with e² = 14.400 eV Å, V = 583.36 Å³ and w each point's weight with its spins. That gives 3.204, against 3.204 from VASP. Up to 22 eV, where both runs are complete, this sum is 3.072 on the coarser mesh and 3.070 on the finer. The table shows how this sum and the oscillator strengths build up with the transitions' energy.

| Up to (eV) | ε₁(0) so far | Electrons' worth of strength |
| --- | --- | --- |
| 3 | 1.011 | 0.04 |
| 4 | 1.223 | 1.14 |
| 5 | 1.345 | 2.15 |
| 6 | 1.416 | 3.06 |
| 7 | 1.482 | 4.26 |
| 8 | 1.574 | 6.48 |
| 9 | 1.727 | 11.19 |
| 10 | 1.908 | 18.09 |
| 12 | 2.263 | 36.31 |
| 14 | 2.523 | 54.77 |
| 16 | 2.702 | 71.69 |
| 18 | 2.866 | 91.77 |
| 20 | 2.990 | 110.57 |
| 22 | 3.070 | 125.36 |
| 24 | 3.118 | 136.10 |
| 26 | 3.148 | 144.06 |
| 28 | 3.175 | 152.25 |
| 30 | 3.190 | 157.63 |
| all | 3.204 | 169.11 |

A complete set of bands would give about the cell's 442 electrons, so 273 are missing, all in transitions above 24.79 eV. One electron's strength at the energy ΔE adds (4π e² ħ²/mV)/ΔE² = 2.36 eV²/ΔE² to the static permittivity. So the permittivity here is too low, by at most 273 × 2.36/24.79² = 1.05, and by less as far as those transitions lie higher.

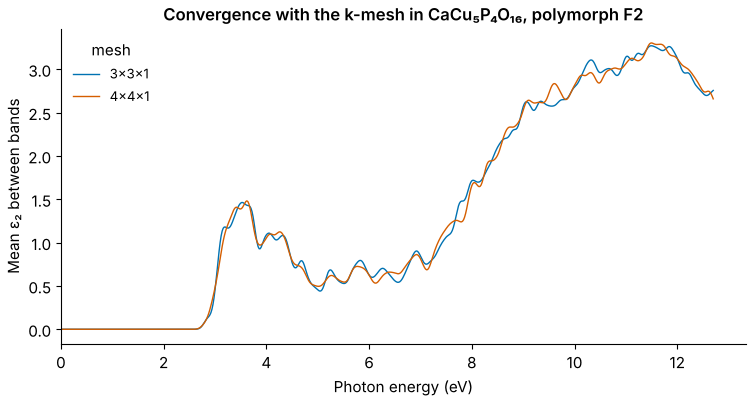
Ordering F2-1 (P-1). The mean ε₂ of transitions between bands on each k-mesh, as calculated, with no shift and no further smoothing.

#### The gap

The band edges were sought on the finer mesh and in a further run at the held density, at Γ and at the points where the band edges lay without a U. These are VASP's levels in eV round the gap, where the edges and the least direct gap lie.

```
 spin component 1
 k-point     1 :       0.5000    0.0000    0.0000
  band No.  band energies     occupation
    220       3.5168      1.00000
    221       3.7249      1.00000
    222       6.4331      0.00000
    223       6.4566      0.00000
 spin component 1
 k-point     4 :       0.0000    0.0000    0.0000
  band No.  band energies     occupation
    220       3.2451      1.00000
    221       3.3327      1.00000
    222       6.3546      0.00000
    223       6.3947      0.00000
```

So r²SCAN+rVV10+U has the valence top at (0.5, 0, 0), spin 1 and the conduction bottom at Γ, spin 1, and its gap is 6.3546 − 3.7249 = 2.630 eV. The least direct gap is 2.708 eV, at (0.5, 0, 0), spin 1.

A semilocal functional tends to make gaps too narrow, so the levels were calculated again in the hybrid HSE06, with no U. A gap needs fewer k-points than a spectrum does. It was run at 500 eV on a 3×2×1 mesh, with the points where the band edges lay without a U added at no weight where the mesh lacks them. r²SCAN+U was run first with the same settings and no rVV10, to give the starting orbitals and a gap to compare with.

```
 spin component 1
 k-point     1 :       0.0000    0.0000    0.0000
  band No.  band energies     occupation
    220       3.2582      1.00000
    221       3.3430      1.00000
    222       6.3630      0.00000
    223       6.3954      0.00000
 k-point     2 :       0.3333    0.0000    0.0000
  band No.  band energies     occupation
    220       3.4166      1.00000
    221       3.5893      1.00000
    222       6.4268      0.00000
    223       6.4403      0.00000
 k-point     3 :       0.0000    0.5000    0.0000
  band No.  band energies     occupation
    220       3.2380      1.00000
    221       3.3102      1.00000
    222       6.3973      0.00000
    223       6.4040      0.00000
 k-point     4 :       0.3333    0.5000    0.0000
  band No.  band energies     occupation
    220       3.3042      1.00000
    221       3.3692      1.00000
    222       6.4338      0.00000
    223       6.4550      0.00000
 k-point     5 :      -0.4000    0.2000    0.0000
  band No.  band energies     occupation
    220       3.4275      1.00000
    221       3.5993      1.00000
    222       6.4267      0.00000
    223       6.4431      0.00000
 k-point     6 :       0.2000    0.0000    0.0000
  band No.  band energies     occupation
    220       3.3136      1.00000
    221       3.3700      1.00000
    222       6.3981      0.00000
    223       6.4238      0.00000
 spin component 2
 k-point     1 :       0.0000    0.0000    0.0000
  band No.  band energies     occupation
    220       3.2580      1.00000
    221       3.3432      1.00000
    222       6.3643      0.00000
    223       6.3944      0.00000
 k-point     2 :       0.3333    0.0000    0.0000
  band No.  band energies     occupation
    220       3.4160      1.00000
    221       3.5882      1.00000
    222       6.4265      0.00000
    223       6.4409      0.00000
 k-point     3 :       0.0000    0.5000    0.0000
  band No.  band energies     occupation
    220       3.2390      1.00000
    221       3.3085      1.00000
    222       6.3968      0.00000
    223       6.4048      0.00000
 k-point     4 :       0.3333    0.5000    0.0000
  band No.  band energies     occupation
    220       3.3042      1.00000
    221       3.3678      1.00000
    222       6.4346      0.00000
    223       6.4540      0.00000
 k-point     5 :      -0.4000    0.2000    0.0000
  band No.  band energies     occupation
    220       3.4269      1.00000
    221       3.5983      1.00000
    222       6.4274      0.00000
    223       6.4423      0.00000
 k-point     6 :       0.2000    0.0000    0.0000
  band No.  band energies     occupation
    220       3.3141      1.00000
    221       3.3684      1.00000
    222       6.3991      0.00000
    223       6.4231      0.00000
```

Its gap is 6.3630 − 3.5993 = 2.764 eV, and its least direct gap among these few points 2.827 eV. The hybrid then took these settings and cycles.

```
ENCUT = 500
NBANDS = 232
ISPIN = 2
GGA = PE
LHFCALC = True
HFSCREEN = 0.20787
PRECFOCK = Fast
```

```
       N       E                     dE             d eps       ncg     rms          rms(c)
DAV:   1    -0.427836741551E+03   -0.42784E+03   -0.52786E+00 10096   0.301E+01    0.209E+00
DAV:   2    -0.427859385329E+03   -0.22644E-01   -0.54350E-01 10816   0.125E+01    0.194E+00
DAV:   3    -0.427856141375E+03    0.32440E-02   -0.16958E-01 10624   0.629E+00    0.164E+00
DAV:   4    -0.427859113986E+03   -0.29726E-02   -0.29143E-02  8768   0.183E+00    0.130E+00
DAV:   5    -0.427859153414E+03   -0.39428E-04   -0.75497E-03  6072   0.111E+00    0.993E-01
DAV:   6    -0.427858872458E+03    0.28096E-03   -0.16471E-03  3248   0.686E-01    0.744E-01
DAV:   7    -0.427858741412E+03    0.13105E-03   -0.13074E-03  3096   0.433E-01
   1 F= -.42785874E+03 E0= -.42785874E+03  d E =-.230612E-22  mag=    -0.0000
```

These are its levels at every point that was run.

```
 spin component 1
 k-point     1 :       0.0000    0.0000    0.0000
  band No.  band energies     occupation
    220       2.4806      1.00000
    221       2.5682      1.00000
    222       6.7656      0.00000
    223       6.7980      0.00000
 k-point     2 :       0.3333    0.0000    0.0000
  band No.  band energies     occupation
    220       2.6690      1.00000
    221       2.8644      1.00000
    222       6.8369      0.00000
    223       6.8569      0.00000
 k-point     3 :       0.0000    0.5000    0.0000
  band No.  band energies     occupation
    220       2.4684      1.00000
    221       2.5579      1.00000
    222       6.7996      0.00000
    223       6.8149      0.00000
 k-point     4 :       0.3333    0.5000    0.0000
  band No.  band energies     occupation
    220       2.5379      1.00000
    221       2.6172      1.00000
    222       6.8484      0.00000
    223       6.8677      0.00000
 k-point     5 :      -0.4000    0.2000    0.0000
  band No.  band energies     occupation
    220       2.6770      1.00000
    221       2.8686      1.00000
    222       6.8425      0.00000
    223       6.8596      0.00000
 k-point     6 :       0.2000    0.0000    0.0000
  band No.  band energies     occupation
    220       2.5345      1.00000
    221       2.6294      1.00000
    222       6.8075      0.00000
    223       6.8290      0.00000
 spin component 2
 k-point     1 :       0.0000    0.0000    0.0000
  band No.  band energies     occupation
    220       2.4803      1.00000
    221       2.5680      1.00000
    222       6.7675      0.00000
    223       6.7965      0.00000
 k-point     2 :       0.3333    0.0000    0.0000
  band No.  band energies     occupation
    220       2.6684      1.00000
    221       2.8634      1.00000
    222       6.8363      0.00000
    223       6.8582      0.00000
 k-point     3 :       0.0000    0.5000    0.0000
  band No.  band energies     occupation
    220       2.4692      1.00000
    221       2.5558      1.00000
    222       6.7988      0.00000
    223       6.8164      0.00000
 k-point     4 :       0.3333    0.5000    0.0000
  band No.  band energies     occupation
    220       2.5380      1.00000
    221       2.6157      1.00000
    222       6.8497      0.00000
    223       6.8667      0.00000
 k-point     5 :      -0.4000    0.2000    0.0000
  band No.  band energies     occupation
    220       2.6764      1.00000
    221       2.8677      1.00000
    222       6.8434      0.00000
    223       6.8591      0.00000
 k-point     6 :       0.2000    0.0000    0.0000
  band No.  band energies     occupation
    220       2.5354      1.00000
    221       2.6274      1.00000
    222       6.8088      0.00000
    223       6.8281      0.00000
```

The valence top lies at (-0.4, 0.2, 0) in spin 1 and the conduction bottom at Γ in spin 1, so the gap is 6.7656 − 2.8686 = 3.897 eV. Among these points the least direct gap is 3.973 eV, at (0.333, 0, 0). At the same settings the hybrid thus changes the gap by +1.133 eV. Those settings, with no rVV10, a lower cutoff and fewer points, take the gap from r²SCAN+rVV10+U's 2.630 to 2.764 eV, which no error bar here covers. Against the gap of the spectrum's own bands, HSE06's lies 3.8970 − 2.6297 = 1.2673 eV higher. Moving all their empty levels up by that puts their least direct gap at 2.708 + 1.267 = 3.98 eV.

These are the gaps within each spin, from the levels of those two runs.

| Spin | r²SCAN+U (eV) | HSE06 (eV) | Change |
| --- | --- | --- | --- |
| 1 | 2.764 | 3.897 | +1.133 |
| 2 | 2.766 | 3.900 | +1.134 |

For an error bar both were run again on a 2×2×1 mesh. First r²SCAN+U, then HSE06:

```
 spin component 1
 k-point     2 :       0.5000    0.0000    0.0000
  band No.  band energies     occupation
    220       3.5341      1.00000
    221       3.7348      1.00000
    222       6.4313      0.00000
    223       6.4614      0.00000
 spin component 1
 k-point     1 :       0.0000    0.0000    0.0000
  band No.  band energies     occupation
    220       3.2588      1.00000
    221       3.3427      1.00000
    222       6.3613      0.00000
    223       6.3934      0.00000
```

```
 spin component 1
 k-point     2 :       0.5000    0.0000    0.0000
  band No.  band energies     occupation
    220       2.7885      1.00000
    221       3.0123      1.00000
    222       6.8425      0.00000
    223       6.8841      0.00000
 spin component 1
 k-point     1 :       0.0000    0.0000    0.0000
  band No.  band energies     occupation
    220       2.4801      1.00000
    221       2.5669      1.00000
    222       6.7661      0.00000
    223       6.7975      0.00000
```

Here the gaps are 6.3613 − 3.7348 = 2.627 eV and 6.7661 − 3.0123 = 3.754 eV, so the hybrid's change is +1.127 eV. HSE06's gaps on the two meshes differ by |3.8970 − 3.7538| = 0.1432 eV.

Spin–orbit coupling was left out, since without a U no p, d or f shell of arsenic or a heavier element makes up 5% of either band edge.

#### Which transitions are allowed

A transition's oscillator strength along an axis is f = ΔE |r|² / (ħ²/2m), with r the dipole between its two states, read from VASP's file WAVEDER. It is added up over degenerate levels, for one spin. ħ²/2m is 3.810 eV Å². Here and below, physical constants are CODATA's. V1 is the highest filled band and C1 the lowest empty one. Here a transition counts as allowed if f reaches 0.05 along some axis, as forbidden if it stays under 0.001, and as weak in between. These are the lowest at the points of the further run, among those from at most the 11 highest filled bands to at most the 7 lowest empty ones, with r²SCAN+rVV10+U's own energies.

At (0.5, 0, 0):

| ΔE (eV) | Spin | From | To | r² along x, y, z (Å²) | f along x | f along y | f along z | Kind |
| --- | --- | --- | --- | --- | --- | --- | --- | --- |
| 2.708 | 1 | V1 (O p 69% and Cu d 29%) | C1 (Cu d 82% and O p 13%) | 0.0000, 0.0000, 0.0001 | 0.0000 | 0.0000 | 0.0001 | forbidden |
| 2.709 | 2 | V1 (O p 69% and Cu d 29%) | C1 (Cu d 82% and O p 14%) | 0.0000, 0.0000, 0.0001 | 0.0000 | 0.0000 | 0.0001 | forbidden |
| 2.732 | 1 | V1 (O p 69% and Cu d 29%) | C2 (Cu d 81% and O p 15%) | 0.0000, 0.0000, 0.0001 | 0.0000 | 0.0000 | 0.0001 | forbidden |
| 2.733 | 2 | V1 (O p 69% and Cu d 29%) | C2 (Cu d 81% and O p 15%) | 0.0000, 0.0000, 0.0001 | 0.0000 | 0.0000 | 0.0001 | forbidden |
| 2.777 | 1 | V1 (O p 69% and Cu d 29%) | C3 (Cu d 78% and O p 18%) | 0.0013, 0.0004, 0.0019 | 0.0010 | 0.0003 | 0.0014 | weak |
| 2.777 | 2 | V1 (O p 69% and Cu d 29%) | C3 (Cu d 78% and O p 18%) | 0.0012, 0.0003, 0.0019 | 0.0009 | 0.0002 | 0.0014 | weak |
| 2.883 | 1 | V1 (O p 69% and Cu d 29%) | C4 (Cu d 79% and O p 18%) | 0.0409, 0.0225, 0.0090 | 0.0310 | 0.0170 | 0.0068 | weak |
| 2.884 | 2 | V1 (O p 69% and Cu d 29%) | C4 (Cu d 79% and O p 18%) | 0.0444, 0.0243, 0.0095 | 0.0336 | 0.0184 | 0.0072 | weak |
| 2.916 | 1 | V2 (O p 69% and Cu d 29%) | C1 (Cu d 82% and O p 13%) | 0.0007, 0.0007, 0.0002 | 0.0006 | 0.0006 | 0.0001 | forbidden |
| 2.918 | 2 | V2 (O p 69% and Cu d 29%) | C1 (Cu d 82% and O p 14%) | 0.0006, 0.0007, 0.0002 | 0.0005 | 0.0005 | 0.0001 | forbidden |
| 2.928 | 1 | V1 (O p 69% and Cu d 29%) | C5 (Cu d 78% and O p 18%) | 0.0762, 0.0467, 0.0059 | 0.0586 | 0.0359 | 0.0046 | allowed |
| 2.930 | 2 | V1 (O p 69% and Cu d 29%) | C5 (Cu d 78% and O p 18%) | 0.0726, 0.0444, 0.0056 | 0.0558 | 0.0341 | 0.0043 | allowed |

At (-0.4, 0.2, 0):

| ΔE (eV) | Spin | From | To | r² along x, y, z (Å²) | f along x | f along y | f along z | Kind |
| --- | --- | --- | --- | --- | --- | --- | --- | --- |
| 2.830 | 1 | V1 (O p 65% and Cu d 33%) | C1 (Cu d 81% and O p 14%) | 0.0117, 0.0007, 0.0003 | 0.0087 | 0.0005 | 0.0002 | weak |
| 2.832 | 2 | V1 (O p 65% and Cu d 33%) | C1 (Cu d 81% and O p 14%) | 0.0128, 0.0007, 0.0003 | 0.0095 | 0.0005 | 0.0002 | weak |
| 2.848 | 1 | V1 (O p 65% and Cu d 33%) | C2 (Cu d 81% and O p 15%) | 0.0641, 0.0034, 0.0009 | 0.0479 | 0.0026 | 0.0007 | weak |
| 2.849 | 2 | V1 (O p 65% and Cu d 33%) | C2 (Cu d 81% and O p 15%) | 0.0615, 0.0034, 0.0010 | 0.0460 | 0.0025 | 0.0008 | weak |
| 2.905 | 1 | V1 (O p 65% and Cu d 33%) | C3 (Cu d 79% and O p 17%) | 0.0365, 0.0071, 0.0049 | 0.0278 | 0.0054 | 0.0038 | weak |
| 2.906 | 2 | V1 (O p 65% and Cu d 33%) | C3 (Cu d 79% and O p 17%) | 0.0381, 0.0070, 0.0047 | 0.0290 | 0.0053 | 0.0036 | weak |
| 2.971 | 1 | V1 (O p 65% and Cu d 33%) | C4 (Cu d 79% and O p 17%) | 0.0076, 0.0110, 0.0366 | 0.0059 | 0.0086 | 0.0285 | weak |
| 2.972 | 2 | V1 (O p 65% and Cu d 33%) | C4 (Cu d 79% and O p 17%) | 0.0072, 0.0111, 0.0374 | 0.0056 | 0.0087 | 0.0291 | weak |
| 3.010 | 1 | V2 (O p 66% and Cu d 31%) | C1 (Cu d 81% and O p 14%) | 0.0693, 0.0119, 0.0084 | 0.0547 | 0.0094 | 0.0066 | allowed |
| 3.011 | 2 | V2 (O p 66% and Cu d 31%) | C1 (Cu d 81% and O p 14%) | 0.0677, 0.0117, 0.0083 | 0.0535 | 0.0092 | 0.0066 | allowed |
| 3.028 | 1 | V2 (O p 66% and Cu d 31%) | C2 (Cu d 81% and O p 15%) | 0.0148, 0.0016, 0.0019 | 0.0118 | 0.0013 | 0.0015 | weak |
| 3.028 | 2 | V2 (O p 66% and Cu d 31%) | C2 (Cu d 81% and O p 15%) | 0.0159, 0.0018, 0.0020 | 0.0127 | 0.0014 | 0.0016 | weak |

At (0.2, 0, 0):

| ΔE (eV) | Spin | From | To | r² along x, y, z (Å²) | f along x | f along y | f along z | Kind |
| --- | --- | --- | --- | --- | --- | --- | --- | --- |
| 3.029 | 1 | V1 (O p 65% and Cu d 33%) | C1 (Cu d 81% and O p 15%) | 0.0003, 0.0000, 0.0027 | 0.0003 | 0.0000 | 0.0022 | weak |
| 3.032 | 2 | V1 (O p 65% and Cu d 33%) | C1 (Cu d 81% and O p 15%) | 0.0004, 0.0000, 0.0031 | 0.0003 | 0.0000 | 0.0024 | weak |
| 3.060 | 1 | V1 (O p 65% and Cu d 33%) | C2 (Cu d 80% and O p 15%) | 0.0089, 0.0059, 0.0310 | 0.0072 | 0.0047 | 0.0249 | weak |
| 3.062 | 2 | V1 (O p 65% and Cu d 33%) | C2 (Cu d 80% and O p 15%) | 0.0088, 0.0057, 0.0317 | 0.0070 | 0.0046 | 0.0254 | weak |
| 3.089 | 1 | V2 (O p 78% and Cu d 20%) | C1 (Cu d 81% and O p 15%) | 0.0302, 0.0074, 0.0256 | 0.0245 | 0.0060 | 0.0207 | weak |
| 3.089 | 2 | V2 (O p 78% and Cu d 20%) | C1 (Cu d 81% and O p 15%) | 0.0302, 0.0074, 0.0251 | 0.0245 | 0.0060 | 0.0204 | weak |
| 3.120 | 1 | V2 (O p 78% and Cu d 20%) | C2 (Cu d 80% and O p 15%) | 0.0363, 0.0215, 0.0064 | 0.0298 | 0.0176 | 0.0053 | weak |
| 3.120 | 2 | V2 (O p 78% and Cu d 20%) | C2 (Cu d 80% and O p 15%) | 0.0356, 0.0214, 0.0058 | 0.0291 | 0.0175 | 0.0047 | weak |
| 3.144 | 1 | V1 (O p 65% and Cu d 33%) | C3 (Cu d 81% and O p 15%) | 0.0165, 0.0009, 0.0503 | 0.0136 | 0.0008 | 0.0415 | weak |
| 3.145 | 2 | V1 (O p 65% and Cu d 33%) | C3 (Cu d 81% and O p 15%) | 0.0163, 0.0009, 0.0505 | 0.0134 | 0.0007 | 0.0417 | weak |
| 3.147 | 1 | V3 (O p 68% and Cu d 29%) | C1 (Cu d 81% and O p 15%) | 0.0346, 0.0082, 0.0187 | 0.0286 | 0.0067 | 0.0154 | weak |
| 3.148 | 2 | V3 (O p 69% and Cu d 29%) | C1 (Cu d 81% and O p 15%) | 0.0346, 0.0082, 0.0188 | 0.0286 | 0.0067 | 0.0155 | weak |

At Γ:

| ΔE (eV) | Spin | From | To | r² along x, y, z (Å²) | f along x | f along y | f along z | Kind |
| --- | --- | --- | --- | --- | --- | --- | --- | --- |
| 3.022 | 1 | V1 (O p 80% and Cu d 18%) | C1 (Cu d 81% and O p 15%) | 0.0001, 0.0001, 0.0001 | 0.0001 | 0.0000 | 0.0001 | forbidden |
| 3.023 | 2 | V1 (O p 80% and Cu d 18%) | C1 (Cu d 81% and O p 15%) | 0.0001, 0.0001, 0.0002 | 0.0001 | 0.0001 | 0.0001 | forbidden |
| 3.061 | 2 | V1 (O p 80% and Cu d 18%) | C2 (Cu d 80% and O p 14%) | 0.1062, 0.0995, 0.1116 | 0.0853 | 0.0799 | 0.0896 | allowed |
| 3.062 | 1 | V1 (O p 80% and Cu d 18%) | C2 (Cu d 80% and O p 14%) | 0.1084, 0.0994, 0.1126 | 0.0871 | 0.0799 | 0.0905 | allowed |
| 3.109 | 1 | V2 (O p 77% and Cu d 21%) | C1 (Cu d 81% and O p 15%) | 0.0386, 0.0194, 0.0495 | 0.0315 | 0.0158 | 0.0404 | weak |
| 3.112 | 2 | V2 (O p 77% and Cu d 20%) | C1 (Cu d 81% and O p 15%) | 0.0402, 0.0197, 0.0509 | 0.0328 | 0.0161 | 0.0416 | weak |
| 3.136 | 2 | V1 (O p 80% and Cu d 18%) | C3 (Cu d 80% and O p 15%) | 0.0008, 0.0002, 0.0011 | 0.0006 | 0.0001 | 0.0009 | forbidden |
| 3.137 | 1 | V1 (O p 80% and Cu d 18%) | C3 (Cu d 80% and O p 15%) | 0.0005, 0.0001, 0.0007 | 0.0004 | 0.0001 | 0.0006 | forbidden |
| 3.139 | 1 | V3 (O p 69% and Cu d 29%) | C1 (Cu d 81% and O p 15%) | 0.0364, 0.0156, 0.0241 | 0.0300 | 0.0129 | 0.0199 | weak |
| 3.143 | 2 | V3 (O p 68% and Cu d 29%) | C1 (Cu d 81% and O p 15%) | 0.0358, 0.0150, 0.0227 | 0.0296 | 0.0124 | 0.0187 | weak |
| 3.150 | 1 | V2 (O p 77% and Cu d 21%) | C2 (Cu d 80% and O p 14%) | 0.0267, 0.0069, 0.0148 | 0.0221 | 0.0057 | 0.0123 | weak |
| 3.150 | 2 | V2 (O p 77% and Cu d 20%) | C2 (Cu d 80% and O p 14%) | 0.0256, 0.0070, 0.0145 | 0.0211 | 0.0058 | 0.0120 | weak |

The lowest transition, at (0.5, 0, 0), goes from O p 69% and Cu d 29% to Cu d 82% and O p 13%. It is forbidden. The lowest allowed one at the points listed lies 0.220 eV higher, at (0.5, 0, 0).

#### The spectrum

These are rows of VASP's imaginary part, every 0.1 eV and then every 0.5, on the 4×4×1 mesh, from just under the gap, before any shift.

```
  frequency dependent IMAGINARY DIELECTRIC FUNCTION (independent particle, no local field effects) density-density
     E(ev)      X         Y         Z
    2.500000    0.000012    0.000001    0.000002
    2.600000    0.001824    0.000103    0.000102
    2.700000    0.042599    0.003446    0.001445
    2.800000    0.188874    0.038890    0.012431
    2.900000    0.402600    0.195364    0.078118
    3.000000    0.690152    0.455840    0.282810
    3.100000    0.974180    0.812819    0.666222
    3.200000    1.409791    1.141578    0.807476
    3.300000    1.607372    1.269496    0.933495
    3.400000    1.865662    1.370452    0.999612
    3.500000    1.958658    1.332648    0.889144
    3.600000    1.762243    1.583390    1.056929
    3.700000    1.412617    1.431896    1.201431
    3.800000    1.095080    1.042511    1.004495
    3.900000    0.967249    1.090406    0.879606
    4.000000    0.891165    1.290596    1.012288
    4.100000    0.894006    1.382363    0.997084
    4.200000    1.009102    1.334315    0.929441
    4.300000    1.242207    1.246766    0.867093
    4.400000    1.226837    0.989626    0.720538
    4.500000    0.969644    0.739976    0.661120
    4.600000    0.913466    0.636956    0.662557
    4.700000    0.881316    0.567468    0.659782
    4.800000    0.703373    0.390954    0.655828
    4.900000    0.543055    0.311217    0.693856
    5.000000    0.479024    0.378481    0.629299
    5.100000    0.509857    0.500759    0.545888
    5.200000    0.698255    0.576355    0.512398
    5.300000    0.749549    0.558529    0.550020
    5.400000    0.626986    0.517081    0.571748
    5.500000    0.539664    0.506414    0.585422
    5.600000    0.532445    0.582643    0.652623
    5.700000    0.661131    0.697387    0.756364
    5.800000    0.741430    0.670112    0.760433
    5.900000    0.674741    0.634368    0.782139
    6.000000    0.579872    0.595511    0.697807
    6.100000    0.505137    0.565358    0.529542
    6.200000    0.627216    0.568062    0.509940
    6.300000    0.725989    0.524776    0.652796
    6.400000    0.652849    0.545905    0.776907
    6.500000    0.633036    0.580150    0.740830
    6.600000    0.655922    0.611936    0.667027
    6.700000    0.738131    0.747209    0.686332
    6.800000    0.844454    0.813951    0.736920
    6.900000    0.818355    0.979215    0.766257
    7.000000    0.733245    1.004874    0.694909
    7.100000    0.616484    0.841092    0.633860
    7.200000    0.657466    0.877352    0.774601
    7.300000    0.800800    1.153517    0.873027
    7.400000    0.908532    1.221834    1.061953
    7.500000    0.972516    1.199518    1.294510
    7.600000    1.004366    1.284388    1.394335
    7.700000    1.056460    1.386840    1.330077
    7.800000    1.159224    1.383300    1.188673
    7.900000    1.367326    1.460315    1.350256
    8.000000    1.654459    1.675094    1.634393
    8.100000    1.697339    1.619269    1.681340
    8.200000    1.636230    1.705082    1.736882
    8.300000    1.744214    2.058821    1.927008
    8.400000    1.707807    2.127823    1.983966
    8.500000    1.711351    2.145110    2.177068
    8.600000    1.902512    2.248421    2.414710
    8.700000    2.017239    2.393565    2.553071
    8.800000    1.971472    2.547622    2.458945
    8.900000    2.036180    2.707847    2.392579
    9.000000    2.246446    2.839253    2.519656
    9.100000    2.432643    2.781331    2.726166
    9.200000    2.424025    2.704774    2.685492
    9.300000    2.401678    2.830524    2.615659
    9.400000    2.382358    2.924735    2.517714
    9.500000    2.538320    3.025594    2.618790
    9.600000    2.780654    3.038608    2.699646
    9.700000    2.658477    2.952977    2.668353
    9.800000    2.463939    2.830170    2.700655
    9.900000    2.481351    2.860402    2.727473
   10.000000    2.738964    3.035159    2.656451
   10.100000    2.958386    3.120372    2.672889
   10.200000    3.038446    3.070725    2.679708
   10.300000    3.038208    3.034084    2.813471
   10.400000    3.151187    2.903648    2.644213
   10.500000    3.244004    2.871380    2.447344
   10.600000    3.282597    2.974656    2.606417
   10.700000    3.238845    2.958622    2.774841
   10.800000    3.256326    2.915694    2.883805
   10.900000    3.379614    2.868715    2.781436
   11.000000    3.500521    2.923668    2.763076
   11.100000    3.532339    2.981658    2.845766
   11.200000    3.532547    2.912112    2.846542
   11.300000    3.426950    3.034463    2.886530
   11.400000    3.387615    3.194319    3.089720
   11.500000    3.424023    3.242359    3.260391
   11.600000    3.421633    3.129805    3.293810
   11.700000    3.604998    3.020812    3.240402
   11.800000    3.525164    2.961847    3.151564
   11.900000    3.411556    2.968810    3.086573
   12.000000    3.441340    2.840042    3.092929
   12.100000    3.292249    2.790358    3.063377
   12.200000    3.092590    2.952208    2.963669
   12.300000    3.025967    2.947778    2.819636
   12.400000    3.014425    2.793457    2.741599
   12.500000    2.863739    2.692351    2.705926
   12.600000    2.782548    2.715914    2.742209
   12.700000    2.647822    2.664308    2.649944
   13.000000    2.491663    2.581546    2.536020
   13.500000    2.691278    2.344806    2.538656
   14.000000    2.466410    2.263266    2.516688
   14.500000    2.232019    2.227540    2.280255
   15.000000    1.922064    1.965334    2.105360
   15.500000    1.947188    1.897354    2.026498
   16.000000    2.150129    1.961291    2.161103
   16.500000    2.052266    2.067936    2.271816
   17.000000    2.054271    2.131655    2.362841
   17.500000    2.009231    2.395412    2.508015
   18.000000    2.058010    2.284784    2.249612
   18.500000    1.868509    2.204077    1.929308
   19.000000    1.807130    1.998243    1.766825
   19.500000    1.689645    1.794245    1.582553
   20.000000    1.612513    1.554614    1.535185
   20.500000    1.403867    1.445608    1.460698
   21.000000    1.346381    1.302468    1.273047
   21.500000    1.200935    1.165476    1.208631
   22.000000    1.107896    1.039102    1.007850
   22.500000    0.988967    0.970243    0.914511
   23.000000    0.927563    0.869760    0.806415
   23.500000    0.813379    0.782804    0.782305
```

Every transition under 30 eV was moved up by the 1.267 eV that brings the gap to HSE06's, with its dipole kept, and ε₁ was found again. That takes the mean static permittivity from 3.20 to 2.93, with principal values from 2.82 to 3.11.

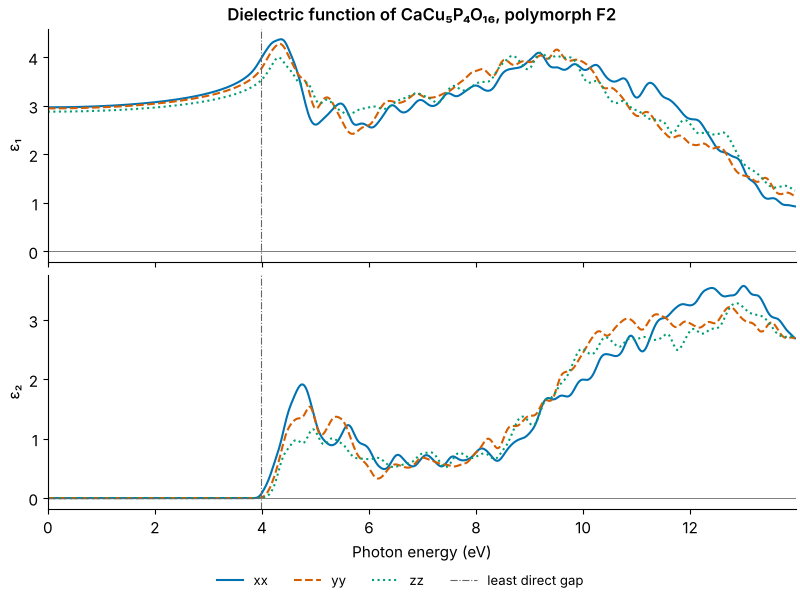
Ordering F2-1 (P-1). The real (top) and imaginary (bottom) diagonal parts of the dielectric tensor from independent transitions in r²SCAN+rVV10+U, moved up by 1.27 eV to HSE06's gap, smoothed by 0.05 eV.

The table gives the tensor that results, in the axes above, each value as a mean over 0.02 eV. The complex index is n + ik = √ε, the absorption coefficient is α = 4πk/λ, and the reflectance face on is |(√ε − 1)/(√ε + 1)|². In the table n, k and α are those of the mean of the tensor's diagonal, and R is the mean over its three principal polarisations.

| Energy (eV) | ε₁ xx | ε₁ yy | ε₁ zz | ε₁ xy | ε₁ xz | ε₁ yz | ε₂ xx | ε₂ yy | ε₂ zz | ε₂ xy | ε₂ xz | ε₂ yz | n | k | α (1/µm) | R (%) |
| --- | --- | --- | --- | --- | --- | --- | --- | --- | --- | --- | --- | --- | --- | --- | --- | --- |
| 0.0 | 2.97 | 2.95 | 2.88 | 0.09 | 0.10 | 0.06 | 0.00 | 0.00 | 0.00 | 0.00 | 0.00 | 0.00 | 1.713 | 0.000 | 0.00 | 6.9 |
| 0.5 | 2.98 | 2.95 | 2.89 | 0.09 | 0.10 | 0.06 | 0.00 | 0.00 | 0.00 | 0.00 | 0.00 | 0.00 | 1.715 | 0.000 | 0.00 | 6.9 |
| 1.0 | 3.00 | 2.97 | 2.90 | 0.09 | 0.10 | 0.06 | 0.00 | 0.00 | 0.00 | 0.00 | 0.00 | 0.00 | 1.719 | 0.000 | 0.00 | 7.0 |
| 1.5 | 3.03 | 3.00 | 2.93 | 0.10 | 0.11 | 0.06 | 0.00 | 0.00 | 0.00 | 0.00 | 0.00 | 0.00 | 1.728 | 0.000 | 0.00 | 7.1 |
| 2.0 | 3.08 | 3.05 | 2.97 | 0.11 | 0.12 | 0.07 | 0.00 | 0.00 | 0.00 | 0.00 | 0.00 | 0.00 | 1.741 | 0.000 | 0.00 | 7.3 |
| 2.5 | 3.15 | 3.11 | 3.02 | 0.13 | 0.13 | 0.07 | 0.00 | 0.00 | 0.00 | 0.00 | 0.00 | 0.00 | 1.759 | 0.000 | 0.00 | 7.6 |
| 3.0 | 3.26 | 3.21 | 3.11 | 0.16 | 0.15 | 0.08 | 0.00 | 0.00 | 0.00 | 0.00 | 0.00 | 0.00 | 1.787 | 0.000 | 0.00 | 8.0 |
| 3.1 | 3.29 | 3.24 | 3.13 | 0.17 | 0.15 | 0.08 | 0.00 | 0.00 | 0.00 | 0.00 | 0.00 | 0.00 | 1.794 | 0.000 | 0.00 | 8.1 |
| 3.2 | 3.32 | 3.27 | 3.15 | 0.18 | 0.16 | 0.08 | 0.00 | 0.00 | 0.00 | 0.00 | 0.00 | 0.00 | 1.802 | 0.000 | 0.00 | 8.2 |
| 3.3 | 3.36 | 3.30 | 3.18 | 0.19 | 0.17 | 0.08 | 0.00 | 0.00 | 0.00 | 0.00 | 0.00 | 0.00 | 1.811 | 0.000 | 0.00 | 8.3 |
| 3.4 | 3.41 | 3.33 | 3.21 | 0.21 | 0.17 | 0.08 | 0.00 | 0.00 | 0.00 | 0.00 | 0.00 | 0.00 | 1.821 | 0.000 | 0.00 | 8.5 |
| 3.5 | 3.46 | 3.38 | 3.24 | 0.22 | 0.18 | 0.08 | 0.00 | 0.00 | 0.00 | 0.00 | 0.00 | 0.00 | 1.833 | 0.000 | 0.00 | 8.6 |
| 3.6 | 3.51 | 3.42 | 3.28 | 0.24 | 0.19 | 0.09 | 0.00 | 0.00 | 0.00 | 0.00 | 0.00 | 0.00 | 1.846 | 0.000 | 0.00 | 8.8 |
| 3.7 | 3.59 | 3.48 | 3.33 | 0.27 | 0.21 | 0.09 | 0.00 | 0.00 | 0.00 | 0.00 | 0.00 | 0.00 | 1.861 | 0.000 | 0.00 | 9.0 |
| 3.8 | 3.68 | 3.55 | 3.38 | 0.31 | 0.22 | 0.09 | 0.00 | 0.00 | 0.00 | 0.00 | 0.00 | 0.00 | 1.881 | 0.000 | 0.00 | 9.3 |
| 3.9 | 3.82 | 3.64 | 3.45 | 0.36 | 0.24 | 0.09 | 0.00 | 0.00 | 0.00 | 0.00 | 0.00 | 0.00 | 1.907 | 0.000 | 0.00 | 9.7 |
| 4.0 | 4.01 | 3.78 | 3.54 | 0.45 | 0.26 | 0.09 | 0.08 | 0.01 | 0.00 | 0.02 | 0.00 | 0.00 | 1.943 | 0.008 | 0.33 | 10.2 |
| 4.1 | 4.18 | 3.98 | 3.68 | 0.58 | 0.30 | 0.08 | 0.25 | 0.08 | 0.03 | 0.11 | -0.03 | -0.03 | 1.987 | 0.029 | 1.22 | 10.9 |
| 4.2 | 4.33 | 4.17 | 3.87 | 0.64 | 0.46 | 0.16 | 0.50 | 0.28 | 0.13 | 0.30 | -0.06 | -0.09 | 2.031 | 0.074 | 3.16 | 11.5 |
| 4.3 | 4.35 | 4.28 | 4.04 | 0.62 | 0.61 | 0.26 | 0.77 | 0.56 | 0.41 | 0.49 | 0.16 | 0.01 | 2.060 | 0.140 | 6.10 | 12.1 |
| 4.4 | 4.40 | 4.26 | 3.91 | 0.51 | 0.53 | 0.20 | 1.12 | 0.94 | 0.74 | 0.74 | 0.38 | 0.11 | 2.060 | 0.226 | 10.08 | 12.5 |
| 4.5 | 4.17 | 4.02 | 3.77 | 0.20 | 0.43 | 0.14 | 1.50 | 1.20 | 0.84 | 0.86 | 0.54 | 0.15 | 2.018 | 0.292 | 13.34 | 12.4 |
| 4.6 | 3.91 | 3.81 | 3.64 | -0.01 | 0.20 | 0.05 | 1.70 | 1.31 | 0.98 | 0.74 | 0.62 | 0.12 | 1.975 | 0.337 | 15.72 | 12.2 |
| 4.7 | 3.57 | 3.60 | 3.43 | -0.09 | 0.02 | 0.05 | 1.91 | 1.35 | 0.96 | 0.70 | 0.55 | 0.03 | 1.915 | 0.367 | 17.49 | 11.7 |
| 4.8 | 3.10 | 3.56 | 3.49 | -0.28 | -0.07 | 0.09 | 1.92 | 1.38 | 0.91 | 0.65 | 0.48 | 0.00 | 1.877 | 0.374 | 18.20 | 11.4 |
| 4.9 | 2.70 | 3.23 | 3.44 | -0.40 | -0.19 | 0.14 | 1.66 | 1.62 | 1.15 | 0.43 | 0.36 | -0.05 | 1.814 | 0.407 | 20.20 | 10.8 |
| 5.0 | 2.59 | 2.87 | 3.11 | -0.34 | -0.16 | 0.30 | 1.29 | 1.26 | 1.16 | 0.20 | 0.18 | -0.04 | 1.727 | 0.358 | 18.13 | 8.9 |
| 5.1 | 2.68 | 3.07 | 3.03 | -0.19 | -0.06 | 0.41 | 1.03 | 1.02 | 0.93 | 0.11 | 0.13 | 0.18 | 1.735 | 0.287 | 14.81 | 8.2 |
| 5.2 | 2.78 | 3.20 | 3.15 | -0.02 | -0.03 | 0.25 | 0.94 | 1.14 | 0.90 | 0.08 | 0.12 | 0.44 | 1.768 | 0.281 | 14.81 | 8.7 |
| 5.3 | 2.91 | 3.12 | 3.07 | 0.16 | 0.05 | -0.04 | 0.88 | 1.33 | 1.04 | 0.25 | 0.09 | 0.43 | 1.769 | 0.306 | 16.41 | 8.9 |
| 5.4 | 3.02 | 2.88 | 2.94 | 0.09 | 0.12 | -0.15 | 0.93 | 1.38 | 0.97 | 0.51 | 0.19 | 0.26 | 1.745 | 0.313 | 17.11 | 8.8 |
| 5.5 | 3.07 | 2.68 | 2.88 | -0.17 | 0.04 | -0.17 | 1.09 | 1.34 | 0.93 | 0.60 | 0.27 | 0.16 | 1.728 | 0.323 | 18.03 | 8.8 |
| 5.6 | 2.88 | 2.47 | 2.81 | -0.39 | -0.04 | -0.14 | 1.27 | 1.16 | 0.81 | 0.47 | 0.23 | 0.02 | 1.680 | 0.322 | 18.26 | 8.2 |
| 5.7 | 2.61 | 2.41 | 2.85 | -0.43 | -0.03 | -0.03 | 1.14 | 0.90 | 0.69 | 0.24 | 0.16 | -0.01 | 1.643 | 0.277 | 16.01 | 7.2 |
| 5.8 | 2.62 | 2.49 | 2.92 | -0.29 | 0.03 | 0.01 | 0.93 | 0.70 | 0.66 | 0.11 | 0.15 | 0.01 | 1.653 | 0.231 | 13.59 | 6.8 |
| 5.9 | 2.65 | 2.58 | 2.95 | -0.21 | 0.04 | 0.04 | 0.91 | 0.62 | 0.67 | 0.19 | 0.22 | 0.07 | 1.665 | 0.220 | 13.14 | 6.9 |
| 6.0 | 2.56 | 2.59 | 2.97 | -0.28 | -0.03 | -0.04 | 0.85 | 0.52 | 0.65 | 0.21 | 0.23 | 0.10 | 1.658 | 0.202 | 12.30 | 6.8 |
| 6.1 | 2.56 | 2.72 | 3.00 | -0.30 | -0.04 | -0.06 | 0.64 | 0.35 | 0.67 | 0.13 | 0.18 | 0.00 | 1.669 | 0.166 | 10.24 | 6.7 |
| 6.2 | 2.70 | 2.93 | 2.95 | -0.27 | -0.01 | 0.02 | 0.52 | 0.32 | 0.68 | 0.10 | 0.17 | -0.04 | 1.698 | 0.149 | 9.38 | 7.0 |
| 6.3 | 2.86 | 3.08 | 2.93 | -0.26 | -0.01 | 0.08 | 0.47 | 0.42 | 0.60 | 0.07 | 0.17 | 0.01 | 1.726 | 0.144 | 9.19 | 7.4 |
| 6.4 | 3.03 | 3.11 | 2.99 | -0.23 | 0.03 | 0.05 | 0.57 | 0.53 | 0.53 | 0.03 | 0.19 | 0.07 | 1.752 | 0.155 | 10.08 | 7.8 |
| 6.5 | 2.99 | 3.07 | 3.09 | -0.17 | 0.00 | 0.00 | 0.74 | 0.58 | 0.52 | 0.03 | 0.27 | 0.07 | 1.755 | 0.175 | 11.52 | 7.9 |
| 6.6 | 2.86 | 3.06 | 3.14 | -0.16 | -0.10 | -0.03 | 0.71 | 0.54 | 0.56 | 0.07 | 0.26 | 0.03 | 1.747 | 0.173 | 11.55 | 7.8 |
| 6.7 | 2.87 | 3.12 | 3.17 | -0.17 | -0.13 | 0.00 | 0.59 | 0.51 | 0.58 | 0.10 | 0.19 | -0.03 | 1.755 | 0.160 | 10.84 | 7.9 |
| 6.8 | 2.97 | 3.21 | 3.23 | -0.22 | -0.12 | 0.06 | 0.52 | 0.52 | 0.60 | 0.09 | 0.15 | -0.02 | 1.777 | 0.153 | 10.58 | 8.1 |
| 6.9 | 3.11 | 3.28 | 3.28 | -0.24 | -0.08 | 0.08 | 0.56 | 0.63 | 0.69 | 0.03 | 0.13 | 0.03 | 1.804 | 0.174 | 12.18 | 8.6 |
| 7.0 | 3.13 | 3.19 | 3.22 | -0.22 | -0.07 | 0.05 | 0.70 | 0.70 | 0.76 | -0.02 | 0.16 | 0.05 | 1.794 | 0.200 | 14.23 | 8.6 |
| 7.1 | 3.03 | 3.16 | 3.18 | -0.15 | -0.09 | 0.02 | 0.74 | 0.65 | 0.77 | -0.03 | 0.16 | 0.03 | 1.779 | 0.202 | 14.54 | 8.4 |
| 7.2 | 2.99 | 3.17 | 3.10 | -0.15 | -0.10 | 0.03 | 0.64 | 0.63 | 0.78 | 0.00 | 0.16 | -0.02 | 1.768 | 0.193 | 14.06 | 8.2 |
| 7.3 | 3.05 | 3.20 | 3.05 | -0.15 | -0.13 | 0.10 | 0.55 | 0.58 | 0.64 | -0.03 | 0.14 | -0.03 | 1.768 | 0.167 | 12.36 | 8.1 |
| 7.4 | 3.21 | 3.26 | 3.18 | -0.13 | -0.14 | 0.13 | 0.53 | 0.57 | 0.51 | -0.03 | 0.11 | 0.04 | 1.800 | 0.148 | 11.11 | 8.4 |
| 7.5 | 3.28 | 3.30 | 3.37 | -0.11 | -0.12 | 0.11 | 0.68 | 0.55 | 0.54 | -0.06 | 0.05 | 0.07 | 1.829 | 0.162 | 12.32 | 8.9 |
| 7.6 | 3.19 | 3.39 | 3.43 | -0.05 | -0.06 | 0.08 | 0.71 | 0.52 | 0.71 | -0.04 | 0.07 | 0.09 | 1.836 | 0.177 | 13.61 | 9.0 |
| 7.7 | 3.22 | 3.48 | 3.34 | -0.04 | -0.08 | 0.06 | 0.64 | 0.56 | 0.78 | 0.01 | 0.10 | 0.09 | 1.838 | 0.179 | 13.97 | 9.1 |
| 7.8 | 3.30 | 3.56 | 3.31 | -0.06 | -0.09 | 0.04 | 0.64 | 0.58 | 0.72 | 0.02 | 0.09 | 0.07 | 1.849 | 0.174 | 13.77 | 9.2 |
| 7.9 | 3.38 | 3.69 | 3.38 | -0.07 | -0.07 | 0.05 | 0.67 | 0.66 | 0.66 | 0.02 | 0.08 | 0.05 | 1.875 | 0.177 | 14.17 | 9.6 |
| 8.0 | 3.44 | 3.71 | 3.47 | -0.06 | -0.06 | 0.04 | 0.77 | 0.77 | 0.69 | -0.01 | 0.12 | 0.04 | 1.892 | 0.197 | 15.98 | 9.9 |
| 8.1 | 3.37 | 3.77 | 3.50 | 0.00 | -0.10 | 0.08 | 0.85 | 0.86 | 0.75 | -0.01 | 0.14 | -0.01 | 1.896 | 0.216 | 17.76 | 10.1 |
| 8.2 | 3.31 | 3.71 | 3.49 | 0.03 | -0.15 | 0.18 | 0.80 | 1.02 | 0.76 | 0.09 | 0.14 | 0.06 | 1.885 | 0.228 | 18.97 | 10.0 |
| 8.3 | 3.33 | 3.58 | 3.54 | -0.05 | -0.19 | 0.10 | 0.69 | 0.96 | 0.66 | 0.14 | 0.05 | 0.16 | 1.877 | 0.206 | 17.29 | 9.8 |
| 8.4 | 3.50 | 3.71 | 3.76 | -0.11 | -0.13 | 0.05 | 0.60 | 0.80 | 0.66 | 0.09 | 0.01 | 0.13 | 1.921 | 0.179 | 15.25 | 10.3 |
| 8.5 | 3.69 | 3.97 | 3.88 | -0.09 | -0.11 | 0.05 | 0.70 | 0.96 | 0.81 | 0.01 | 0.00 | 0.14 | 1.973 | 0.209 | 17.99 | 11.1 |
| 8.6 | 3.75 | 3.92 | 3.99 | 0.02 | -0.06 | -0.01 | 0.84 | 1.21 | 0.92 | 0.04 | 0.01 | 0.17 | 1.987 | 0.249 | 21.70 | 11.6 |
| 8.7 | 3.77 | 3.82 | 4.06 | -0.01 | -0.07 | -0.08 | 0.93 | 1.22 | 1.16 | 0.15 | 0.02 | 0.10 | 1.990 | 0.277 | 24.43 | 11.7 |
| 8.8 | 3.79 | 3.89 | 3.94 | -0.06 | -0.04 | -0.06 | 0.99 | 1.22 | 1.35 | 0.13 | 0.02 | 0.00 | 1.990 | 0.298 | 26.60 | 11.9 |
| 8.9 | 3.84 | 3.94 | 3.79 | -0.07 | -0.04 | 0.02 | 1.01 | 1.33 | 1.39 | 0.14 | 0.05 | -0.02 | 1.988 | 0.312 | 28.18 | 11.9 |
| 9.0 | 3.94 | 3.89 | 3.73 | -0.06 | -0.03 | 0.01 | 1.09 | 1.40 | 1.26 | 0.13 | 0.06 | 0.02 | 1.989 | 0.315 | 28.71 | 11.9 |
| 9.1 | 4.05 | 3.94 | 3.96 | -0.03 | -0.03 | -0.02 | 1.20 | 1.37 | 1.20 | 0.19 | 0.09 | -0.04 | 2.020 | 0.311 | 28.71 | 12.4 |
| 9.2 | 4.12 | 4.08 | 4.13 | -0.10 | -0.05 | 0.07 | 1.48 | 1.54 | 1.45 | 0.27 | 0.15 | -0.14 | 2.060 | 0.362 | 33.72 | 13.3 |
| 9.3 | 3.94 | 3.96 | 4.02 | -0.19 | -0.15 | 0.24 | 1.69 | 1.68 | 1.68 | 0.29 | 0.15 | -0.08 | 2.036 | 0.414 | 39.06 | 13.4 |
| 9.4 | 3.78 | 4.01 | 3.96 | -0.32 | -0.20 | 0.24 | 1.67 | 1.60 | 1.67 | 0.28 | 0.09 | 0.08 | 2.021 | 0.408 | 38.86 | 13.1 |
| 9.5 | 3.81 | 4.21 | 4.06 | -0.42 | -0.21 | 0.20 | 1.67 | 1.83 | 1.80 | 0.14 | 0.01 | 0.12 | 2.053 | 0.430 | 41.44 | 13.6 |
| 9.6 | 3.75 | 4.06 | 3.98 | -0.39 | -0.14 | 0.16 | 1.74 | 2.11 | 1.95 | 0.00 | -0.02 | 0.19 | 2.038 | 0.475 | 46.22 | 13.8 |
| 9.7 | 3.75 | 3.92 | 4.01 | -0.29 | -0.16 | 0.08 | 1.70 | 2.13 | 2.03 | -0.07 | 0.01 | 0.20 | 2.031 | 0.481 | 47.31 | 13.7 |
| 9.8 | 3.87 | 3.94 | 4.00 | -0.23 | -0.17 | -0.01 | 1.76 | 2.15 | 2.25 | -0.02 | -0.03 | 0.15 | 2.046 | 0.502 | 49.86 | 14.1 |
| 9.9 | 3.85 | 3.96 | 3.85 | -0.24 | -0.17 | -0.02 | 1.95 | 2.30 | 2.47 | -0.03 | -0.06 | 0.01 | 2.046 | 0.548 | 54.95 | 14.6 |
| 10.0 | 3.73 | 3.91 | 3.58 | -0.23 | -0.16 | 0.14 | 2.01 | 2.45 | 2.53 | -0.04 | -0.11 | -0.10 | 2.019 | 0.578 | 58.53 | 14.5 |
| 10.1 | 3.76 | 3.83 | 3.46 | -0.21 | -0.08 | 0.35 | 1.98 | 2.61 | 2.43 | -0.04 | -0.16 | 0.05 | 2.006 | 0.583 | 59.70 | 14.5 |
| 10.2 | 3.85 | 3.70 | 3.51 | -0.23 | -0.03 | 0.29 | 2.09 | 2.74 | 2.42 | -0.02 | -0.10 | 0.23 | 2.011 | 0.600 | 62.07 | 14.7 |
| 10.3 | 3.83 | 3.49 | 3.52 | -0.22 | -0.06 | 0.23 | 2.33 | 2.84 | 2.58 | -0.09 | -0.12 | 0.32 | 2.007 | 0.644 | 67.18 | 15.1 |
| 10.4 | 3.63 | 3.34 | 3.31 | -0.10 | 0.02 | 0.10 | 2.43 | 2.74 | 2.74 | -0.06 | -0.11 | 0.37 | 1.969 | 0.670 | 70.60 | 15.0 |
| 10.5 | 3.52 | 3.39 | 3.12 | -0.15 | -0.01 | 0.01 | 2.42 | 2.74 | 2.67 | 0.07 | -0.07 | 0.32 | 1.948 | 0.670 | 71.31 | 14.8 |
| 10.6 | 3.49 | 3.34 | 3.04 | -0.24 | 0.02 | 0.01 | 2.39 | 2.88 | 2.59 | 0.07 | -0.10 | 0.27 | 1.936 | 0.676 | 72.64 | 14.7 |
| 10.7 | 3.55 | 3.22 | 3.10 | -0.30 | 0.03 | 0.03 | 2.41 | 2.96 | 2.53 | 0.05 | -0.05 | 0.31 | 1.937 | 0.679 | 73.68 | 14.8 |
| 10.8 | 3.58 | 3.07 | 3.10 | -0.37 | 0.02 | -0.08 | 2.62 | 3.03 | 2.67 | 0.00 | -0.08 | 0.34 | 1.939 | 0.715 | 78.30 | 15.3 |
| 10.9 | 3.32 | 2.90 | 2.95 | -0.39 | 0.09 | -0.14 | 2.79 | 3.01 | 2.68 | -0.11 | -0.05 | 0.26 | 1.900 | 0.744 | 82.22 | 15.3 |
| 11.0 | 3.13 | 2.78 | 2.91 | -0.35 | 0.08 | -0.13 | 2.59 | 2.92 | 2.68 | -0.16 | 0.01 | 0.19 | 1.864 | 0.731 | 81.53 | 14.7 |
| 11.1 | 3.26 | 2.83 | 2.86 | -0.34 | 0.01 | -0.08 | 2.44 | 2.80 | 2.71 | -0.19 | 0.07 | 0.18 | 1.867 | 0.710 | 79.87 | 14.4 |
| 11.2 | 3.48 | 2.90 | 2.74 | -0.32 | -0.09 | -0.11 | 2.56 | 2.94 | 2.71 | -0.24 | -0.03 | 0.23 | 1.888 | 0.724 | 82.23 | 14.9 |
| 11.3 | 3.48 | 2.78 | 2.73 | -0.32 | -0.01 | -0.16 | 2.82 | 3.08 | 2.65 | -0.28 | -0.11 | 0.18 | 1.887 | 0.755 | 86.46 | 15.3 |
| 11.4 | 3.33 | 2.59 | 2.70 | -0.28 | 0.03 | -0.15 | 3.01 | 3.11 | 2.68 | -0.37 | -0.13 | 0.16 | 1.868 | 0.784 | 90.64 | 15.5 |
| 11.5 | 3.17 | 2.48 | 2.70 | -0.17 | 0.15 | -0.18 | 3.03 | 3.06 | 2.71 | -0.42 | -0.12 | 0.13 | 1.847 | 0.794 | 92.52 | 15.4 |
| 11.6 | 3.15 | 2.35 | 2.51 | -0.06 | 0.16 | -0.18 | 3.07 | 3.00 | 2.80 | -0.37 | 0.00 | 0.07 | 1.824 | 0.811 | 95.31 | 15.5 |
| 11.7 | 3.05 | 2.34 | 2.41 | -0.07 | 0.09 | -0.12 | 3.18 | 2.87 | 2.54 | -0.29 | 0.01 | 0.02 | 1.798 | 0.796 | 94.42 | 15.0 |
| 11.8 | 2.93 | 2.41 | 2.65 | -0.09 | 0.12 | -0.05 | 3.26 | 2.90 | 2.48 | -0.35 | -0.05 | 0.06 | 1.815 | 0.793 | 94.80 | 15.1 |
| 11.9 | 2.78 | 2.32 | 2.72 | -0.04 | 0.24 | -0.08 | 3.27 | 3.00 | 2.66 | -0.39 | 0.01 | 0.11 | 1.812 | 0.821 | 99.03 | 15.5 |
| 12.0 | 2.73 | 2.21 | 2.65 | 0.06 | 0.24 | -0.11 | 3.24 | 2.94 | 2.83 | -0.41 | 0.15 | 0.09 | 1.797 | 0.836 | 101.72 | 15.7 |
| 12.1 | 2.73 | 2.18 | 2.45 | 0.14 | 0.12 | -0.09 | 3.27 | 2.90 | 2.86 | -0.35 | 0.23 | 0.07 | 1.780 | 0.845 | 103.61 | 15.7 |
| 12.2 | 2.67 | 2.22 | 2.43 | 0.19 | 0.08 | -0.08 | 3.44 | 2.86 | 2.76 | -0.31 | 0.21 | 0.07 | 1.777 | 0.849 | 104.97 | 15.7 |
| 12.3 | 2.48 | 2.22 | 2.47 | 0.23 | 0.01 | -0.07 | 3.52 | 2.96 | 2.79 | -0.24 | 0.28 | 0.08 | 1.774 | 0.871 | 108.55 | 16.1 |
| 12.4 | 2.32 | 2.10 | 2.42 | 0.26 | -0.14 | -0.08 | 3.55 | 2.96 | 2.86 | -0.18 | 0.21 | 0.09 | 1.753 | 0.891 | 111.99 | 16.3 |
| 12.5 | 2.12 | 2.16 | 2.40 | 0.27 | -0.15 | -0.09 | 3.50 | 2.94 | 2.85 | -0.10 | 0.05 | 0.11 | 1.737 | 0.892 | 112.98 | 16.2 |
| 12.6 | 2.04 | 2.14 | 2.47 | 0.24 | -0.05 | -0.13 | 3.39 | 3.10 | 2.93 | -0.04 | 0.01 | 0.11 | 1.741 | 0.902 | 115.19 | 16.5 |
| 12.7 | 2.03 | 1.97 | 2.41 | 0.24 | -0.03 | -0.16 | 3.41 | 3.23 | 3.16 | 0.02 | 0.02 | 0.04 | 1.738 | 0.940 | 120.94 | 17.1 |
| 12.8 | 1.94 | 1.75 | 2.19 | 0.19 | 0.04 | -0.08 | 3.41 | 3.21 | 3.27 | 0.11 | 0.01 | 0.03 | 1.702 | 0.969 | 125.65 | 17.4 |
| 12.9 | 1.94 | 1.61 | 1.97 | 0.07 | 0.06 | -0.12 | 3.47 | 3.09 | 3.29 | 0.13 | 0.09 | 0.08 | 1.674 | 0.982 | 128.37 | 17.5 |
| 13.0 | 1.71 | 1.56 | 1.80 | 0.03 | -0.01 | -0.15 | 3.62 | 3.00 | 3.21 | 0.07 | 0.11 | 0.01 | 1.639 | 0.998 | 131.55 | 17.6 |
| 13.1 | 1.47 | 1.55 | 1.71 | 0.05 | 0.00 | -0.10 | 3.47 | 2.96 | 3.13 | 0.07 | 0.06 | -0.05 | 1.602 | 0.994 | 131.97 | 17.4 |
| 13.2 | 1.44 | 1.45 | 1.66 | 0.01 | 0.05 | -0.01 | 3.42 | 2.95 | 3.09 | 0.10 | 0.07 | -0.03 | 1.583 | 0.995 | 133.13 | 17.4 |
| 13.3 | 1.25 | 1.43 | 1.56 | 0.00 | 0.06 | -0.02 | 3.41 | 2.79 | 3.08 | 0.09 | 0.15 | 0.04 | 1.552 | 0.997 | 134.45 | 17.3 |
| 13.4 | 1.08 | 1.55 | 1.44 | -0.04 | -0.01 | -0.03 | 3.23 | 2.84 | 3.03 | 0.13 | 0.18 | 0.05 | 1.530 | 0.991 | 134.58 | 17.1 |
| 13.5 | 1.09 | 1.42 | 1.33 | -0.10 | -0.06 | -0.04 | 3.05 | 2.99 | 2.93 | 0.12 | 0.14 | 0.08 | 1.506 | 0.992 | 135.79 | 17.1 |
| 13.6 | 1.10 | 1.21 | 1.31 | -0.18 | -0.03 | -0.11 | 3.04 | 2.91 | 2.79 | 0.10 | 0.13 | 0.09 | 1.477 | 0.986 | 135.86 | 16.9 |
| 13.7 | 0.98 | 1.17 | 1.34 | -0.22 | -0.05 | -0.10 | 2.98 | 2.74 | 2.73 | 0.01 | 0.17 | 0.03 | 1.451 | 0.970 | 134.73 | 16.6 |
| 13.8 | 0.96 | 1.22 | 1.37 | -0.22 | -0.12 | -0.08 | 2.82 | 2.68 | 2.71 | -0.07 | 0.15 | 0.04 | 1.443 | 0.949 | 132.70 | 16.1 |
| 13.9 | 0.94 | 1.18 | 1.29 | -0.17 | -0.10 | -0.11 | 2.75 | 2.72 | 2.74 | -0.15 | 0.09 | 0.04 | 1.432 | 0.956 | 134.65 | 16.2 |
| 14.0 | 0.95 | 1.10 | 1.25 | -0.09 | -0.06 | -0.11 | 2.60 | 2.62 | 2.61 | -0.16 | 0.12 | -0.02 | 1.403 | 0.931 | 132.15 | 15.5 |
| 14.5 | 1.22 | 0.98 | 1.30 | -0.09 | -0.15 | -0.05 | 2.64 | 2.51 | 2.53 | -0.14 | -0.04 | 0.00 | 1.411 | 0.908 | 133.47 | 15.0 |
| 15.0 | 0.80 | 1.02 | 1.15 | 0.03 | -0.07 | -0.05 | 2.49 | 2.19 | 2.39 | -0.13 | 0.03 | 0.07 | 1.331 | 0.886 | 134.64 | 14.4 |
| 15.5 | 0.65 | 0.96 | 0.91 | -0.02 | -0.11 | -0.09 | 2.15 | 2.20 | 2.38 | -0.06 | -0.01 | 0.09 | 1.272 | 0.882 | 138.61 | 14.4 |
| 16.0 | 0.65 | 0.80 | 0.86 | -0.07 | -0.15 | -0.16 | 2.17 | 2.15 | 2.20 | -0.16 | -0.07 | 0.03 | 1.240 | 0.877 | 142.15 | 14.4 |
| 16.5 | 0.80 | 0.86 | 0.94 | 0.01 | 0.01 | -0.11 | 1.93 | 1.93 | 2.01 | -0.11 | -0.03 | -0.02 | 1.226 | 0.798 | 133.45 | 12.3 |
| 17.0 | 0.93 | 0.95 | 0.96 | 0.08 | -0.05 | 0.00 | 1.99 | 1.92 | 2.13 | -0.19 | -0.01 | -0.05 | 1.260 | 0.799 | 137.68 | 12.3 |
| 17.5 | 0.78 | 1.00 | 0.96 | 0.15 | -0.07 | -0.06 | 2.10 | 1.92 | 2.16 | -0.15 | -0.16 | -0.07 | 1.258 | 0.818 | 145.10 | 12.8 |
| 18.0 | 0.66 | 0.97 | 0.84 | 0.18 | 0.06 | -0.01 | 2.04 | 2.06 | 2.26 | -0.08 | -0.06 | 0.04 | 1.246 | 0.851 | 155.34 | 13.7 |
| 18.5 | 0.52 | 0.95 | 0.71 | 0.10 | 0.05 | -0.12 | 2.24 | 2.20 | 2.44 | -0.08 | -0.05 | 0.09 | 1.252 | 0.916 | 171.75 | 15.4 |
| 19.0 | 0.47 | 0.57 | 0.34 | 0.19 | 0.14 | -0.15 | 1.97 | 2.45 | 2.42 | -0.02 | -0.06 | -0.10 | 1.180 | 0.966 | 186.00 | 17.1 |
| 19.5 | 0.29 | 0.35 | 0.00 | 0.13 | 0.01 | 0.04 | 1.97 | 2.22 | 2.13 | 0.04 | 0.11 | -0.11 | 1.080 | 0.977 | 193.03 | 18.3 |
| 20.0 | 0.16 | 0.06 | -0.03 | 0.15 | -0.01 | 0.08 | 1.82 | 2.12 | 1.79 | 0.07 | 0.01 | -0.01 | 0.994 | 0.961 | 194.84 | 18.9 |
| 20.5 | 0.09 | 0.01 | -0.06 | 0.12 | -0.02 | -0.04 | 1.73 | 1.84 | 1.75 | 0.12 | 0.03 | 0.08 | 0.945 | 0.938 | 194.91 | 19.0 |
| 21.0 | 0.02 | -0.20 | -0.08 | 0.03 | 0.04 | -0.09 | 1.61 | 1.66 | 1.51 | 0.02 | -0.05 | 0.06 | 0.870 | 0.917 | 195.25 | 19.8 |
| 21.5 | -0.02 | -0.15 | -0.04 | 0.06 | 0.00 | -0.08 | 1.52 | 1.48 | 1.45 | 0.05 | 0.01 | -0.03 | 0.841 | 0.882 | 192.27 | 19.4 |
| 22.0 | -0.03 | -0.20 | -0.15 | 0.04 | 0.03 | -0.04 | 1.37 | 1.40 | 1.40 | 0.11 | 0.05 | -0.06 | 0.796 | 0.872 | 194.43 | 20.2 |
| 22.5 | -0.10 | -0.19 | -0.15 | 0.03 | 0.02 | -0.07 | 1.33 | 1.15 | 1.27 | 0.10 | 0.01 | -0.05 | 0.746 | 0.839 | 191.30 | 20.7 |
| 23.0 | -0.09 | -0.14 | -0.21 | 0.00 | 0.02 | -0.03 | 1.19 | 1.11 | 1.14 | 0.07 | 0.00 | -0.02 | 0.709 | 0.806 | 187.90 | 20.6 |
| 23.5 | -0.12 | -0.13 | -0.15 | 0.00 | 0.01 | 0.00 | 1.05 | 0.99 | 0.95 | 0.07 | 0.04 | -0.02 | 0.660 | 0.756 | 180.02 | 20.7 |
| 24.0 | -0.05 | -0.13 | -0.14 | -0.04 | 0.01 | -0.01 | 0.94 | 0.91 | 0.87 | 0.09 | 0.06 | -0.06 | 0.635 | 0.714 | 173.65 | 20.3 |
| 24.5 | -0.09 | -0.08 | -0.07 | -0.03 | -0.03 | 0.01 | 0.86 | 0.79 | 0.80 | 0.03 | 0.06 | -0.03 | 0.609 | 0.669 | 166.19 | 19.8 |
| 25.0 | -0.07 | -0.04 | -0.07 | -0.04 | -0.04 | 0.00 | 0.75 | 0.78 | 0.75 | 0.04 | 0.03 | -0.03 | 0.592 | 0.641 | 162.51 | 19.6 |

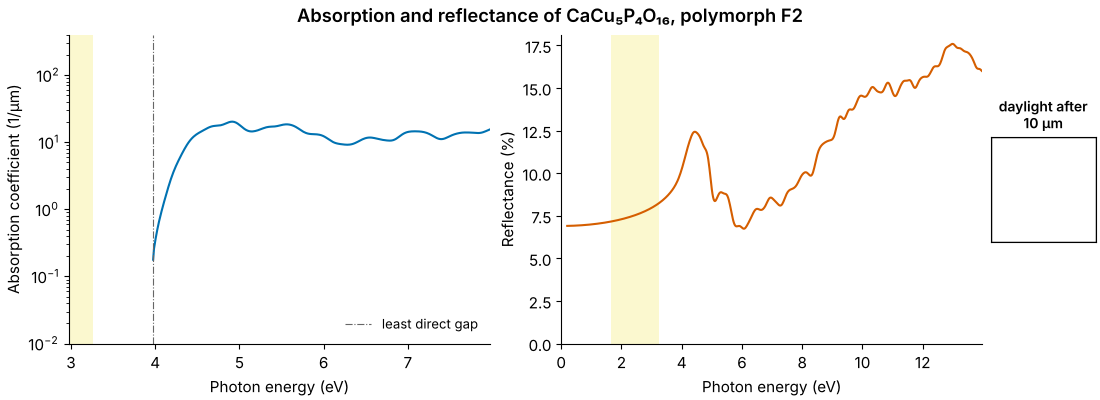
Ordering F2-1 (P-1). The absorption coefficient of the mean permittivity (left), and the reflectance face on as a mean over polarisations, smoothed by 0.05 eV (middle), moved up by 1.27 eV to HSE06's gap. Yellow marks the visible range. The square is the colour of daylight after 10 µm of the crystal, with no loss to reflection.

Daylight that has passed 10 µm of the crystal has the CIELAB coordinates L* 100, a* 0, b* 0, which is colourless. With no shift it has L* 100, a* -20, b* 46, which is yellow-green. Daylight and the eye are the CIE's standards, D65 and the observer of 1931. Excitons, which are left out, absorb below the gap, and so could colour it.

These are the most prominent peaks of the mean ε₂ between bands below 14 eV, after smoothing by 0.1 eV. The shares are those of the transitions within 0.25 eV of each, by the shells on which they start and end.

| Energy (eV) | ε₂ | Largest shares |
| --- | --- | --- |
| 4.80 | 1.41 | O p → Cu d 59%, Cu d → Cu d 19% and O p → O p 12% |
| 7.08 | 0.70 | Cu d → Cu d 41%, O p → Cu d 25% and Cu d → O p 8% |
| 12.86 | 3.28 | O p → O p 19%, Cu d → O p 10% and O p → Ca d 10% |

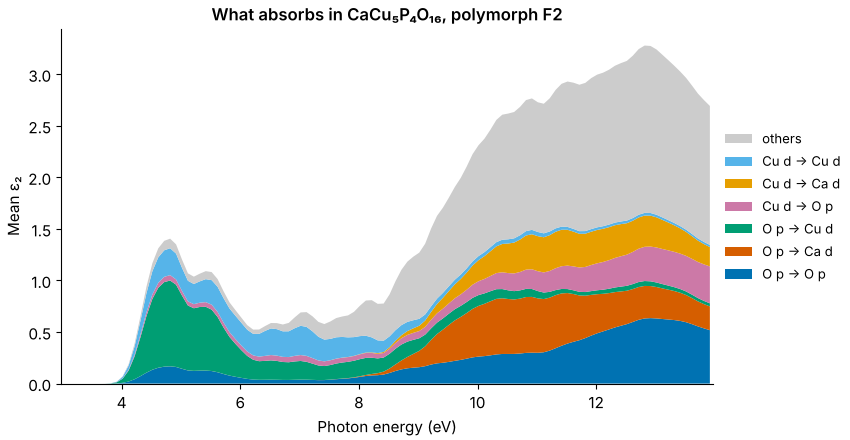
Ordering F2-1 (P-1). The mean ε₂, moved up by 1.27 eV to HSE06's gap, smoothed by 0.1 eV and split by the shells on which its transitions start and end. The shares are those at the coarser mesh's points, by the states' weights in the atoms' spheres.

#### Energy loss and films

A fast electron loses energy in proportion to −Im(1/ε), which peaks at a plasmon, where ε₁ passes through zero. A peak at which ε₁ stays far from zero comes from transitions between bands, and the main plasmon can lie above the range shown. Local fields, which are left out, move such peaks, and transitions above 30 eV count here only by their static part. The curve is highest near the end of its range, and isn't reliable there, since local fields can damp such a rise strongly and the calculated bands are running out.

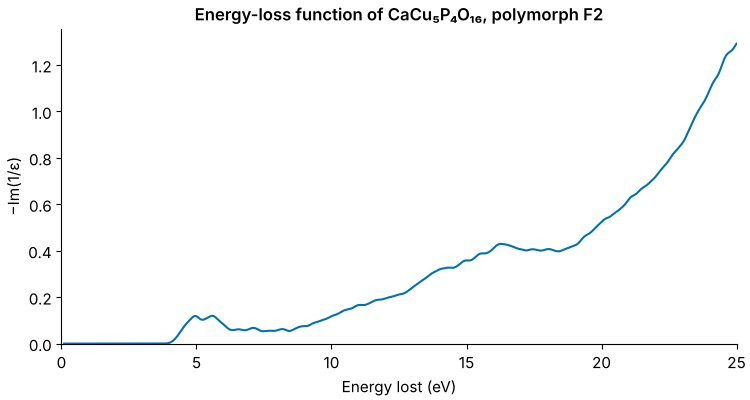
Ordering F2-1 (P-1). The loss function of the mean permittivity, as fast electrons would see it at small angles, moved up by 1.27 eV to HSE06's gap, smoothed by 0.1 eV.

A free-standing film of thickness d passes the share |(1 − r²) e^(iδ) / (1 − r² e^(2iδ))|² of the light, with r = (√ε − 1)/(√ε + 1) and δ = 2π √ε d/λ. The table gives it in %, for the mean permittivity.

| Wavelength (nm) | 50 nm | 200 nm | 1000 nm |
| --- | --- | --- | --- |
| 193 | 55.7 | 10.5 | 0.0 |
| 248 | 35.8 | 2.3 | 0.0 |
| 355 | 70.8 | 98.4 | 77.3 |
| 405 | 73.1 | 85.7 | 92.4 |
| 486 | 77.3 | 74.2 | 84.9 |
| 589 | 82.0 | 90.7 | 98.0 |
| 656 | 84.4 | 98.9 | 82.1 |
| 1064 | 92.8 | 79.3 | 87.0 |
| 1550 | 96.4 | 76.2 | 88.8 |
| 2500 | 98.6 | 84.4 | 78.7 |

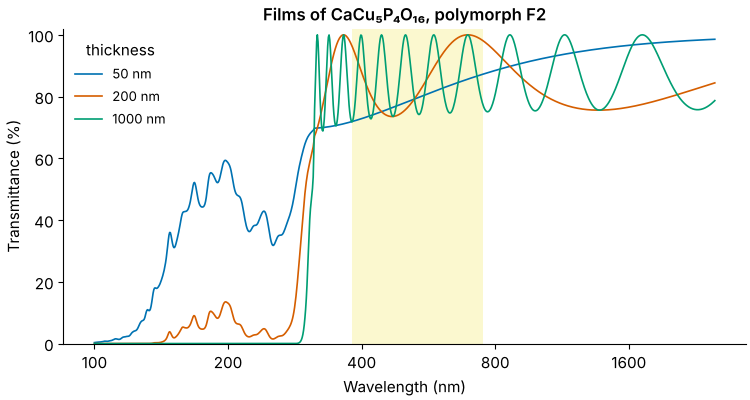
Ordering F2-1 (P-1). The transmittance of free-standing films of fine grains, with their interference fringes, moved up by 1.27 eV to HSE06's gap. Yellow marks the visible range.

#### Refractive index

Under the gap the principal indices are the roots of the tensor's eigenvalues, and the birefringence is the greatest less the least. The lattice's part, which lowers the index in the infrared, is left out.

| Wavelength (nm) | Least | Middle | Greatest | Mean | Birefringence |
| --- | --- | --- | --- | --- | --- |
| 355 | 1.767 | 1.795 | 1.928 | 1.830 | 0.161 |
| 405 | 1.739 | 1.763 | 1.869 | 1.791 | 0.130 |
| 486 | 1.717 | 1.738 | 1.828 | 1.761 | 0.111 |
| 589 | 1.704 | 1.723 | 1.804 | 1.743 | 0.101 |
| 656 | 1.698 | 1.717 | 1.795 | 1.737 | 0.097 |
| 1064 | 1.686 | 1.704 | 1.775 | 1.721 | 0.089 |
| 1550 | 1.682 | 1.700 | 1.769 | 1.717 | 0.087 |
| 2500 | 1.680 | 1.697 | 1.765 | 1.714 | 0.086 |
| 5000 | 1.679 | 1.696 | 1.764 | 1.713 | 0.085 |

The Abbe number is (n₅₈₉ − 1)/(n₄₈₆ − n₆₅₆) = 0.7434/0.02414 = 31. Infrared phonons and excitons, which are missing, would both lower it.

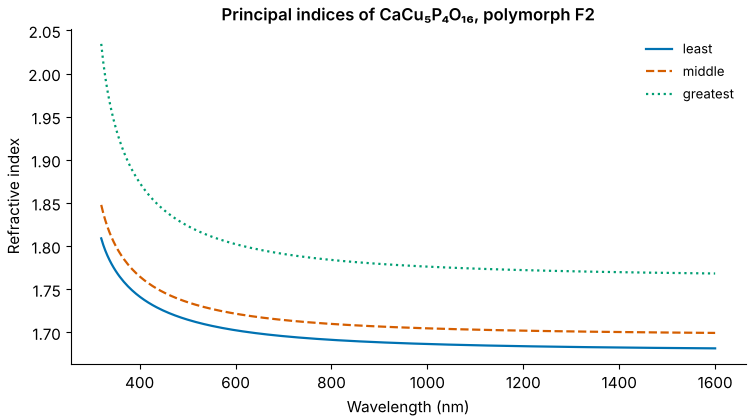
Ordering F2-1 (P-1). The three principal refractive indices where the crystal doesn't absorb by direct transitions, moved up by 1.27 eV to HSE06's gap. The lattice's part is left out.

Up to 2.98 eV the mean permittivity fits Sellmeier's form n² = 2.2481 + 0.6867 λ²/(λ² − 0.04664), with λ in µm, and misses by 2.3e-04 as a root mean square. From it come the group index, n − λ dn/dλ, and the dispersion of the group velocity, λ³/(2πc²) d²n/dλ². The lattice's part, which turns the dispersion negative in the infrared, is left out.

| Wavelength (nm) | Index | Group index | Dispersion (fs²/mm) |
| --- | --- | --- | --- |
| 486 | 1.762 | 1.881 | 403 |
| 589 | 1.744 | 1.815 | 264 |
| 656 | 1.737 | 1.791 | 216 |
| 1064 | 1.722 | 1.740 | 106 |
| 1550 | 1.717 | 1.725 | 68 |
| 2500 | 1.715 | 1.718 | 41 |

#### As a solar absorber

A film of thickness d with a mirror behind it absorbs the share 1 − exp(−2αd) of each energy in the standard spectrum AM1.5G (ASTM G173, 1000 W/m²), which gives its short-circuit current J. Its dark current is taken as the emission of a perfect absorber with its gap of 3.8970 eV, without spin–orbit coupling, at 300 K: J₀ = 2πq (kT)³ (x² + 2x + 2) exp(−x)/(h³c²) = 2.15e-59 mA/cm², with q the electron's charge and x the gap over kT. So a weak edge lowers the current, and isn't allowed to raise the open-circuit voltage, V = kT ln(J/J₀ + 1)/q. The efficiency is the greatest power on the diode's curve, J × V × the fill factor, over the sunlight's. All the sunlight above the gap would give 0.0 mA/cm² and 0.1%, which is Shockley and Queisser's limit. Defects, reflection and transport are left out.

| Thickness (nm) | J (mA/cm²) | Share of the light above the gap (%) | V (V) | Fill factor | Efficiency (%) |
| --- | --- | --- | --- | --- | --- |
| 50 | 0.00 | 1 | 3.288 | 0.954 | 0.0 |
| 100 | 0.00 | 2 | 3.305 | 0.955 | 0.0 |
| 200 | 0.00 | 5 | 3.322 | 0.955 | 0.0 |
| 500 | 0.00 | 10 | 3.341 | 0.955 | 0.0 |
| 1000 | 0.00 | 16 | 3.353 | 0.955 | 0.0 |
| 2000 | 0.01 | 22 | 3.362 | 0.955 | 0.0 |
| 5000 | 0.01 | 27 | 3.367 | 0.955 | 0.0 |

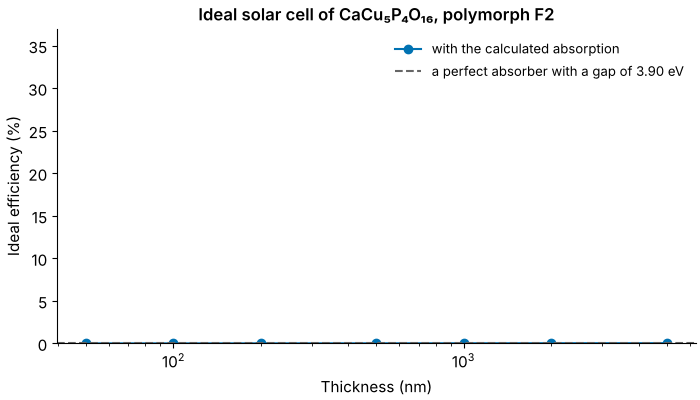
Ordering F2-1 (P-1). An ideal solar cell's efficiency against the film's thickness, with two passes of the light and a perfect absorber's dark current.

#### Error bars

Each value was found again from the coarser mesh's spectrum, and with the gap raised by its own error bar. Its error bar is the root of the sum of the two changes' squares. That covers the sampling of the Brillouin zone alone, and not along a₃, where both meshes have the same count. The last column has each value with r²SCAN+rVV10+U's own gap, and so shows how much it hangs on the functional. Neither covers excitons, local fields or the lattice's motion.

|  | Finer mesh | Coarser mesh | Gap raised by its error bar | ± | With no shift |
| --- | --- | --- | --- | --- | --- |
| Mean electronic permittivity after the shift | 2.935 | 2.936 | 2.909 | 0.025 | 3.204 |
| Least principal permittivity | 2.817 | 2.818 | 2.795 | 0.022 | 3.050 |
| Greatest principal permittivity | 3.110 | 3.112 | 3.080 | 0.030 | 3.439 |
| Mean index at 589 nm | 1.7434 | 1.7441 | 1.7341 | 0.0094 | 1.8581 |
| Birefringence at 589 nm without local fields | 0.1005 | 0.1011 | 0.0972 | 0.0034 | 0.1565 |
| Abbe number | 30.8 | 30.7 | 33.0 | 2.2 | 10.9 |
| Energy at which absorption first reaches 1 per µm (eV) | 4.081 | 4.077 | 4.221 | 0.140 | 2.851 |
| Absorption 0.5 eV above the least direct gap (1/µm) | 12.68 | 13.39 | 13.11 | 0.83 | 8.96 |
| Absorption 1 eV above the least direct gap (1/µm) | 19.08 | 19.77 | 19.67 | 0.91 | 13.97 |
| Ideal solar efficiency of a 500 nm film (%) | 0.01 | 0.01 | 0.00 | 0.01 | 6.40 |
| Ideal solar efficiency of a 2 µm film (%) | 0.02 | 0.02 | 0.00 | 0.02 | 7.77 |
| Solar limit of a perfect absorber with the same gap (%) | 0.10 | 0.10 | 0.01 | 0.09 | 10.11 |
| Reflectance at 589 nm (%) | 7.35 | 7.36 | 7.21 | 0.13 | 9.02 |

The error bar of HSE06's gaps is the 0.1432 eV between its two meshes, and covers the mesh alone.

### Ordering F2-2 (P-1)

#### Set-up

The cell has 52 atoms, and these vectors in Å, which fix the axes x, y and z and all fractional coordinates: a₁ = (4.7855, 0.0085, -0.0071); a₂ = (-1.9272, 5.0335, 0.0102); a₃ = (-0.3690, -1.4622, 24.1700). The ground state is that of r²SCAN+rVV10 in VASP, at 600 eV on a 4×4×1 mesh, with 442 valence electrons. A Hubbard U − J of 3.3 eV on the d shell of Cu is added, as calculated in VASP for this composition, chosen within the range tried to match HSE06's moment, and the structure is kept as it was relaxed, without a U and with the relaxation's own spins. The spins are collinear, with opposed sublattices, as in the relaxation, which need not be the lowest order.

```
       N       E                     dE             d eps       ncg     rms          rms(c)
DAV:   1     0.142354322328E+05    0.14235E+05   -0.21048E+05 14640   0.337E+03
DAV:   2     0.373131530148E+04   -0.10504E+05   -0.97165E+04 13920   0.140E+03
DAV:   3     0.430376372039E+03   -0.33009E+04   -0.30558E+04 18136   0.933E+02
DAV:   4    -0.366479246047E+03   -0.79686E+03   -0.71782E+03 20328   0.616E+02
DAV:   5    -0.599374030663E+03   -0.23289E+03   -0.20961E+03 20696   0.384E+02
DAV:   6    -0.640900027466E+03   -0.41526E+02   -0.40079E+02 21696   0.156E+02    0.514E+01
DAV:   7    -0.486280846593E+03    0.15462E+03   -0.18614E+02 20376   0.183E+02    0.518E+01
DAV:   8    -0.479806719582E+03    0.64741E+01   -0.13294E+02 20856   0.117E+02    0.305E+01
DAV:   9    -0.472844309041E+03    0.69624E+01   -0.33366E+01 21224   0.775E+01    0.222E+01
DAV:  10    -0.471325716501E+03    0.15186E+01   -0.11398E+01 20640   0.755E+01    0.156E+01
DAV:  11    -0.472481249054E+03   -0.11555E+01   -0.46879E+00 20640   0.361E+01    0.119E+01
DAV:  12    -0.473380134611E+03   -0.89889E+00   -0.31831E+00 21096   0.437E+01    0.674E+00
DAV:  13    -0.473629531073E+03   -0.24940E+00   -0.24404E+00 21584   0.369E+01    0.323E+00
DAV:  14    -0.473709562120E+03   -0.80031E-01   -0.58568E-01 17360   0.241E+01    0.142E+00
DAV:  15    -0.473762105334E+03   -0.52543E-01   -0.27404E-01 21488   0.124E+01    0.724E-01
DAV:  16    -0.473758966936E+03    0.31384E-02   -0.65618E-02 19272   0.609E+00    0.388E-01
DAV:  17    -0.473758508755E+03    0.45818E-03   -0.21250E-02 21208   0.237E+00    0.240E-01
DAV:  18    -0.473758579051E+03   -0.70296E-04   -0.58115E-03 18688   0.139E+00    0.145E-01
DAV:  19    -0.473757939216E+03    0.63983E-03   -0.19410E-03 21104   0.986E-01    0.801E-02
DAV:  20    -0.473757823766E+03    0.11545E-03   -0.18026E-03 20424   0.596E-01    0.599E-02
DAV:  21    -0.473757815724E+03    0.80414E-05   -0.40568E-04 16200   0.354E-01    0.445E-02
DAV:  22    -0.473757803491E+03    0.12233E-04   -0.11656E-04 12176   0.259E-01
   1 F= -.47375780E+03 E0= -.47375780E+03  d E =-.781446E-16  mag=     8.0019
```

Its density was then held while many empty bands were found on other meshes. ε₂ is the sum of the squared dipoles of all the vertical transitions at each energy, broadened by Gaussians of 0.1 eV, since tetrahedra need too much memory in so large a cell. This treats electrons and holes as independent, so it has no excitons, no local fields and no transitions that need a phonon. These are the optical run's main settings.

```
ENCUT = 600
NBANDS = 396
ISMEAR = 0
SIGMA = 0.1
ISPIN = 2
LDAU = True
LDAUL = -1 -1 -1 2
LDAUU = 0.0 0.0 0.0 3.3
METAGGA = R2SCAN
LUSE_VDW = True
BPARAM = 11.95
CPARAM = 0.0093
ICHARG = 11
LOPTICS = True
OMEGAMAX = 120
NEDOS = 12001
CSHIFT = 1e-06
```

#### Convergence

On the 3×2×1 mesh VASP's real part begins with the static tensor:

```
  frequency dependent      REAL DIELECTRIC FUNCTION (independent particle, no local field effects) density-density
     E(ev)        X           Y           Z
    0.000000    3.221392    3.215019    3.134599
```

On the 4×3×1 mesh VASP's real part begins with the static tensor:

```
  frequency dependent      REAL DIELECTRIC FUNCTION (independent particle, no local field effects) density-density
     E(ev)        X           Y           Z
    0.000000    3.216804    3.199704    3.134323
```

| Mesh | Distinct points | Bands | Complete to (eV) | Least direct gap (eV) | ε₁(0) along x | Along y | Along z | Mean |
| --- | --- | --- | --- | --- | --- | --- | --- | --- |
| 3×2×1 | 4 | 400 | 24.84 | 2.336 | 3.221 | 3.215 | 3.134 | 3.190 |
| 4×3×1 | 7 | 400 | 24.81 | 2.313 | 3.217 | 3.200 | 3.134 | 3.183 |

A run is complete up to its top band's lowest level, measured from the valence top. VASP rounds the number of bands up to suit its processors, so two meshes can have unlike numbers. The finer mesh is the one used from here on. As a check, the static limit was also summed directly from the dipoles at the mesh's points, as ε = 1 + (8π e²/V) Σ w r²/ΔE, where r² is the squared dipole as a mean over x, y and z, with e² = 14.400 eV Å, V = 582.64 Å³ and w each point's weight with its spins. That gives 3.183, against 3.184 from VASP. Up to 22 eV, where both runs are complete, this sum is 3.056 on the coarser mesh and 3.049 on the finer. The table shows how this sum and the oscillator strengths build up with the transitions' energy.

| Up to (eV) | ε₁(0) so far | Electrons' worth of strength |
| --- | --- | --- |
| 3 | 1.006 | 0.02 |
| 4 | 1.193 | 1.01 |
| 5 | 1.308 | 1.98 |
| 6 | 1.388 | 2.99 |
| 7 | 1.460 | 4.28 |
| 8 | 1.551 | 6.47 |
| 9 | 1.706 | 11.25 |
| 10 | 1.887 | 18.17 |
| 12 | 2.240 | 36.24 |
| 14 | 2.500 | 54.63 |
| 16 | 2.681 | 71.80 |
| 18 | 2.844 | 91.66 |
| 20 | 2.970 | 110.72 |
| 22 | 3.049 | 125.44 |
| 24 | 3.098 | 136.21 |
| 26 | 3.127 | 144.01 |
| 28 | 3.154 | 152.39 |
| 30 | 3.170 | 157.69 |
| all | 3.183 | 169.28 |

A complete set of bands would give about the cell's 442 electrons, so 273 are missing, all in transitions above 24.81 eV. One electron's strength at the energy ΔE adds (4π e² ħ²/mV)/ΔE² = 2.37 eV²/ΔE² to the static permittivity. So the permittivity here is too low, by at most 273 × 2.37/24.81² = 1.05, and by less as far as those transitions lie higher.

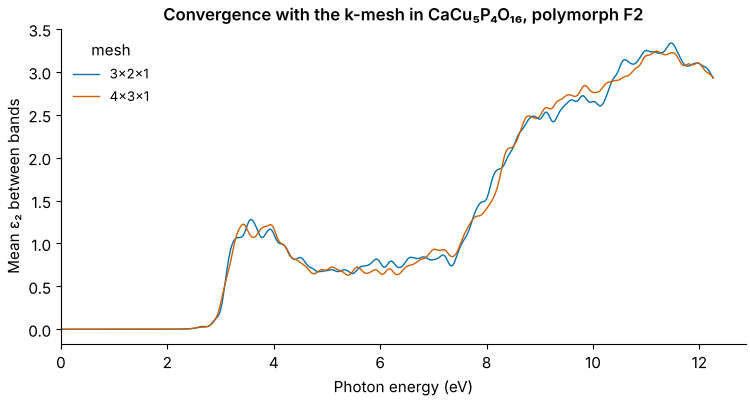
Ordering F2-2 (P-1). The mean ε₂ of transitions between bands on each k-mesh, as calculated, with no shift and no further smoothing.

#### The gap

The band edges were sought on the finer mesh and in a further run at the held density, at Γ and at the points where the band edges lay without a U. These are VASP's levels in eV round the gap, where the edges and the least direct gap lie.

```
 spin component 1
 k-point     2 :      -0.4000    0.2000    0.0000
  band No.  band energies     occupation
    224       3.6199      1.00000
    225       3.8817      1.00000
    226       6.1492      0.00000
    227       9.8831      0.00000
 spin component 2
 k-point     7 :      -0.2500    0.3333    0.0000
  band No.  band energies     occupation
    216       3.2936      1.00000
    217       3.3814      1.00000
    218       5.9373      0.00000
    219       6.2753      0.00000
```

So r²SCAN+rVV10+U has the valence top at (-0.4, 0.2, 0), spin 1 and the conduction bottom at (-0.25, 0.333, 0), spin 2, and its gap is 5.9373 − 3.8817 = 2.056 eV. The least direct gap is 2.268 eV, at (-0.4, 0.2, 0), spin 1.

A semilocal functional tends to make gaps too narrow, so the levels were calculated again in the hybrid HSE06, with no U. A gap needs fewer k-points than a spectrum does. It was run at 500 eV on a 3×2×1 mesh, with the points where the band edges lay without a U added at no weight where the mesh lacks them. r²SCAN+U was run first with the same settings and no rVV10, to give the starting orbitals and a gap to compare with.

```
 spin component 1
 k-point     1 :       0.0000    0.0000    0.0000
  band No.  band energies     occupation
    224       3.6313      1.00000
    225       3.8036      1.00000
    226       6.1132      0.00000
    227       8.3891      0.00000
 k-point     2 :       0.3333    0.0000    0.0000
  band No.  band energies     occupation
    224       3.5777      1.00000
    225       3.8340      1.00000
    226       6.1460      0.00000
    227       9.7631      0.00000
 k-point     3 :       0.0000    0.5000    0.0000
  band No.  band energies     occupation
    224       3.3771      1.00000
    225       3.4249      1.00000
    226       6.1394      0.00000
    227      10.0445      0.00000
 k-point     4 :       0.3333    0.5000    0.0000
  band No.  band energies     occupation
    224       3.5257      1.00000
    225       3.7037      1.00000
    226       6.1417      0.00000
    227      10.2341      0.00000
 k-point     5 :      -0.4000    0.2000    0.0000
  band No.  band energies     occupation
    224       3.6367      1.00000
    225       3.8992      1.00000
    226       6.1403      0.00000
    227       9.9657      0.00000
 k-point     6 :      -0.2000    0.2000    0.0000
  band No.  band energies     occupation
    224       3.6016      1.00000
    225       3.8179      1.00000
    226       6.1252      0.00000
    227       9.0271      0.00000
 spin component 2
 k-point     1 :       0.0000    0.0000    0.0000
  band No.  band energies     occupation
    216       3.2875      1.00000
    217       3.4343      1.00000
    218       5.9512      0.00000
    219       6.3201      0.00000
 k-point     2 :       0.3333    0.0000    0.0000
  band No.  band energies     occupation
    216       3.4478      1.00000
    217       3.4938      1.00000
    218       6.0620      0.00000
    219       6.1948      0.00000
 k-point     3 :       0.0000    0.5000    0.0000
  band No.  band energies     occupation
    216       3.2880      1.00000
    217       3.3234      1.00000
    218       6.1244      0.00000
    219       6.1384      0.00000
 k-point     4 :       0.3333    0.5000    0.0000
  band No.  band energies     occupation
    216       3.3844      1.00000
    217       3.4671      1.00000
    218       5.9394      0.00000
    219       6.2360      0.00000
 k-point     5 :      -0.4000    0.2000    0.0000
  band No.  band energies     occupation
    216       3.4578      1.00000
    217       3.5128      1.00000
    218       5.9894      0.00000
    219       6.2217      0.00000
 k-point     6 :      -0.2000    0.2000    0.0000
  band No.  band energies     occupation
    216       3.2962      1.00000
    217       3.3989      1.00000
    218       5.9348      0.00000
    219       6.2925      0.00000
```

Its gap is 5.9348 − 3.8992 = 2.036 eV, and its least direct gap among these few points 2.241 eV. The hybrid then took these settings and cycles.

```
ENCUT = 500
NBANDS = 232
ISPIN = 2
GGA = PE
LHFCALC = True
HFSCREEN = 0.20787
PRECFOCK = Fast
```

```
       N       E                     dE             d eps       ncg     rms          rms(c)
DAV:   1    -0.427759462580E+03   -0.42776E+03   -0.52642E+00 10256   0.298E+01    0.207E+00
DAV:   2    -0.427781974783E+03   -0.22512E-01   -0.53672E-01 10688   0.121E+01    0.193E+00
DAV:   3    -0.427779657300E+03    0.23175E-02   -0.16852E-01 10600   0.606E+00    0.166E+00
DAV:   4    -0.427782847638E+03   -0.31903E-02   -0.30298E-02  8848   0.182E+00    0.131E+00
DAV:   5    -0.427783013640E+03   -0.16600E-03   -0.81350E-03  6288   0.114E+00    0.100E+00
DAV:   6    -0.427782772944E+03    0.24070E-03   -0.15816E-03  3224   0.670E-01    0.755E-01
DAV:   7    -0.427782642660E+03    0.13028E-03   -0.11887E-03  3072   0.432E-01
   1 F= -.42778264E+03 E0= -.42778264E+03  d E =-.463118E-16  mag=     8.0000
```

These are its levels at every point that was run.

```
 spin component 1
 k-point     1 :       0.0000    0.0000    0.0000
  band No.  band energies     occupation
    224       2.8876      1.00000
    225       3.0682      1.00000
    226       6.5430      0.00000
    227       8.8002      0.00000
 k-point     2 :       0.3333    0.0000    0.0000
  band No.  band energies     occupation
    224       2.8341      1.00000
    225       3.1051      1.00000
    226       6.5803      0.00000
    227      10.2022      0.00000
 k-point     3 :       0.0000    0.5000    0.0000
  band No.  band energies     occupation
    224       2.6200      1.00000
    225       2.6410      1.00000
    226       6.5731      0.00000
    227      10.4857      0.00000
 k-point     4 :       0.3333    0.5000    0.0000
  band No.  band energies     occupation
    224       2.7741      1.00000
    225       2.9586      1.00000
    226       6.5754      0.00000
    227      10.6908      0.00000
 k-point     5 :      -0.4000    0.2000    0.0000
  band No.  band energies     occupation
    224       2.8960      1.00000
    225       3.1733      1.00000
    226       6.5743      0.00000
    227      10.4100      0.00000
 k-point     6 :      -0.2000    0.2000    0.0000
  band No.  band energies     occupation
    224       2.8525      1.00000
    225       3.0919      1.00000
    226       6.5563      0.00000
    227       9.4475      0.00000
 spin component 2
 k-point     1 :       0.0000    0.0000    0.0000
  band No.  band energies     occupation
    216       2.4690      1.00000
    217       2.6163      1.00000
    218       6.3771      0.00000
    219       6.7197      0.00000
 k-point     2 :       0.3333    0.0000    0.0000
  band No.  band energies     occupation
    216       2.6551      1.00000
    217       2.7079      1.00000
    218       6.5018      0.00000
    219       6.6416      0.00000
 k-point     3 :       0.0000    0.5000    0.0000
  band No.  band energies     occupation
    216       2.4668      1.00000
    217       2.5055      1.00000
    218       6.5571      0.00000
    219       6.6036      0.00000
 k-point     4 :       0.3333    0.5000    0.0000
  band No.  band energies     occupation
    216       2.5799      1.00000
    217       2.6664      1.00000
    218       6.3656      0.00000
    219       6.6839      0.00000
 k-point     5 :      -0.4000    0.2000    0.0000
  band No.  band energies     occupation
    216       2.6628      1.00000
    217       2.7363      1.00000
    218       6.4206      0.00000
    219       6.6669      0.00000
 k-point     6 :      -0.2000    0.2000    0.0000
  band No.  band energies     occupation
    216       2.4858      1.00000
    217       2.5910      1.00000
    218       6.3606      0.00000
    219       6.7236      0.00000
```

The valence top lies at (-0.4, 0.2, 0) in spin 1 and the conduction bottom at (-0.2, 0.2, 0) in spin 2, so the gap is 6.3606 − 3.1733 = 3.187 eV. Among these points the least direct gap is 3.401 eV, at (-0.4, 0.2, 0). At the same settings the hybrid thus changes the gap by +1.152 eV. Those settings, with no rVV10, a lower cutoff and fewer points, take the gap from r²SCAN+rVV10+U's 2.056 to 2.036 eV, which no error bar here covers. Against the gap of the spectrum's own bands, HSE06's lies 3.1873 − 2.0556 = 1.1317 eV higher. Moving all their empty levels up by that puts their least direct gap at 2.268 + 1.132 = 3.40 eV.

These are the gaps within each spin, from the levels of those two runs.

| Spin | r²SCAN+U (eV) | HSE06 (eV) | Change |
| --- | --- | --- | --- |
| 1 | 2.214 | 3.370 | +1.156 |
| 2 | 2.422 | 3.624 | +1.202 |

For an error bar both were run again on a 2×2×1 mesh. First r²SCAN+U, then HSE06:

```
 spin component 1
 k-point     5 :      -0.4000    0.2000    0.0000
  band No.  band energies     occupation
    224       3.6365      1.00000
    225       3.8992      1.00000
    226       6.1445      0.00000
    227       9.9685      0.00000
 spin component 2
 k-point     6 :      -0.2000    0.2000    0.0000
  band No.  band energies     occupation
    216       3.2949      1.00000
    217       3.3976      1.00000
    218       5.9377      0.00000
    219       6.2943      0.00000
```

```
 spin component 1
 k-point     5 :      -0.4000    0.2000    0.0000
  band No.  band energies     occupation
    224       2.8939      1.00000
    225       3.1711      1.00000
    226       6.5757      0.00000
    227      10.4119      0.00000
 spin component 2
 k-point     6 :      -0.2000    0.2000    0.0000
  band No.  band energies     occupation
    216       2.4872      1.00000
    217       2.5925      1.00000
    218       6.3626      0.00000
    219       6.7221      0.00000
```

Here the gaps are 5.9377 − 3.8992 = 2.039 eV and 6.3626 − 3.1711 = 3.191 eV, so the hybrid's change is +1.153 eV. HSE06's gaps on the two meshes differ by |3.1873 − 3.1915| = 0.0042 eV.

Spin–orbit coupling was left out, since without a U no p, d or f shell of arsenic or a heavier element makes up 5% of either band edge.

#### Which transitions are allowed

A transition's oscillator strength along an axis is f = ΔE |r|² / (ħ²/2m), with r the dipole between its two states, read from VASP's file WAVEDER. It is added up over degenerate levels, for one spin. ħ²/2m is 3.810 eV Å². Here and below, physical constants are CODATA's. V1 is the highest filled band and C1 the lowest empty one. Here a transition counts as allowed if f reaches 0.05 along some axis, as forbidden if it stays under 0.001, and as weak in between. These are the lowest at the points of the further run, among those from at most the 11 highest filled bands to at most the 7 lowest empty ones, with r²SCAN+rVV10+U's own energies.

At (0.25, 0, 0):

| ΔE (eV) | Spin | From | To | r² along x, y, z (Å²) | f along x | f along y | f along z | Kind |
| --- | --- | --- | --- | --- | --- | --- | --- | --- |
| 2.313 | 1 | V1 (O p 74% and Cu d 24%) | C1 (Cu d 80% and O p 15%) | 0.0001, 0.0004, 0.0060 | 0.0001 | 0.0003 | 0.0036 | weak |
| 2.566 | 1 | V2 (O p 76% and Cu d 22%) | C1 (Cu d 80% and O p 15%) | 0.0006, 0.0001, 0.0077 | 0.0004 | 0.0001 | 0.0052 | weak |
| 2.631 | 2 | V1 (O p 68% and Cu d 30%) | C1 (Cu d 82% and O p 13%) | 0.0004, 0.0002, 0.0017 | 0.0003 | 0.0001 | 0.0012 | weak |
| 2.683 | 2 | V2 (O p 66% and Cu d 31%) | C1 (Cu d 82% and O p 13%) | 0.0003, 0.0003, 0.0003 | 0.0002 | 0.0002 | 0.0002 | forbidden |
| 2.687 | 1 | V3 (O p 73% and Cu d 24%) | C1 (Cu d 80% and O p 15%) | 0.0003, 0.0015, 0.0162 | 0.0002 | 0.0011 | 0.0115 | weak |
| 2.796 | 2 | V3 (O p 69% and Cu d 28%) | C1 (Cu d 82% and O p 13%) | 0.0000, 0.0002, 0.0001 | 0.0000 | 0.0001 | 0.0001 | forbidden |
| 2.814 | 1 | V4 (O p 77% and Cu d 20%) | C1 (Cu d 80% and O p 15%) | 0.0006, 0.0000, 0.0043 | 0.0005 | 0.0000 | 0.0032 | weak |
| 2.837 | 2 | V4 (O p 72% and Cu d 25%) | C1 (Cu d 82% and O p 13%) | 0.0004, 0.0008, 0.0007 | 0.0003 | 0.0006 | 0.0005 | forbidden |
| 2.852 | 2 | V1 (O p 68% and Cu d 30%) | C2 (Cu d 78% and O p 18%) | 0.0024, 0.0015, 0.0037 | 0.0018 | 0.0011 | 0.0027 | weak |
| 2.878 | 2 | V5 (O p 77% and Cu d 20%) | C1 (Cu d 82% and O p 13%) | 0.0003, 0.0003, 0.0015 | 0.0002 | 0.0003 | 0.0011 | weak |
| 2.904 | 2 | V2 (O p 66% and Cu d 31%) | C2 (Cu d 78% and O p 18%) | 0.0002, 0.0004, 0.0003 | 0.0001 | 0.0003 | 0.0002 | forbidden |
| 2.909 | 2 | V6 (O p 70% and Cu d 27%) | C1 (Cu d 82% and O p 13%) | 0.0002, 0.0000, 0.0020 | 0.0002 | 0.0000 | 0.0015 | weak |

At (-0.4, 0.2, 0):

| ΔE (eV) | Spin | From | To | r² along x, y, z (Å²) | f along x | f along y | f along z | Kind |
| --- | --- | --- | --- | --- | --- | --- | --- | --- |
| 2.268 | 1 | V1 (O p 73% and Cu d 25%) | C1 (Cu d 80% and O p 15%) | 0.0001, 0.0000, 0.0016 | 0.0001 | 0.0000 | 0.0009 | forbidden |
| 2.504 | 2 | V1 (O p 66% and Cu d 31%) | C1 (Cu d 82% and O p 14%) | 0.0000, 0.0001, 0.0005 | 0.0000 | 0.0001 | 0.0003 | forbidden |
| 2.529 | 1 | V2 (O p 74% and Cu d 24%) | C1 (Cu d 80% and O p 15%) | 0.0007, 0.0003, 0.0176 | 0.0004 | 0.0002 | 0.0117 | weak |
| 2.558 | 2 | V2 (O p 68% and Cu d 29%) | C1 (Cu d 82% and O p 14%) | 0.0001, 0.0003, 0.0001 | 0.0001 | 0.0002 | 0.0001 | forbidden |
| 2.581 | 1 | V3 (O p 73% and Cu d 25%) | C1 (Cu d 80% and O p 15%) | 0.0011, 0.0001, 0.0078 | 0.0008 | 0.0001 | 0.0053 | weak |
| 2.682 | 2 | V3 (O p 68% and Cu d 29%) | C1 (Cu d 82% and O p 14%) | 0.0005, 0.0004, 0.0003 | 0.0003 | 0.0003 | 0.0002 | forbidden |
| 2.726 | 2 | V4 (O p 66% and Cu d 30%) | C1 (Cu d 82% and O p 14%) | 0.0005, 0.0002, 0.0000 | 0.0003 | 0.0001 | 0.0000 | forbidden |
| 2.735 | 2 | V1 (O p 66% and Cu d 31%) | C2 (Cu d 78% and O p 18%) | 0.0000, 0.0004, 0.0005 | 0.0000 | 0.0003 | 0.0003 | forbidden |
| 2.781 | 2 | V5 (O p 72% and Cu d 26%) | C1 (Cu d 82% and O p 14%) | 0.0002, 0.0000, 0.0000 | 0.0001 | 0.0000 | 0.0000 | forbidden |
| 2.789 | 2 | V2 (O p 68% and Cu d 29%) | C2 (Cu d 78% and O p 18%) | 0.0003, 0.0007, 0.0002 | 0.0003 | 0.0005 | 0.0001 | forbidden |
| 2.803 | 1 | V4 (O p 82% and Cu d 16%) | C1 (Cu d 80% and O p 15%) | 0.0001, 0.0004, 0.0005 | 0.0001 | 0.0003 | 0.0004 | forbidden |
| 2.835 | 1 | V5 (O p 80% and Cu d 18%) | C1 (Cu d 80% and O p 15%) | 0.0005, 0.0001, 0.0004 | 0.0004 | 0.0001 | 0.0003 | forbidden |

At (-0.2, 0.2, 0):

| ΔE (eV) | Spin | From | To | r² along x, y, z (Å²) | f along x | f along y | f along z | Kind |
| --- | --- | --- | --- | --- | --- | --- | --- | --- |
| 2.334 | 1 | V1 (O p 73% and Cu d 26%) | C1 (Cu d 80% and O p 15%) | 0.0001, 0.0002, 0.0048 | 0.0001 | 0.0001 | 0.0029 | weak |
| 2.550 | 1 | V2 (O p 77% and Cu d 21%) | C1 (Cu d 80% and O p 15%) | 0.0003, 0.0001, 0.0033 | 0.0002 | 0.0001 | 0.0022 | weak |
| 2.565 | 2 | V1 (O p 80% and Cu d 18%) | C1 (Cu d 83% and O p 11%) | 0.0006, 0.0002, 0.0027 | 0.0004 | 0.0002 | 0.0018 | weak |
| 2.667 | 2 | V2 (O p 81% and Cu d 17%) | C1 (Cu d 83% and O p 11%) | 0.0005, 0.0000, 0.0018 | 0.0003 | 0.0000 | 0.0013 | weak |
| 2.717 | 2 | V3 (O p 55% and Cu d 42%) | C1 (Cu d 83% and O p 11%) | 0.0001, 0.0000, 0.0006 | 0.0001 | 0.0000 | 0.0004 | forbidden |
| 2.744 | 1 | V3 (O p 72% and Cu d 25%) | C1 (Cu d 80% and O p 15%) | 0.0002, 0.0012, 0.0154 | 0.0002 | 0.0008 | 0.0111 | weak |
| 2.785 | 2 | V4 (O p 64% and Cu d 34%) | C1 (Cu d 83% and O p 11%) | 0.0003, 0.0004, 0.0003 | 0.0002 | 0.0003 | 0.0002 | forbidden |
| 2.823 | 2 | V5 (O p 67% and Cu d 30%) | C1 (Cu d 83% and O p 11%) | 0.0015, 0.0003, 0.0037 | 0.0011 | 0.0002 | 0.0027 | weak |
| 2.844 | 1 | V4 (O p 77% and Cu d 20%) | C1 (Cu d 80% and O p 15%) | 0.0003, 0.0001, 0.0053 | 0.0002 | 0.0001 | 0.0040 | weak |
| 2.853 | 2 | V6 (O p 64% and Cu d 34%) | C1 (Cu d 83% and O p 11%) | 0.0004, 0.0002, 0.0012 | 0.0003 | 0.0001 | 0.0009 | forbidden |
| 2.890 | 2 | V7 (O p 66% and Cu d 31%) | C1 (Cu d 83% and O p 11%) | 0.0004, 0.0007, 0.0018 | 0.0003 | 0.0005 | 0.0014 | weak |
| 2.903 | 1 | V5 (O p 80% and Cu d 18%) | C1 (Cu d 80% and O p 15%) | 0.0001, 0.0007, 0.0035 | 0.0000 | 0.0005 | 0.0027 | weak |

At Γ:

| ΔE (eV) | Spin | From | To | r² along x, y, z (Å²) | f along x | f along y | f along z | Kind |
| --- | --- | --- | --- | --- | --- | --- | --- | --- |
| 2.336 | 1 | V1 (O p 75% and Cu d 24%) | C1 (Cu d 80% and O p 15%) | 0.0001, 0.0000, 0.0002 | 0.0000 | 0.0000 | 0.0001 | forbidden |
| 2.508 | 1 | V2 (O p 77% and Cu d 22%) | C1 (Cu d 80% and O p 15%) | 0.0000, 0.0007, 0.0089 | 0.0000 | 0.0005 | 0.0058 | weak |
| 2.545 | 2 | V1 (O p 83% and Cu d 16%) | C1 (Cu d 84% and O p 11%) | 0.0012, 0.0003, 0.0068 | 0.0008 | 0.0002 | 0.0046 | weak |
| 2.619 | 1 | V3 (O p 75% and Cu d 23%) | C1 (Cu d 80% and O p 15%) | 0.0003, 0.0000, 0.0024 | 0.0002 | 0.0000 | 0.0017 | weak |
| 2.692 | 2 | V2 (O p 84% and Cu d 14%) | C1 (Cu d 84% and O p 11%) | 0.0000, 0.0001, 0.0059 | 0.0000 | 0.0001 | 0.0042 | weak |
| 2.760 | 2 | V3 (O p 66% and Cu d 32%) | C1 (Cu d 84% and O p 11%) | 0.0008, 0.0004, 0.0036 | 0.0006 | 0.0003 | 0.0026 | weak |
| 2.794 | 1 | V4 (O p 76% and Cu d 22%) | C1 (Cu d 80% and O p 15%) | 0.0008, 0.0006, 0.0060 | 0.0006 | 0.0004 | 0.0044 | weak |
| 2.797 | 2 | V4 (O p 57% and Cu d 40%) | C1 (Cu d 84% and O p 11%) | 0.0004, 0.0002, 0.0008 | 0.0003 | 0.0002 | 0.0006 | forbidden |
| 2.847 | 1 | V5 (O p 81% and Cu d 17%) | C1 (Cu d 80% and O p 15%) | 0.0006, 0.0000, 0.0015 | 0.0005 | 0.0000 | 0.0011 | weak |
| 2.857 | 2 | V5 (O p 62% and Cu d 36%) | C1 (Cu d 84% and O p 11%) | 0.0002, 0.0000, 0.0002 | 0.0001 | 0.0000 | 0.0002 | forbidden |
| 2.873 | 2 | V6 (O p 67% and Cu d 31%) | C1 (Cu d 84% and O p 11%) | 0.0002, 0.0001, 0.0013 | 0.0001 | 0.0001 | 0.0010 | weak |
| 2.889 | 2 | V7 (O p 55% and Cu d 43%) | C1 (Cu d 84% and O p 11%) | 0.0001, 0.0001, 0.0013 | 0.0000 | 0.0001 | 0.0009 | forbidden |

The lowest transition, at (-0.4, 0.2, 0), goes from O p 73% and Cu d 25% to Cu d 80% and O p 15%. It is forbidden. The lowest allowed one at the points listed lies 0.635 eV higher, at Γ.

#### The spectrum

These are rows of VASP's imaginary part, every 0.1 eV and then every 0.5, on the 4×3×1 mesh, from just under the gap, before any shift.

```
  frequency dependent IMAGINARY DIELECTRIC FUNCTION (independent particle, no local field effects) density-density
     E(ev)      X         Y         Z
    2.000000    0.000000    0.000000    0.000000
    2.100000    0.000002    0.000005    0.000062
    2.200000    0.000042    0.000125    0.001660
    2.300000    0.000177    0.000482    0.006828
    2.400000    0.000412    0.000593    0.011265
    2.500000    0.002360    0.001922    0.033839
    2.600000    0.005243    0.004811    0.053418
    2.700000    0.007944    0.008511    0.062922
    2.800000    0.028018    0.024808    0.081723
    2.900000    0.110295    0.097414    0.138173
    3.000000    0.358398    0.318347    0.207370
    3.100000    0.747454    0.618051    0.327807
    3.200000    1.129900    0.806055    0.545837
    3.300000    1.447301    1.058978    0.755750
    3.400000    1.346720    1.235111    1.040981
    3.500000    1.201137    1.263512    1.025477
    3.600000    1.194752    1.175567    0.850197
    3.700000    1.118051    1.332742    0.915257
    3.800000    1.185354    1.409892    0.971326
    3.900000    1.270807    1.401908    0.969332
    4.000000    1.191895    1.400391    0.941413
    4.100000    1.134589    1.143472    0.799873
    4.200000    1.225493    0.968865    0.731011
    4.300000    1.056749    0.917598    0.593425
    4.400000    0.949689    0.878171    0.609386
    4.500000    0.875719    0.758072    0.734759
    4.600000    0.862206    0.573386    0.765247
    4.700000    0.756077    0.443772    0.778451
    4.800000    0.651739    0.447727    0.860571
    4.900000    0.693444    0.501890    0.897713
    5.000000    0.708015    0.517643    0.850226
    5.100000    0.733384    0.547995    0.890288
    5.200000    0.651372    0.545428    0.900302
    5.300000    0.622373    0.596862    0.776570
    5.400000    0.616751    0.628789    0.644753
    5.500000    0.668216    0.697413    0.699446
    5.600000    0.689001    0.713665    0.748317
    5.700000    0.656584    0.627136    0.697085
    5.800000    0.638445    0.605279    0.730763
    5.900000    0.693275    0.623218    0.757420
    6.000000    0.666932    0.601908    0.700581
    6.100000    0.669124    0.598197    0.743922
    6.200000    0.667833    0.648336    0.782039
    6.300000    0.568490    0.640562    0.706732
    6.400000    0.584418    0.674593    0.747911
    6.500000    0.766485    0.669681    0.762203
    6.600000    0.783318    0.744002    0.719510
    6.700000    0.792409    0.881056    0.685992
    6.800000    0.854867    0.960305    0.655780
    6.900000    0.862139    1.064455    0.671616
    7.000000    0.776375    1.171078    0.840450
    7.100000    0.717326    1.050141    0.995410
    7.200000    0.753324    0.992315    1.043548
    7.300000    0.758203    0.961743    0.855745
    7.400000    0.770318    1.012436    0.801809
    7.500000    0.863482    1.198658    0.892545
    7.600000    1.119366    1.219092    1.068987
    7.700000    1.271487    1.243978    1.200016
    7.800000    1.337781    1.245274    1.353796
    7.900000    1.351999    1.280954    1.368092
    8.000000    1.398187    1.441483    1.377898
    8.100000    1.401183    1.555762    1.531929
    8.200000    1.493490    1.739893    1.716351
    8.300000    1.878855    1.954507    1.935129
    8.400000    1.998288    2.229829    2.076267
    8.500000    1.966324    2.364555    2.059146
    8.600000    2.030603    2.536631    2.163731
    8.700000    2.091879    2.804790    2.347640
    8.800000    2.297444    2.782701    2.406547
    8.900000    2.296062    2.691610    2.390426
    9.000000    2.267660    2.713441    2.467778
    9.100000    2.411617    2.717160    2.613531
    9.200000    2.429841    2.674527    2.622241
    9.300000    2.502149    2.733011    2.669784
    9.400000    2.473312    2.759025    2.796353
    9.500000    2.595669    2.708682    2.865978
    9.600000    2.617226    2.803830    2.738939
    9.700000    2.674969    2.845350    2.674524
    9.800000    2.841997    2.835491    2.789846
    9.900000    2.786206    2.918062    2.760149
   10.000000    2.676690    2.967319    2.632110
   10.100000    2.701526    3.052056    2.542530
   10.200000    2.911969    3.070041    2.524043
   10.300000    3.031352    3.044839    2.561234
   10.400000    3.065126    2.998265    2.636303
   10.500000    3.145364    2.919988    2.666727
   10.600000    3.194516    2.905860    2.735841
   10.700000    3.246534    2.870596    2.772572
   10.800000    3.394278    2.995774    2.741336
   10.900000    3.546464    3.023662    2.734811
   11.000000    3.505844    3.068558    2.967600
   11.100000    3.515146    3.080166    3.044052
   11.200000    3.608588    3.054976    3.073863
   11.300000    3.461511    3.047397    3.123662
   11.400000    3.443056    3.079357    3.096386
   11.500000    3.478441    3.091561    3.107476
   11.600000    3.379443    3.037470    3.063660
   11.700000    3.243694    2.993956    2.991357
   11.800000    3.275606    2.982835    3.019323
   11.900000    3.227662    2.978582    3.042509
   12.000000    3.234496    3.013354    3.044297
   12.100000    3.124635    2.928686    3.018643
   12.200000    3.087922    2.927595    2.890746
   12.500000    3.014926    2.664837    2.746028
   13.000000    2.642501    2.475205    2.585503
   13.500000    2.593581    2.434531    2.460713
   14.000000    2.356119    2.203567    2.560780
   14.500000    2.158937    2.262747    2.305332
   15.000000    1.955026    1.949055    2.088312
   15.500000    2.083849    1.892834    2.134983
   16.000000    2.040709    1.945708    2.152927
   16.500000    2.012188    1.957697    2.161243
   17.000000    2.144460    2.071777    2.376639
   17.500000    2.015997    2.167358    2.465469
   18.000000    1.980734    2.358946    2.217635
   18.500000    1.894659    2.170863    1.969407
   19.000000    1.750135    2.020669    1.805649
   19.500000    1.758108    1.771889    1.694898
   20.000000    1.527558    1.593246    1.519848
   20.500000    1.509386    1.432272    1.479315
   21.000000    1.333523    1.333347    1.344571
   21.500000    1.157626    1.127002    1.127673
   22.000000    1.064069    1.016528    0.954712
   22.500000    1.007843    0.972129    0.906055
   23.000000    0.925814    0.890598    0.822864
   23.500000    0.812135    0.801568    0.742562
```

Every transition under 30 eV was moved up by the 1.132 eV that brings the gap to HSE06's, with its dipole kept, and ε₁ was found again. That takes the mean static permittivity from 3.18 to 2.95, with principal values from 2.84 to 3.10.

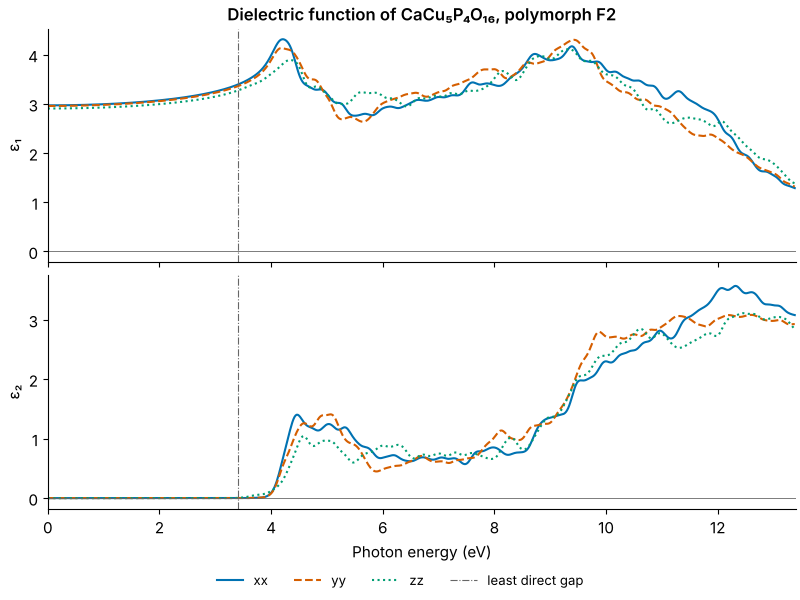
Ordering F2-2 (P-1). The real (top) and imaginary (bottom) diagonal parts of the dielectric tensor from independent transitions in r²SCAN+rVV10+U, moved up by 1.13 eV to HSE06's gap, smoothed by 0.05 eV.

The table gives the tensor that results, in the axes above, each value as a mean over 0.02 eV. The complex index is n + ik = √ε, the absorption coefficient is α = 4πk/λ, and the reflectance face on is |(√ε − 1)/(√ε + 1)|². In the table n, k and α are those of the mean of the tensor's diagonal, and R is the mean over its three principal polarisations.

| Energy (eV) | ε₁ xx | ε₁ yy | ε₁ zz | ε₁ xy | ε₁ xz | ε₁ yz | ε₂ xx | ε₂ yy | ε₂ zz | ε₂ xy | ε₂ xz | ε₂ yz | n | k | α (1/µm) | R (%) |
| --- | --- | --- | --- | --- | --- | --- | --- | --- | --- | --- | --- | --- | --- | --- | --- | --- |
| 0.0 | 2.97 | 2.96 | 2.91 | 0.08 | 0.09 | 0.05 | 0.00 | 0.00 | 0.00 | 0.00 | 0.00 | 0.00 | 1.716 | 0.000 | 0.00 | 7.0 |
| 0.5 | 2.98 | 2.96 | 2.91 | 0.08 | 0.09 | 0.05 | 0.00 | 0.00 | 0.00 | 0.00 | 0.00 | 0.00 | 1.718 | 0.000 | 0.00 | 7.0 |
| 1.0 | 2.99 | 2.98 | 2.93 | 0.08 | 0.10 | 0.06 | 0.00 | 0.00 | 0.00 | 0.00 | 0.00 | 0.00 | 1.723 | 0.000 | 0.00 | 7.0 |
| 1.5 | 3.03 | 3.01 | 2.95 | 0.09 | 0.10 | 0.06 | 0.00 | 0.00 | 0.00 | 0.00 | 0.00 | 0.00 | 1.731 | 0.000 | 0.00 | 7.2 |
| 2.0 | 3.07 | 3.06 | 3.00 | 0.10 | 0.11 | 0.06 | 0.00 | 0.00 | 0.00 | 0.00 | 0.00 | 0.00 | 1.744 | 0.000 | 0.00 | 7.4 |
| 2.4 | 3.13 | 3.11 | 3.04 | 0.11 | 0.11 | 0.06 | 0.00 | 0.00 | 0.00 | 0.00 | 0.00 | 0.00 | 1.759 | 0.000 | 0.00 | 7.6 |
| 2.5 | 3.14 | 3.12 | 3.06 | 0.11 | 0.12 | 0.06 | 0.00 | 0.00 | 0.00 | 0.00 | 0.00 | 0.00 | 1.763 | 0.000 | 0.00 | 7.6 |
| 2.6 | 3.16 | 3.14 | 3.07 | 0.12 | 0.12 | 0.06 | 0.00 | 0.00 | 0.00 | 0.00 | 0.00 | 0.00 | 1.768 | 0.000 | 0.00 | 7.7 |
| 2.7 | 3.18 | 3.16 | 3.09 | 0.12 | 0.12 | 0.06 | 0.00 | 0.00 | 0.00 | 0.00 | 0.00 | 0.00 | 1.773 | 0.000 | 0.00 | 7.8 |
| 2.8 | 3.20 | 3.18 | 3.11 | 0.13 | 0.13 | 0.06 | 0.00 | 0.00 | 0.00 | 0.00 | 0.00 | 0.00 | 1.779 | 0.000 | 0.00 | 7.8 |
| 2.9 | 3.23 | 3.20 | 3.13 | 0.13 | 0.13 | 0.06 | 0.00 | 0.00 | 0.00 | 0.00 | 0.00 | 0.00 | 1.785 | 0.000 | 0.00 | 7.9 |
| 3.0 | 3.25 | 3.23 | 3.15 | 0.14 | 0.13 | 0.07 | 0.00 | 0.00 | 0.00 | 0.00 | 0.00 | 0.00 | 1.792 | 0.000 | 0.00 | 8.0 |
| 3.1 | 3.28 | 3.25 | 3.17 | 0.15 | 0.14 | 0.07 | 0.00 | 0.00 | 0.00 | 0.00 | 0.00 | 0.00 | 1.799 | 0.000 | 0.00 | 8.1 |
| 3.2 | 3.31 | 3.29 | 3.20 | 0.16 | 0.14 | 0.07 | 0.00 | 0.00 | 0.00 | 0.00 | 0.00 | 0.00 | 1.807 | 0.000 | 0.00 | 8.3 |
| 3.3 | 3.35 | 3.32 | 3.23 | 0.17 | 0.15 | 0.07 | 0.00 | 0.00 | 0.00 | 0.00 | 0.00 | 0.00 | 1.817 | 0.000 | 0.00 | 8.4 |
| 3.4 | 3.39 | 3.36 | 3.27 | 0.18 | 0.16 | 0.07 | 0.00 | 0.00 | 0.00 | 0.00 | 0.00 | 0.00 | 1.828 | 0.000 | 0.02 | 8.6 |
| 3.5 | 3.44 | 3.40 | 3.31 | 0.19 | 0.17 | 0.07 | 0.00 | 0.00 | 0.01 | 0.00 | 0.00 | 0.00 | 1.840 | 0.001 | 0.03 | 8.7 |
| 3.6 | 3.50 | 3.46 | 3.36 | 0.21 | 0.18 | 0.07 | 0.00 | 0.00 | 0.03 | 0.00 | 0.00 | 0.00 | 1.855 | 0.003 | 0.10 | 9.0 |
| 3.7 | 3.57 | 3.52 | 3.40 | 0.24 | 0.19 | 0.07 | 0.00 | 0.00 | 0.05 | 0.00 | 0.01 | 0.00 | 1.871 | 0.005 | 0.19 | 9.2 |
| 3.8 | 3.66 | 3.60 | 3.45 | 0.28 | 0.21 | 0.08 | 0.01 | 0.01 | 0.06 | 0.00 | 0.01 | -0.01 | 1.890 | 0.006 | 0.25 | 9.5 |
| 3.9 | 3.79 | 3.72 | 3.52 | 0.34 | 0.24 | 0.11 | 0.02 | 0.02 | 0.07 | 0.01 | 0.01 | 0.00 | 1.918 | 0.009 | 0.36 | 9.9 |
| 4.0 | 3.98 | 3.89 | 3.61 | 0.43 | 0.28 | 0.12 | 0.07 | 0.07 | 0.12 | 0.06 | 0.04 | 0.03 | 1.956 | 0.022 | 0.89 | 10.4 |
| 4.1 | 4.22 | 4.09 | 3.70 | 0.54 | 0.29 | 0.08 | 0.26 | 0.23 | 0.18 | 0.19 | 0.10 | 0.06 | 2.002 | 0.055 | 2.30 | 11.1 |
| 4.2 | 4.34 | 4.15 | 3.81 | 0.50 | 0.28 | 0.05 | 0.63 | 0.54 | 0.28 | 0.44 | 0.16 | 0.05 | 2.028 | 0.119 | 5.08 | 11.7 |
| 4.3 | 4.27 | 4.11 | 3.90 | 0.32 | 0.25 | 0.01 | 1.00 | 0.73 | 0.47 | 0.56 | 0.18 | 0.01 | 2.031 | 0.180 | 7.83 | 12.0 |
| 4.4 | 4.02 | 4.06 | 3.89 | 0.12 | 0.26 | 0.07 | 1.37 | 0.99 | 0.69 | 0.62 | 0.19 | -0.06 | 2.013 | 0.253 | 11.28 | 12.1 |
| 4.5 | 3.57 | 3.88 | 3.80 | -0.10 | 0.27 | 0.10 | 1.41 | 1.20 | 0.96 | 0.48 | 0.28 | 0.01 | 1.959 | 0.303 | 13.84 | 11.5 |
| 4.6 | 3.39 | 3.61 | 3.45 | -0.08 | 0.14 | 0.04 | 1.24 | 1.29 | 1.08 | 0.29 | 0.39 | -0.05 | 1.893 | 0.318 | 14.83 | 10.7 |
| 4.7 | 3.35 | 3.48 | 3.31 | 0.01 | -0.03 | 0.17 | 1.20 | 1.18 | 0.88 | 0.25 | 0.31 | -0.10 | 1.861 | 0.292 | 13.92 | 10.1 |
| 4.8 | 3.27 | 3.52 | 3.37 | 0.04 | -0.05 | 0.23 | 1.14 | 1.25 | 0.88 | 0.27 | 0.16 | 0.02 | 1.863 | 0.293 | 14.23 | 10.1 |
| 4.9 | 3.31 | 3.32 | 3.31 | 0.06 | 0.02 | 0.22 | 1.15 | 1.41 | 0.96 | 0.28 | 0.10 | 0.09 | 1.848 | 0.318 | 15.80 | 10.0 |
| 5.0 | 3.22 | 3.16 | 3.20 | 0.11 | 0.09 | 0.17 | 1.26 | 1.38 | 0.97 | 0.35 | 0.10 | 0.19 | 1.816 | 0.331 | 16.77 | 9.7 |
| 5.1 | 3.05 | 2.95 | 3.09 | 0.00 | 0.10 | 0.00 | 1.23 | 1.44 | 0.96 | 0.48 | 0.16 | 0.19 | 1.773 | 0.341 | 17.64 | 9.3 |
| 5.2 | 3.02 | 2.69 | 2.99 | -0.16 | 0.03 | -0.02 | 1.12 | 1.23 | 0.84 | 0.42 | 0.13 | 0.06 | 1.731 | 0.308 | 16.21 | 8.5 |
| 5.3 | 2.99 | 2.69 | 3.00 | -0.17 | 0.08 | 0.02 | 1.21 | 1.01 | 0.76 | 0.31 | 0.08 | 0.03 | 1.725 | 0.288 | 15.44 | 8.2 |
| 5.4 | 2.78 | 2.74 | 3.01 | -0.13 | 0.12 | 0.03 | 1.13 | 0.92 | 0.64 | 0.29 | 0.08 | 0.01 | 1.706 | 0.263 | 14.41 | 7.8 |
| 5.5 | 2.76 | 2.71 | 3.17 | -0.18 | 0.17 | 0.04 | 0.98 | 0.91 | 0.58 | 0.31 | 0.09 | -0.02 | 1.715 | 0.240 | 13.37 | 7.8 |
| 5.6 | 2.78 | 2.64 | 3.25 | -0.22 | 0.22 | 0.12 | 0.88 | 0.80 | 0.70 | 0.24 | 0.12 | -0.04 | 1.715 | 0.231 | 13.11 | 7.7 |
| 5.7 | 2.81 | 2.64 | 3.22 | -0.19 | 0.26 | 0.14 | 0.86 | 0.62 | 0.76 | 0.21 | 0.23 | 0.03 | 1.715 | 0.218 | 12.60 | 7.6 |
| 5.8 | 2.76 | 2.76 | 3.22 | -0.20 | 0.18 | 0.13 | 0.81 | 0.47 | 0.77 | 0.20 | 0.32 | 0.05 | 1.718 | 0.199 | 11.70 | 7.5 |
| 5.9 | 2.81 | 2.92 | 3.23 | -0.20 | 0.09 | 0.12 | 0.67 | 0.44 | 0.83 | 0.16 | 0.32 | 0.08 | 1.739 | 0.186 | 11.13 | 7.8 |
| 6.0 | 2.92 | 3.02 | 3.16 | -0.18 | 0.07 | 0.09 | 0.68 | 0.49 | 0.90 | 0.15 | 0.31 | 0.09 | 1.753 | 0.197 | 11.96 | 8.0 |
| 6.1 | 2.95 | 3.06 | 3.11 | -0.16 | 0.05 | 0.08 | 0.70 | 0.51 | 0.85 | 0.14 | 0.31 | 0.06 | 1.754 | 0.196 | 12.14 | 8.1 |
| 6.2 | 2.94 | 3.10 | 3.12 | -0.16 | 0.02 | 0.11 | 0.74 | 0.54 | 0.88 | 0.16 | 0.35 | 0.06 | 1.759 | 0.205 | 12.88 | 8.2 |
| 6.3 | 2.91 | 3.13 | 3.03 | -0.21 | -0.06 | 0.10 | 0.67 | 0.54 | 0.90 | 0.16 | 0.34 | 0.10 | 1.751 | 0.201 | 12.86 | 8.1 |
| 6.4 | 2.97 | 3.20 | 2.94 | -0.24 | -0.13 | 0.07 | 0.63 | 0.58 | 0.83 | 0.11 | 0.30 | 0.10 | 1.753 | 0.194 | 12.58 | 8.1 |
| 6.5 | 3.02 | 3.21 | 2.97 | -0.23 | -0.14 | 0.07 | 0.61 | 0.62 | 0.67 | 0.07 | 0.21 | 0.09 | 1.760 | 0.180 | 11.89 | 8.0 |
| 6.6 | 3.09 | 3.24 | 3.11 | -0.22 | -0.09 | 0.05 | 0.65 | 0.67 | 0.67 | 0.01 | 0.17 | 0.08 | 1.784 | 0.185 | 12.39 | 8.4 |
| 6.7 | 3.08 | 3.18 | 3.12 | -0.13 | -0.07 | 0.06 | 0.70 | 0.73 | 0.75 | -0.01 | 0.19 | 0.06 | 1.779 | 0.203 | 13.81 | 8.4 |
| 6.8 | 3.06 | 3.14 | 3.10 | -0.11 | -0.08 | 0.08 | 0.67 | 0.65 | 0.71 | 0.06 | 0.17 | 0.07 | 1.771 | 0.191 | 13.19 | 8.2 |
| 6.9 | 3.10 | 3.19 | 3.17 | -0.14 | -0.06 | 0.07 | 0.64 | 0.61 | 0.71 | 0.04 | 0.18 | 0.08 | 1.786 | 0.183 | 12.80 | 8.4 |
| 7.0 | 3.15 | 3.25 | 3.16 | -0.11 | -0.09 | 0.08 | 0.68 | 0.62 | 0.76 | 0.02 | 0.21 | 0.06 | 1.795 | 0.191 | 13.54 | 8.6 |
| 7.1 | 3.12 | 3.25 | 3.14 | -0.09 | -0.14 | 0.10 | 0.68 | 0.62 | 0.72 | 0.05 | 0.18 | 0.09 | 1.791 | 0.188 | 13.52 | 8.5 |
| 7.2 | 3.17 | 3.33 | 3.23 | -0.10 | -0.12 | 0.11 | 0.65 | 0.57 | 0.71 | 0.06 | 0.13 | 0.12 | 1.810 | 0.179 | 13.04 | 8.7 |
| 7.3 | 3.18 | 3.39 | 3.21 | -0.13 | -0.12 | 0.07 | 0.68 | 0.64 | 0.79 | 0.07 | 0.12 | 0.18 | 1.816 | 0.194 | 14.37 | 8.9 |
| 7.4 | 3.18 | 3.42 | 3.19 | -0.14 | -0.09 | -0.01 | 0.60 | 0.64 | 0.72 | 0.01 | 0.11 | 0.16 | 1.815 | 0.180 | 13.51 | 8.8 |
| 7.5 | 3.34 | 3.48 | 3.27 | -0.08 | -0.09 | -0.04 | 0.55 | 0.67 | 0.73 | -0.01 | 0.12 | 0.09 | 1.843 | 0.177 | 13.42 | 9.2 |
| 7.6 | 3.47 | 3.53 | 3.26 | -0.05 | -0.10 | 0.00 | 0.71 | 0.67 | 0.77 | 0.03 | 0.13 | 0.02 | 1.859 | 0.193 | 14.83 | 9.5 |
| 7.7 | 3.39 | 3.64 | 3.27 | -0.05 | -0.12 | 0.06 | 0.80 | 0.71 | 0.73 | 0.04 | 0.11 | 0.05 | 1.864 | 0.200 | 15.64 | 9.6 |
| 7.8 | 3.41 | 3.71 | 3.30 | -0.06 | -0.10 | 0.05 | 0.78 | 0.84 | 0.70 | 0.06 | 0.10 | 0.07 | 1.875 | 0.206 | 16.30 | 9.7 |
| 7.9 | 3.42 | 3.69 | 3.39 | -0.05 | -0.10 | 0.08 | 0.84 | 0.94 | 0.66 | 0.05 | 0.10 | 0.07 | 1.883 | 0.216 | 17.29 | 9.9 |
| 8.0 | 3.38 | 3.72 | 3.52 | -0.04 | -0.11 | 0.09 | 0.86 | 1.01 | 0.66 | 0.10 | 0.09 | 0.13 | 1.895 | 0.222 | 18.03 | 10.1 |
| 8.1 | 3.36 | 3.64 | 3.67 | -0.09 | -0.09 | 0.01 | 0.81 | 1.16 | 0.77 | 0.12 | 0.08 | 0.17 | 1.901 | 0.241 | 19.77 | 10.3 |
| 8.2 | 3.43 | 3.50 | 3.66 | -0.12 | -0.08 | -0.04 | 0.72 | 1.09 | 0.96 | 0.08 | 0.12 | 0.09 | 1.894 | 0.244 | 20.31 | 10.2 |
| 8.3 | 3.56 | 3.56 | 3.55 | -0.08 | -0.13 | 0.03 | 0.74 | 1.00 | 1.04 | 0.07 | 0.16 | 0.06 | 1.901 | 0.244 | 20.49 | 10.3 |
| 8.4 | 3.62 | 3.63 | 3.45 | -0.09 | -0.22 | 0.03 | 0.77 | 0.98 | 0.92 | 0.10 | 0.11 | 0.12 | 1.903 | 0.234 | 19.96 | 10.3 |
| 8.5 | 3.71 | 3.77 | 3.60 | -0.11 | -0.21 | -0.03 | 0.77 | 0.98 | 0.80 | 0.08 | 0.00 | 0.13 | 1.935 | 0.219 | 18.90 | 10.6 |
| 8.6 | 3.89 | 3.87 | 3.81 | -0.09 | -0.14 | -0.10 | 0.81 | 1.14 | 0.84 | 0.08 | -0.03 | 0.09 | 1.978 | 0.235 | 20.52 | 11.4 |
| 8.7 | 4.04 | 3.80 | 3.94 | -0.12 | -0.09 | -0.09 | 1.03 | 1.22 | 1.01 | 0.09 | -0.03 | -0.04 | 2.001 | 0.272 | 23.98 | 11.9 |
| 8.8 | 3.99 | 3.84 | 3.98 | -0.09 | -0.08 | 0.04 | 1.23 | 1.23 | 1.16 | 0.03 | 0.01 | -0.07 | 2.006 | 0.301 | 26.85 | 12.1 |
| 8.9 | 3.92 | 3.86 | 3.97 | -0.01 | -0.09 | 0.07 | 1.33 | 1.26 | 1.32 | 0.10 | -0.02 | 0.02 | 2.005 | 0.325 | 29.27 | 12.2 |
| 9.0 | 3.88 | 3.98 | 3.90 | -0.06 | -0.01 | 0.02 | 1.35 | 1.25 | 1.37 | 0.18 | -0.01 | 0.00 | 2.007 | 0.330 | 30.07 | 12.3 |
| 9.1 | 3.90 | 4.12 | 3.95 | -0.11 | -0.01 | 0.07 | 1.38 | 1.39 | 1.36 | 0.20 | 0.07 | -0.02 | 2.026 | 0.340 | 31.37 | 12.6 |
| 9.2 | 3.93 | 4.16 | 4.08 | -0.15 | -0.05 | 0.07 | 1.40 | 1.52 | 1.48 | 0.21 | 0.08 | -0.01 | 2.046 | 0.359 | 33.44 | 13.0 |
| 9.3 | 4.08 | 4.25 | 4.11 | -0.19 | -0.06 | 0.12 | 1.44 | 1.67 | 1.66 | 0.24 | 0.10 | -0.07 | 2.073 | 0.384 | 36.17 | 13.6 |
| 9.4 | 4.22 | 4.31 | 4.11 | -0.32 | -0.13 | 0.25 | 1.74 | 1.88 | 1.86 | 0.24 | 0.15 | -0.05 | 2.098 | 0.435 | 41.46 | 14.3 |
| 9.5 | 3.99 | 4.29 | 3.97 | -0.39 | -0.22 | 0.32 | 2.01 | 2.16 | 2.05 | 0.10 | 0.08 | 0.11 | 2.081 | 0.498 | 47.98 | 14.6 |
| 9.6 | 3.87 | 4.13 | 3.85 | -0.34 | -0.23 | 0.24 | 1.96 | 2.33 | 2.06 | 0.03 | 0.03 | 0.22 | 2.054 | 0.515 | 50.14 | 14.3 |
| 9.7 | 3.85 | 4.09 | 3.89 | -0.33 | -0.26 | 0.16 | 2.02 | 2.46 | 2.12 | -0.01 | -0.06 | 0.26 | 2.057 | 0.535 | 52.61 | 14.5 |
| 9.8 | 3.86 | 3.95 | 3.85 | -0.30 | -0.19 | 0.12 | 2.06 | 2.75 | 2.30 | -0.04 | -0.14 | 0.25 | 2.054 | 0.577 | 57.29 | 14.9 |
| 9.9 | 3.86 | 3.59 | 3.68 | -0.31 | -0.12 | 0.09 | 2.23 | 2.82 | 2.40 | -0.06 | -0.13 | 0.27 | 2.021 | 0.614 | 61.63 | 14.9 |
| 10.0 | 3.67 | 3.46 | 3.59 | -0.26 | -0.15 | 0.01 | 2.32 | 2.70 | 2.39 | -0.09 | -0.15 | 0.30 | 1.990 | 0.621 | 62.91 | 14.6 |
| 10.1 | 3.64 | 3.40 | 3.59 | -0.27 | -0.10 | -0.04 | 2.26 | 2.71 | 2.43 | -0.08 | -0.22 | 0.22 | 1.982 | 0.622 | 63.65 | 14.6 |
| 10.2 | 3.66 | 3.30 | 3.54 | -0.24 | 0.00 | -0.02 | 2.38 | 2.72 | 2.57 | -0.14 | -0.27 | 0.21 | 1.980 | 0.646 | 66.73 | 14.8 |
| 10.3 | 3.55 | 3.23 | 3.39 | -0.19 | 0.12 | -0.03 | 2.43 | 2.67 | 2.63 | -0.10 | -0.19 | 0.20 | 1.956 | 0.658 | 68.71 | 14.7 |
| 10.4 | 3.53 | 3.24 | 3.36 | -0.21 | 0.12 | -0.04 | 2.47 | 2.71 | 2.63 | -0.10 | -0.12 | 0.19 | 1.955 | 0.667 | 70.26 | 14.8 |
| 10.5 | 3.45 | 3.14 | 3.30 | -0.21 | 0.12 | -0.02 | 2.48 | 2.77 | 2.77 | -0.10 | -0.07 | 0.18 | 1.941 | 0.688 | 73.21 | 14.9 |
| 10.6 | 3.49 | 3.07 | 3.11 | -0.21 | 0.12 | 0.00 | 2.55 | 2.71 | 2.87 | -0.12 | -0.06 | 0.25 | 1.929 | 0.703 | 75.49 | 15.0 |
| 10.7 | 3.39 | 3.11 | 2.88 | -0.21 | 0.12 | -0.13 | 2.64 | 2.76 | 2.80 | -0.10 | -0.01 | 0.29 | 1.908 | 0.716 | 77.65 | 15.0 |
| 10.8 | 3.38 | 3.00 | 2.89 | -0.26 | 0.10 | -0.21 | 2.64 | 2.85 | 2.66 | -0.12 | -0.01 | 0.19 | 1.897 | 0.716 | 78.34 | 14.9 |
| 10.9 | 3.35 | 2.96 | 2.90 | -0.26 | 0.11 | -0.19 | 2.79 | 2.81 | 2.75 | -0.23 | 0.01 | 0.08 | 1.899 | 0.733 | 80.99 | 15.1 |
| 11.0 | 3.13 | 2.94 | 2.73 | -0.15 | 0.09 | -0.13 | 2.83 | 2.90 | 2.79 | -0.26 | 0.01 | 0.04 | 1.873 | 0.758 | 84.46 | 15.1 |
| 11.1 | 3.09 | 2.88 | 2.61 | -0.12 | 0.11 | -0.10 | 2.70 | 2.94 | 2.68 | -0.21 | -0.01 | 0.04 | 1.850 | 0.749 | 84.28 | 14.8 |
| 11.2 | 3.19 | 2.79 | 2.60 | -0.10 | 0.17 | -0.08 | 2.67 | 3.04 | 2.57 | -0.20 | 0.02 | 0.03 | 1.849 | 0.746 | 84.74 | 14.8 |
| 11.3 | 3.29 | 2.65 | 2.66 | -0.14 | 0.16 | -0.03 | 2.83 | 3.07 | 2.52 | -0.20 | 0.11 | 0.01 | 1.855 | 0.757 | 86.65 | 15.0 |
| 11.4 | 3.17 | 2.53 | 2.71 | -0.09 | 0.10 | 0.04 | 3.02 | 3.05 | 2.55 | -0.26 | 0.13 | 0.07 | 1.847 | 0.778 | 89.89 | 15.2 |
| 11.5 | 3.07 | 2.42 | 2.73 | -0.03 | 0.09 | 0.03 | 3.05 | 3.02 | 2.61 | -0.23 | 0.14 | 0.14 | 1.833 | 0.789 | 91.94 | 15.2 |
| 11.6 | 3.02 | 2.36 | 2.70 | -0.02 | 0.04 | 0.00 | 3.12 | 2.93 | 2.65 | -0.17 | 0.16 | 0.20 | 1.824 | 0.796 | 93.57 | 15.3 |
| 11.7 | 2.94 | 2.35 | 2.68 | -0.08 | 0.02 | -0.09 | 3.19 | 2.92 | 2.71 | -0.15 | 0.12 | 0.23 | 1.819 | 0.807 | 95.72 | 15.4 |
| 11.8 | 2.88 | 2.35 | 2.63 | -0.10 | 0.04 | -0.18 | 3.23 | 2.87 | 2.77 | -0.24 | 0.12 | 0.17 | 1.813 | 0.816 | 97.58 | 15.5 |
| 11.9 | 2.84 | 2.39 | 2.53 | -0.01 | 0.02 | -0.19 | 3.34 | 2.96 | 2.77 | -0.29 | 0.15 | 0.08 | 1.812 | 0.834 | 100.60 | 15.7 |
| 12.0 | 2.71 | 2.30 | 2.60 | 0.05 | 0.02 | -0.14 | 3.50 | 3.02 | 2.69 | -0.25 | 0.15 | 0.05 | 1.806 | 0.850 | 103.43 | 16.0 |
| 12.1 | 2.46 | 2.24 | 2.67 | 0.08 | -0.02 | -0.13 | 3.55 | 3.06 | 2.91 | -0.24 | 0.19 | 0.03 | 1.798 | 0.882 | 108.15 | 16.5 |
| 12.2 | 2.38 | 2.13 | 2.50 | 0.13 | -0.07 | -0.10 | 3.48 | 3.09 | 3.03 | -0.22 | 0.16 | 0.03 | 1.774 | 0.902 | 111.48 | 16.6 |
| 12.3 | 2.24 | 2.04 | 2.39 | 0.19 | -0.07 | -0.09 | 3.60 | 3.06 | 3.05 | -0.17 | 0.15 | 0.03 | 1.754 | 0.923 | 115.07 | 16.9 |
| 12.4 | 2.01 | 1.99 | 2.29 | 0.22 | -0.10 | -0.08 | 3.52 | 3.04 | 3.11 | -0.06 | 0.15 | 0.05 | 1.723 | 0.935 | 117.54 | 16.9 |
| 12.5 | 1.97 | 1.94 | 2.15 | 0.16 | -0.14 | -0.10 | 3.43 | 3.07 | 3.11 | 0.02 | 0.10 | 0.04 | 1.704 | 0.939 | 119.00 | 16.9 |
| 12.6 | 1.87 | 1.85 | 2.07 | 0.11 | -0.12 | -0.08 | 3.48 | 3.09 | 3.10 | 0.04 | 0.06 | 0.03 | 1.686 | 0.956 | 122.04 | 17.0 |
| 12.7 | 1.69 | 1.73 | 1.94 | 0.08 | -0.12 | -0.09 | 3.42 | 3.06 | 3.09 | 0.06 | 0.05 | 0.07 | 1.650 | 0.968 | 124.54 | 17.1 |
| 12.8 | 1.62 | 1.68 | 1.87 | 0.04 | -0.12 | -0.16 | 3.27 | 3.00 | 3.00 | 0.09 | 0.02 | 0.05 | 1.622 | 0.953 | 123.64 | 16.7 |
| 12.9 | 1.63 | 1.64 | 1.87 | -0.02 | -0.11 | -0.15 | 3.27 | 2.99 | 3.01 | 0.08 | -0.01 | -0.05 | 1.619 | 0.953 | 124.66 | 16.7 |
| 13.0 | 1.54 | 1.59 | 1.79 | -0.03 | -0.05 | -0.08 | 3.23 | 2.97 | 3.04 | 0.05 | -0.07 | -0.09 | 1.603 | 0.962 | 126.73 | 16.7 |
| 13.1 | 1.47 | 1.53 | 1.69 | -0.05 | 0.02 | 0.00 | 3.25 | 3.01 | 3.05 | 0.07 | -0.01 | -0.08 | 1.587 | 0.979 | 129.94 | 17.0 |
| 13.2 | 1.35 | 1.40 | 1.56 | -0.11 | -0.02 | 0.06 | 3.16 | 2.95 | 3.03 | 0.05 | 0.03 | -0.02 | 1.550 | 0.982 | 131.43 | 17.0 |
| 13.3 | 1.33 | 1.38 | 1.43 | -0.13 | 0.00 | 0.04 | 3.10 | 2.92 | 2.94 | 0.02 | -0.01 | 0.09 | 1.528 | 0.977 | 131.69 | 16.8 |
| 13.5 | 1.26 | 1.17 | 1.45 | -0.15 | 0.03 | -0.05 | 2.98 | 2.82 | 2.69 | -0.06 | 0.11 | -0.01 | 1.484 | 0.953 | 130.40 | 16.2 |
| 14.0 | 0.88 | 1.07 | 1.26 | -0.07 | -0.09 | -0.09 | 2.73 | 2.59 | 2.60 | -0.18 | 0.08 | 0.06 | 1.401 | 0.943 | 133.81 | 15.8 |
| 14.5 | 1.04 | 1.11 | 1.21 | -0.02 | -0.05 | -0.03 | 2.44 | 2.41 | 2.47 | -0.11 | 0.04 | -0.01 | 1.379 | 0.884 | 129.98 | 14.4 |
| 15.0 | 0.80 | 0.98 | 1.19 | -0.01 | -0.10 | -0.09 | 2.42 | 2.24 | 2.45 | -0.11 | 0.06 | 0.03 | 1.333 | 0.888 | 135.06 | 14.5 |
| 15.5 | 0.71 | 0.97 | 0.90 | 0.02 | -0.12 | -0.08 | 2.22 | 2.20 | 2.35 | -0.14 | -0.02 | 0.01 | 1.281 | 0.882 | 138.60 | 14.4 |
| 16.0 | 0.67 | 0.73 | 0.84 | -0.02 | -0.08 | -0.04 | 2.07 | 2.05 | 2.21 | -0.13 | -0.11 | 0.03 | 1.222 | 0.863 | 139.98 | 14.0 |
| 16.5 | 0.91 | 0.89 | 1.01 | 0.08 | -0.02 | 0.00 | 1.98 | 1.93 | 2.13 | -0.14 | -0.06 | 0.03 | 1.256 | 0.802 | 134.08 | 12.4 |
| 17.0 | 0.79 | 0.92 | 0.95 | 0.09 | -0.02 | 0.00 | 2.07 | 1.92 | 2.13 | -0.08 | -0.07 | -0.07 | 1.247 | 0.817 | 140.74 | 12.8 |
| 17.5 | 0.66 | 0.93 | 0.90 | 0.15 | -0.02 | 0.05 | 2.11 | 1.96 | 2.22 | -0.14 | -0.05 | -0.05 | 1.241 | 0.844 | 149.62 | 13.5 |
| 18.0 | 0.71 | 0.99 | 0.83 | 0.19 | -0.01 | 0.07 | 2.09 | 1.99 | 2.34 | 0.00 | -0.09 | 0.11 | 1.253 | 0.853 | 155.69 | 13.7 |
| 18.5 | 0.51 | 0.72 | 0.54 | 0.18 | 0.02 | -0.24 | 2.10 | 2.28 | 2.43 | -0.09 | -0.04 | 0.04 | 1.211 | 0.937 | 175.73 | 16.1 |
| 19.0 | 0.34 | 0.61 | 0.17 | 0.16 | 0.10 | -0.11 | 2.00 | 2.35 | 2.30 | -0.03 | -0.06 | -0.07 | 1.145 | 0.967 | 186.31 | 17.5 |
| 19.5 | 0.25 | 0.20 | 0.00 | 0.20 | 0.05 | 0.05 | 1.92 | 2.16 | 2.07 | 0.06 | 0.05 | -0.17 | 1.049 | 0.976 | 192.92 | 18.7 |
| 20.0 | 0.22 | 0.06 | -0.03 | 0.05 | 0.01 | 0.05 | 1.72 | 2.03 | 1.91 | 0.09 | 0.00 | -0.04 | 0.992 | 0.950 | 192.50 | 18.5 |
| 20.5 | 0.12 | -0.08 | -0.02 | 0.05 | 0.00 | 0.02 | 1.79 | 1.86 | 1.71 | 0.08 | -0.01 | 0.03 | 0.947 | 0.945 | 196.31 | 19.2 |
| 21.0 | -0.04 | -0.15 | -0.09 | 0.03 | 0.01 | -0.02 | 1.59 | 1.62 | 1.57 | 0.09 | -0.04 | 0.03 | 0.868 | 0.918 | 195.36 | 19.9 |
| 21.5 | -0.02 | -0.13 | -0.11 | 0.07 | 0.02 | -0.08 | 1.55 | 1.46 | 1.49 | 0.10 | 0.00 | -0.02 | 0.841 | 0.890 | 193.98 | 19.7 |
| 22.0 | -0.08 | -0.14 | -0.17 | 0.08 | -0.01 | -0.01 | 1.41 | 1.36 | 1.39 | 0.10 | 0.04 | 0.01 | 0.795 | 0.873 | 194.67 | 20.3 |
| 22.5 | -0.16 | -0.20 | -0.22 | 0.00 | 0.00 | -0.05 | 1.19 | 1.18 | 1.16 | 0.05 | 0.02 | -0.02 | 0.706 | 0.833 | 189.91 | 21.7 |
| 23.0 | -0.12 | -0.16 | -0.21 | 0.04 | 0.03 | -0.03 | 1.12 | 1.05 | 1.03 | 0.09 | 0.00 | -0.03 | 0.675 | 0.788 | 183.73 | 21.4 |
| 23.5 | -0.07 | -0.09 | -0.12 | -0.01 | 0.02 | -0.04 | 1.05 | 0.97 | 0.95 | 0.07 | 0.02 | -0.03 | 0.671 | 0.737 | 175.63 | 19.6 |
| 24.0 | -0.05 | -0.08 | -0.09 | -0.03 | 0.01 | -0.01 | 0.92 | 0.91 | 0.86 | 0.07 | 0.06 | -0.06 | 0.643 | 0.696 | 169.27 | 19.3 |
| 24.5 | -0.06 | -0.09 | -0.08 | -0.06 | -0.03 | 0.01 | 0.82 | 0.83 | 0.76 | 0.05 | 0.04 | -0.03 | 0.604 | 0.664 | 164.96 | 19.8 |
| 25.0 | -0.06 | -0.04 | -0.02 | -0.06 | -0.01 | 0.02 | 0.75 | 0.77 | 0.71 | 0.04 | 0.04 | -0.02 | 0.592 | 0.625 | 158.34 | 19.0 |

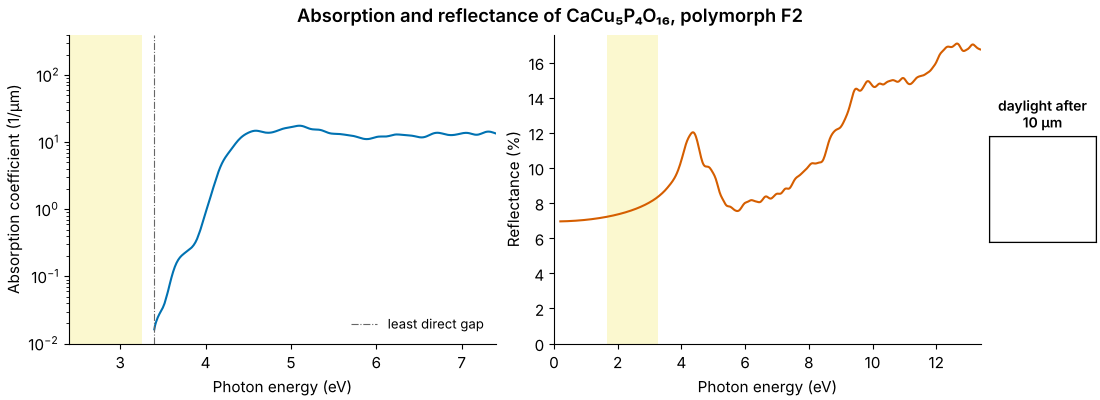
Ordering F2-2 (P-1). The absorption coefficient of the mean permittivity (left), and the reflectance face on as a mean over polarisations, smoothed by 0.05 eV (middle), moved up by 1.13 eV to HSE06's gap. Yellow marks the visible range. The square is the colour of daylight after 10 µm of the crystal, with no loss to reflection.

Daylight that has passed 10 µm of the crystal has the CIELAB coordinates L* 100, a* 0, b* 0, which is colourless. With no shift it has L* 95, a* -10, b* 86, which is yellow. Daylight and the eye are the CIE's standards, D65 and the observer of 1931. Excitons, which are left out, absorb below the gap, and so could colour it.

These are the most prominent peaks of the mean ε₂ between bands below 13 eV, after smoothing by 0.1 eV. The shares are those of the transitions within 0.25 eV of each, by the shells on which they start and end.

| Energy (eV) | ε₂ | Largest shares |
| --- | --- | --- |
| 5.00 | 1.18 | O p → Cu d 56%, Cu d → Cu d 21% and O p → O p 11% |
| 12.36 | 3.22 | O p → O p 18%, O p → Ca d 12% and Cu d → Ca d 10% |

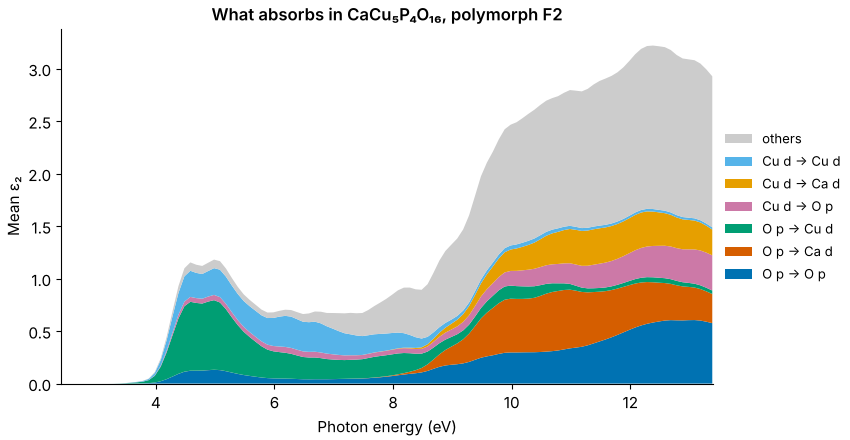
Ordering F2-2 (P-1). The mean ε₂, moved up by 1.13 eV to HSE06's gap, smoothed by 0.1 eV and split by the shells on which its transitions start and end. The shares are those at the coarser mesh's points, by the states' weights in the atoms' spheres.

#### Energy loss and films

A fast electron loses energy in proportion to −Im(1/ε), which peaks at a plasmon, where ε₁ passes through zero. A peak at which ε₁ stays far from zero comes from transitions between bands, and the main plasmon can lie above the range shown. Local fields, which are left out, move such peaks, and transitions above 30 eV count here only by their static part. The curve is highest near the end of its range, and isn't reliable there, since local fields can damp such a rise strongly and the calculated bands are running out.

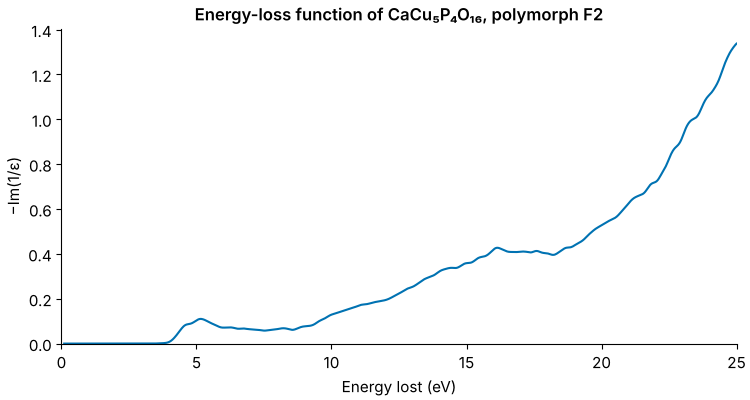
Ordering F2-2 (P-1). The loss function of the mean permittivity, as fast electrons would see it at small angles, moved up by 1.13 eV to HSE06's gap, smoothed by 0.1 eV.

A free-standing film of thickness d passes the share |(1 − r²) e^(iδ) / (1 − r² e^(2iδ))|² of the light, with r = (√ε − 1)/(√ε + 1) and δ = 2π √ε d/λ. The table gives it in %, for the mean permittivity.

| Wavelength (nm) | 50 nm | 200 nm | 1000 nm |
| --- | --- | --- | --- |
| 193 | 50.1 | 7.1 | 0.0 |
| 248 | 37.7 | 3.0 | 0.0 |
| 355 | 70.4 | 97.2 | 72.2 |
| 405 | 72.9 | 86.0 | 94.2 |
| 486 | 77.1 | 74.0 | 83.5 |
| 589 | 81.8 | 90.4 | 98.6 |
| 656 | 84.3 | 98.8 | 81.3 |
| 1064 | 92.8 | 79.3 | 86.5 |
| 1550 | 96.4 | 76.1 | 88.4 |
| 2500 | 98.5 | 84.3 | 78.4 |

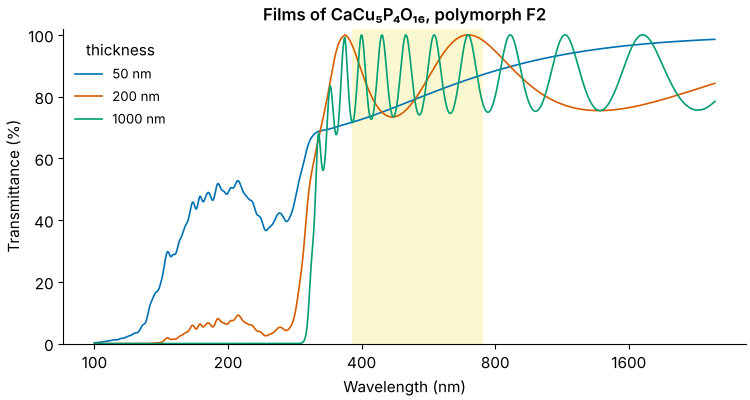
Ordering F2-2 (P-1). The transmittance of free-standing films of fine grains, with their interference fringes, moved up by 1.13 eV to HSE06's gap. Yellow marks the visible range.

#### Refractive index

Under the gap the principal indices are the roots of the tensor's eigenvalues, and the birefringence is the greatest less the least. The lattice's part, which lowers the index in the infrared, is left out.

| Wavelength (nm) | Least | Middle | Greatest | Mean | Birefringence |
| --- | --- | --- | --- | --- | --- |
| 405 | 1.750 | 1.773 | 1.863 | 1.795 | 0.113 |
| 486 | 1.726 | 1.746 | 1.823 | 1.765 | 0.096 |
| 589 | 1.712 | 1.730 | 1.800 | 1.747 | 0.088 |
| 656 | 1.706 | 1.724 | 1.791 | 1.741 | 0.085 |
| 1064 | 1.693 | 1.710 | 1.771 | 1.725 | 0.078 |
| 1550 | 1.689 | 1.706 | 1.766 | 1.720 | 0.076 |
| 2500 | 1.687 | 1.703 | 1.762 | 1.718 | 0.076 |
| 5000 | 1.686 | 1.702 | 1.761 | 1.716 | 0.075 |

The Abbe number is (n₅₈₉ − 1)/(n₄₈₆ − n₆₅₆) = 0.7472/0.02451 = 30. Infrared phonons and excitons, which are missing, would both lower it.

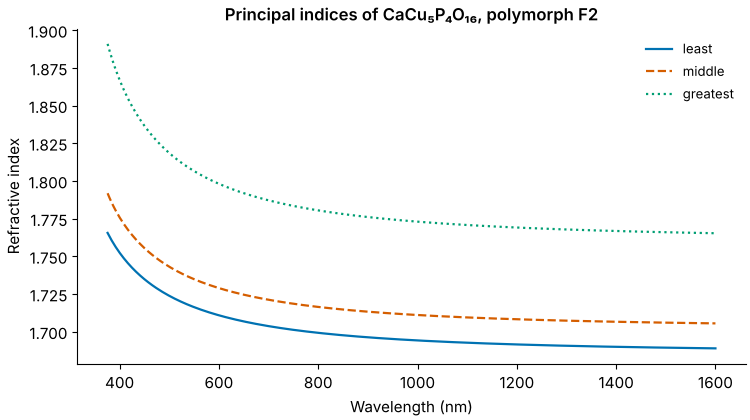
Ordering F2-2 (P-1). The three principal refractive indices where the crystal doesn't absorb by direct transitions, moved up by 1.13 eV to HSE06's gap. The lattice's part is left out.

Up to 2.55 eV the mean permittivity fits Sellmeier's form n² = 2.2167 + 0.7293 λ²/(λ² − 0.04483), with λ in µm, and misses by 7.5e-05 as a root mean square. From it come the group index, n − λ dn/dλ, and the dispersion of the group velocity, λ³/(2πc²) d²n/dλ². The lattice's part, which turns the dispersion negative in the infrared, is left out.

| Wavelength (nm) | Index | Group index | Dispersion (fs²/mm) |
| --- | --- | --- | --- |
| 589 | 1.748 | 1.819 | 264 |
| 656 | 1.741 | 1.795 | 217 |
| 1064 | 1.725 | 1.743 | 108 |
| 1550 | 1.720 | 1.729 | 69 |
| 2500 | 1.718 | 1.721 | 41 |

#### As a solar absorber

A film of thickness d with a mirror behind it absorbs the share 1 − exp(−2αd) of each energy in the standard spectrum AM1.5G (ASTM G173, 1000 W/m²), which gives its short-circuit current J. Its dark current is taken as the emission of a perfect absorber with its gap of 3.1873 eV, without spin–orbit coupling, at 300 K: J₀ = 2πq (kT)³ (x² + 2x + 2) exp(−x)/(h³c²) = 1.21e-47 mA/cm², with q the electron's charge and x the gap over kT. So a weak edge lowers the current, and isn't allowed to raise the open-circuit voltage, V = kT ln(J/J₀ + 1)/q. The efficiency is the greatest power on the diode's curve, J × V × the fill factor, over the sunlight's. All the sunlight above the gap would give 1.1 mA/cm² and 2.9%, which is Shockley and Queisser's limit. Defects, reflection and transport are left out.

| Thickness (nm) | J (mA/cm²) | Share of the light above the gap (%) | V (V) | Fill factor | Efficiency (%) |
| --- | --- | --- | --- | --- | --- |
| 50 | 0.01 | 1 | 2.669 | 0.946 | 0.0 |
| 100 | 0.02 | 2 | 2.687 | 0.946 | 0.0 |
| 200 | 0.03 | 3 | 2.704 | 0.946 | 0.1 |
| 500 | 0.07 | 7 | 2.725 | 0.947 | 0.2 |
| 1000 | 0.13 | 12 | 2.740 | 0.947 | 0.3 |
| 2000 | 0.21 | 20 | 2.753 | 0.947 | 0.6 |
| 5000 | 0.35 | 32 | 2.766 | 0.947 | 0.9 |

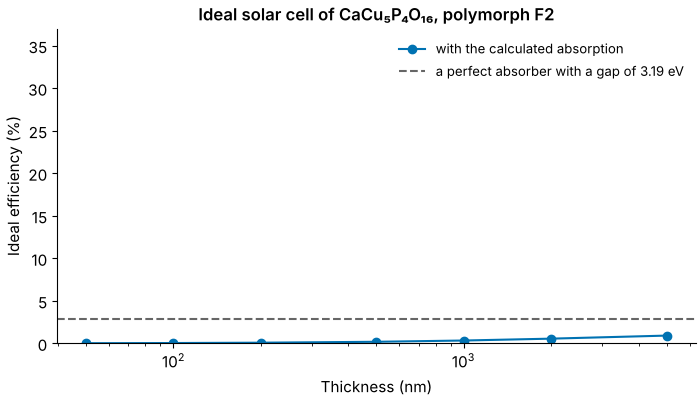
Ordering F2-2 (P-1). An ideal solar cell's efficiency against the film's thickness, with two passes of the light and a perfect absorber's dark current.

#### Error bars

Each value was found again from the coarser mesh's spectrum, and with the gap raised by its own error bar. Its error bar is the root of the sum of the two changes' squares. That covers the sampling of the Brillouin zone alone, and not along a₃, where both meshes have the same count. The last column has each value with r²SCAN+rVV10+U's own gap, and so shows how much it hangs on the functional. Neither covers excitons, local fields or the lattice's motion.

|  | Finer mesh | Coarser mesh | Gap raised by its error bar | ± | With no shift |
| --- | --- | --- | --- | --- | --- |
| Mean electronic permittivity after the shift | 2.946 | 2.951 | 2.945 | 0.005 | 3.183 |
| Least principal permittivity | 2.841 | 2.843 | 2.841 | 0.002 | 3.051 |
| Greatest principal permittivity | 3.100 | 3.102 | 3.099 | 0.002 | 3.381 |
| Mean index at 589 nm | 1.7472 | 1.7489 | 1.7469 | 0.0017 | 1.8471 |
| Birefringence at 589 nm without local fields | 0.0878 | 0.0878 | 0.0878 | 0.0001 | 0.1269 |
| Abbe number | 30.5 | 30.3 | 30.5 | 0.2 | – |
| Energy at which absorption first reaches 1 per µm (eV) | 4.012 | 4.003 | 4.017 | 0.010 | 2.917 |
| Absorption 0.5 eV above the least direct gap (1/µm) | 0.36 | 0.36 | 0.36 | 0.00 | 0.25 |
| Absorption 1 eV above the least direct gap (1/µm) | 11.26 | 11.76 | 11.27 | 0.51 | 8.25 |
| Ideal solar efficiency of a 500 nm film (%) | 0.19 | 0.21 | 0.18 | 0.02 | 4.91 |
| Ideal solar efficiency of a 2 µm film (%) | 0.56 | 0.59 | 0.55 | 0.03 | 7.75 |
| Solar limit of a perfect absorber with the same gap (%) | 2.89 | 2.89 | 2.87 | 0.02 | 21.63 |
| Reflectance at 589 nm (%) | 7.40 | 7.42 | 7.40 | 0.02 | 8.86 |

The error bar of HSE06's gaps is the 0.0042 eV between its two meshes, and covers the mesh alone.

### Means over the orderings

The weights are scaled to add to one: 0.543 and 0.457. The spread is the weighted standard deviation, and the error bar is the weighted mean of the orderings' own.

|  | F2-1 (P-1) | F2-2 (P-1) | Weighted mean | Spread |
| --- | --- | --- | --- | --- |
| Gap in r²SCAN+rVV10+U (eV) | 2.63 | 2.06 | 2.37 | 0.29 |
| Least direct gap in r²SCAN+rVV10+U (eV) | 2.71 | 2.27 | 2.51 | 0.22 |
| Gap in HSE06 (eV) | 3.90 | 3.19 | 3.57 ± 0.08 | 0.35 |
| Least direct gap after the shift (eV) | 3.98 | 3.40 | 3.71 ± 0.08 | 0.29 |
| Mean electronic permittivity after the shift | 2.93 | 2.95 | 2.94 ± 0.02 | 0.01 |
| Most that the missing bands could add to it, by the sum rule | 1.05 | 1.05 | 1.05 | 0.00 |
| Least principal permittivity | 2.82 | 2.84 | 2.83 ± 0.01 | 0.01 |
| Greatest principal permittivity | 3.11 | 3.10 | 3.11 ± 0.02 | 0.01 |
| Mean permittivity with no shift | 3.20 | 3.18 | 3.19 | 0.01 |
| Mean index at 589 nm | 1.743 | 1.747 | 1.745 ± 0.006 | 0.002 |
| Birefringence at 589 nm without local fields | 0.101 | 0.088 | 0.095 ± 0.002 | 0.006 |
| Abbe number | 31 | 30 | 31 ± 1 | 0 |
| Energy at which absorption first reaches 1 per µm (eV) | 4.08 | 4.01 | 4.05 ± 0.08 | 0.03 |
| Absorption 0.5 eV above the least direct gap (1/µm) | 12.7 | 0.4 | 7.0 ± 0.5 | 6.1 |
| Absorption 1 eV above the least direct gap (1/µm) | 19.1 | 11.3 | 15.5 ± 0.7 | 3.9 |
| Ideal solar efficiency of a 500 nm film (%) | 0.0 | 0.2 | 0.1 ± 0.1 | 0.1 |
| Ideal solar efficiency of a 2 µm film (%) | 0.0 | 0.6 | 0.3 ± 0.1 | 0.3 |
| Solar limit of a perfect absorber with the same gap (%) | 0.1 | 2.9 | 1.4 ± 0.1 | 1.4 |
| Reflectance at 589 nm (%) | 7.3 | 7.4 | 7.4 ± 0.1 | 0.0 |

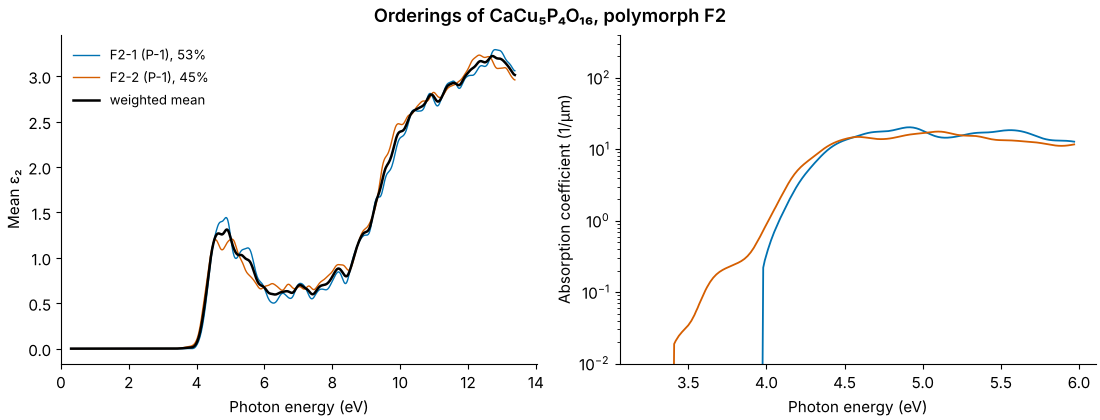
The mean ε₂ of each ordering, with the weight that it stands for at 300 K, and their weighted mean, smoothed by 0.05 eV (left), and each one's absorption near its edge (right). Any shift is each ordering's own.

### Limits

The r²SCAN+U run that starts HSE06 in ordering F2-1 (P-1) has a gap of 2.76 eV, against the spectrum's 2.63. It may have filled other orbitals of the open shell, or missed an edge's k-point, so what rests on it is uncertain by about that difference.

The least gap is 0.08 eV under the least direct one, and absorption between the two, which needs a phonon, a turned spin or both, is left out.

The shift rests on HSE06. Another hybrid can give another gap, which the error bars don't cover.

Local fields differ between the axes, so they can change the birefringence by far more than its error bar here. A self-consistent response to a field includes them, and this spectrum doesn't.

Gaussians at a few k-points give the absorption just above the edge as separate bumps, and what they spill under the least direct gap is cut from ε₂ but kept in ε₁. So the onset and any thin film's efficiency are rough.

Transitions within an open shell (d–d or f–f), which are weak but can set a crystal's colour, aren't described by independent electrons. Nor are the multiplets and the pull of a hole left in such a shell, so an edge that starts on one is rough.



Further known sources of error: the limited number of empty bands; the mesh of k-points or wave vectors.

## The gap against temperature of CaCu5P4O16 in polymorph F2

Structure: F2-1 (P-1), 52 atoms, which stands for 53% of the polymorph's weight at 300 K; these results are for that ordering alone
Spins: collinear, with opposed sublattices (Cu↑, Cu↓, Cu↓, Cu↑, Cu↑, Cu↓, Cu↑, Cu↓, Cu↑, Cu↓), held fully ordered at every temperature; U − J: Cu 3.3 eV, from the calculation of the Hubbard U

Atoms move even at 0 K, and that moves the band edges. The shift is found here by freezing the motion. In a supercell every phonon is given its root mean square amplitude at a temperature, with a random sign, and DFT gives the levels of that one arrangement. Each pattern of signs is calculated forward and reversed, which cancels every term that is odd in the displacements, and several patterns show how much is left of the cross terms between modes. The same signs serve at every temperature. Freezing the atoms is sound between levels that lie far more than a phonon's energy apart, and is rough for closer ones.

The levels are from VASP with r²SCAN+rVV10+U at a cutoff of 500 eV. The density is summed at the one wave vector (¼, ¼, ¼) of the supercell, which can split degenerate levels a little, and the wave vectors of the band edges are added with no weight. The weighted point alone sets the Fermi level, so the occupations that VASP prints at the others mean nothing, and the edges are found by counting bands. Only differences from the same supercell at rest are used. A single edge's shift is measured from the cell's mean electrostatic potential, and only the gap's is free of that reference.

### The magnetic state

The crystal's own cell was first run in r²SCAN+rVV10+U with its moment free, at 600 eV and on a 5×5×1 mesh. VASP's last line, and its levels at the edges, were:

```
   1 F= -.47384718E+03 E0= -.47384718E+03  d E =-.115503E-28  mag=    -0.0000
 spin component 1
 k-point     3 :       0.4000    0.0000    0.0000
  band No.  band energies     occupation
    220       3.4731      1.00000
    221       3.6728      1.00000
    222       6.4335      0.00000
    223       6.4515      0.00000
 spin component 1
 k-point     1 :       0.0000    0.0000    0.0000
  band No.  band energies     occupation
    220       3.2472      1.00000
    221       3.3342      1.00000
    222       6.3587      0.00000
    223       6.3976      0.00000
```

The moments within the atoms' spheres, in μB, are +0.78 on Cu, −0.76 on Cu, −0.78 on Cu, +0.78 on Cu, +0.76 on Cu, −0.78 on Cu, +0.79 on Cu, −0.76 on Cu, +0.76 on Cu and −0.79 on Cu, and the gap is 2.686 eV. Every supercell is held at this cell's net moment, 0 μB for each cell in it, and takes these edges' wave vectors. The supercells' energies can't be compared with this one, as their cutoff and wave vectors differ.

### The supercells and their phonons

A displaced supercell samples only the phonons whose waves fit it, so it should be wide in every direction. Among the multiples of the cell of its size, the roundest was taken. There is no smaller one to check it against.

| Supercell | Atoms | Rows, in the cell's vectors | Lengths (Å) | Volume (Å³) |
| --- | --- | --- | --- | --- |
| Main | 52 | 1 0 0; 0 1 0; 0 0 1 | 4.80, 5.40, 24.11 | 583 |

The phonons come from PET-MAD, a potential learned from r²SCAN, which is the one meant here unless another is named, by displacements of 0.02 Å at DFT's lattice. Its atoms were first relaxed, and moved by at most 0.153 Å. The modes are then laid on DFT's own positions. All of that took 47 s of wall time on 16 virtual x86-64 CPUs (AMD EPYC), loading included. The main supercell has 153 modes besides the translations, all real. Their frequencies in THz are:

```
1.02 1.13 1.27 1.35 1.79 1.85 2.07 2.17 2.19 2.34 2.47 2.53 2.63 2.64 3.06 3.28
3.31 3.42 3.47 3.59 3.65 3.87 3.98 4.04 4.26 4.42 4.46 4.47 4.64 4.71 4.86 5.10
5.16 5.26 5.29 5.50 5.59 5.76 5.81 6.07 6.10 6.11 6.30 6.47 6.51 6.52 6.67 6.72
6.92 6.93 7.03 7.21 7.32 7.37 7.43 7.64 7.81 7.87 7.98 8.04 8.07 8.26 8.51 8.72
8.80 8.87 8.98 9.11 9.24 10.03 10.11 10.22 10.29 10.36 10.69 10.85 10.93 10.95 11.12 11.29
11.33 11.40 11.51 11.60 11.79 11.83 11.97 12.06 12.17 13.87 13.96 14.15 14.22 14.54 14.71 15.37
15.40 15.50 15.57 15.63 15.82 15.86 15.91 16.02 16.09 16.80 16.92 17.01 17.04 17.16 17.24 17.55
17.56 17.79 18.11 18.15 18.29 18.62 18.70 18.82 18.88 25.16 25.24 25.70 25.87 26.31 26.33 26.47
26.67 26.85 26.87 26.88 26.95 27.01 27.15 27.92 27.95 28.01 28.04 28.36 28.42 29.04 29.09 30.68
31.39 31.99 32.01 32.06 32.11 32.14 32.16 32.18 33.17
```

A mode of angular frequency ω has the mean square amplitude σ² = (ħ/2ω) coth(ħω/2kT), in coordinates weighted by the square root of the mass. Summed over the modes, that gives each element's root mean square displacement along one axis, in pm:

| T (K) | O | P | Ca | Cu |
| --- | --- | --- | --- | --- |
| 0 | 6.0 | 4.3 | 5.0 | 4.6 |
| 75 | 6.8 | 5.2 | 5.9 | 5.9 |
| 150 | 8.2 | 6.6 | 7.5 | 7.7 |
| 300 | 10.8 | 8.9 | 10.1 | 10.7 |
| 600 | 14.9 | 12.3 | 14.1 | 15.0 |

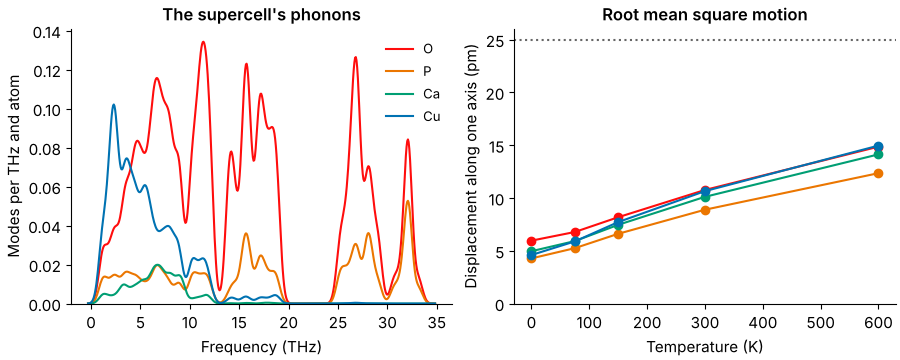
The phonons from which the supercell of 52 atoms is displaced, divided among the elements by their shares of each mode's kinetic energy (left), and each element's harmonic motion (right). Temperatures at which any element passes the dotted line aren't used.

Harmonic motion is taken as a guide only up to 25 pm, and the supercells are displaced as at 0, 300 and 600 K.

### The main supercell, of 52 atoms

At rest its 442 electrons fill 221 and 221 bands in the two spins. VASP's settings, its cycles and its levels round the gap were:

```
ENCUT = 500
EDIFF = 1.56e-05
NBANDS = 268
ISMEAR = 0
SIGMA = 0.02
ISPIN = 2
NUPDOWN = 0
LDAU = True
LDAUL = -1 -1 -1 2
LDAUU = 0.0 0.0 0.0 3.3
METAGGA = R2SCAN
LUSE_VDW = True
BPARAM = 11.95
CPARAM = 0.0093
ISYM = -1
```

```
       N       E                     dE             d eps       ncg     rms          rms(c)
DAV:   1     0.117931213093E+05    0.11793E+05   -0.20993E+05  3840   0.261E+03
DAV:   2     0.230103516275E+04   -0.94921E+04   -0.89548E+04  3975   0.113E+03
DAV:   3    -0.116782494330E+03   -0.24178E+04   -0.21977E+04  5655   0.709E+02
DAV:   4    -0.584153346381E+03   -0.46737E+03   -0.43480E+03  6390   0.399E+02
DAV:   5    -0.641717069981E+03   -0.57564E+02   -0.55766E+02  6480   0.161E+02
DAV:   6    -0.648725083137E+03   -0.70080E+01   -0.68782E+01  6480   0.487E+01    0.513E+01
DAV:   7    -0.506232409467E+03    0.14249E+03   -0.71709E+01  5400   0.707E+01    0.440E+01
DAV:   8    -0.497218903990E+03    0.90135E+01   -0.10337E+01  6465   0.291E+01    0.385E+01
DAV:   9    -0.472113979096E+03    0.25105E+02   -0.95787E+01  5865   0.120E+02    0.210E+01
DAV:  10    -0.472636244718E+03   -0.52227E+00   -0.22479E+01  6345   0.441E+01    0.185E+01
DAV:  11    -0.472526406771E+03    0.10984E+00   -0.78366E+00  4380   0.851E+01    0.116E+01
DAV:  12    -0.472808110236E+03   -0.28170E+00   -0.66151E+00  6105   0.244E+01    0.835E+00
DAV:  13    -0.474375860466E+03   -0.15678E+01   -0.16800E+00  6120   0.288E+01    0.605E+00
DAV:  14    -0.474201496057E+03    0.17436E+00   -0.11024E+00  6060   0.249E+01    0.337E+00
DAV:  15    -0.474156946390E+03    0.44550E-01   -0.49275E-01  6210   0.689E+00    0.180E+00
DAV:  16    -0.474194015673E+03   -0.37069E-01   -0.15155E-01  6045   0.962E+00    0.926E-01
DAV:  17    -0.474199262162E+03   -0.52465E-02   -0.55370E-02  6345   0.290E+00    0.746E-01
DAV:  18    -0.474197149880E+03    0.21123E-02   -0.85062E-03  6375   0.214E+00    0.494E-01
DAV:  19    -0.474198717306E+03   -0.15674E-02   -0.10577E-02  5835   0.179E+00    0.430E-01
DAV:  20    -0.474197066971E+03    0.16503E-02   -0.45754E-03  5445   0.156E+00    0.270E-01
DAV:  21    -0.474196442246E+03    0.62472E-03   -0.35842E-03  6105   0.116E+00    0.132E-01
DAV:  22    -0.474196370824E+03    0.71422E-04   -0.23041E-03  6075   0.439E-01    0.105E-01
DAV:  23    -0.474196170020E+03    0.20080E-03   -0.30188E-04  5580   0.400E-01    0.746E-02
DAV:  24    -0.474195950455E+03    0.21957E-03   -0.45423E-04  5715   0.347E-01    0.611E-02
DAV:  25    -0.474195949858E+03    0.59669E-06   -0.33190E-04  5115   0.269E-01    0.475E-02
DAV:  26    -0.474195982417E+03   -0.32558E-04   -0.13862E-04  3555   0.142E-01    0.347E-02
DAV:  27    -0.474196067160E+03   -0.84744E-04   -0.17374E-04  4455   0.138E-01    0.381E-02
DAV:  28    -0.474196054681E+03    0.12480E-04   -0.20358E-05  2520   0.723E-02
   1 F= -.47419605E+03 E0= -.47419605E+03  d E =-.505361-105  mag=     0.0000
```

```
 spin component 1
 k-point     2 :       0.4000    0.0000    0.0000
  band No.  band energies     occupation
    216       3.1661      1.00000
    217       3.2003      1.00000
    218       3.2321      1.00000
    219       3.2952      1.00000
    220       3.4683      1.00000
    221       3.6634      0.99391
    222       6.4481      0.00000
    223       6.4707      0.00000
    224       6.4953      0.00000
    225       6.6041      0.00000
    226       6.6563      0.00000
    227      10.2190      0.00000
 spin component 1
 k-point     3 :       0.0000    0.0000    0.0000
  band No.  band energies     occupation
    216       2.9870      1.00000
    217       3.1554      1.00000
    218       3.1736      1.00000
    219       3.1990      1.00000
    220       3.2613      1.00000
    221       3.3498      1.00000
    222       6.3659      0.00000
    223       6.4047      0.00000
    224       6.4796      0.00000
    225       6.5790      0.00000
    226       6.6921      0.00000
    227       8.5050      0.00000
```

In the supercell's zone the valence edge lies at (0.4, 0, 0) in spin 1 (the other spin's is within 10 meV), and the conduction edge at Γ in spin 1 (the other spin's is within 10 meV). The gap at rest is 6.3659 − 3.6634 = 2.7025 eV, the energy is −474.1961 eV, and the root mean square force 0.095 eV/Å.

Vibrations mix levels that are closer than a phonon's energy, which here reaches 137 meV. So each edge is followed as the mean of a group of levels, cut off at the widest spacing that starts within 100 meV of the edge and ends beyond 35 meV. That is one level for the valence edge, at 3.6634 eV, and the mean of 2 levels within 0.039 eV for the conduction edge, at 6.3853 eV. Their separation at rest is 2.7219 eV, and its change is taken as the gap's shift.

#### Main supercell at 0 K

Pattern 1, forward: 28 cycles, energy −471.7155 eV, root mean square force 1.194 eV/Å.

```
 spin component 1
 k-point     2 :       0.4000    0.0000    0.0000
  band No.  band energies     occupation
    216       3.2443      1.00000
    217       3.2898      1.00000
    218       3.3378      1.00000
    219       3.3787      1.00000
    220       3.5490      1.00000
    221       3.8544      1.00000
    222       5.6790      0.00000
    223       6.2588      0.00000
    224       6.5079      0.00000
    225       6.6164      0.00000
    226       6.9111      0.00000
    227       9.6745      0.00000
 spin component 1
 k-point     3 :       0.0000    0.0000    0.0000
  band No.  band energies     occupation
    216       2.9932      1.00000
    217       3.0766      1.00000
    218       3.1849      1.00000
    219       3.3349      1.00000
    220       3.4971      1.00000
    221       3.7172      1.00000
    222       5.5387      0.00000
    223       6.1309      0.00000
    224       6.3926      0.00000
    225       6.6989      0.00000
    226       7.0177      0.00000
    227       8.0318      0.00000
```

Pattern 1, reversed: 22 cycles, energy −471.7579 eV, root mean square force 1.320 eV/Å.

```
 spin component 1
 k-point     2 :       0.4000    0.0000    0.0000
  band No.  band energies     occupation
    216       3.4968      1.00000
    217       3.5265      1.00000
    218       3.6547      1.00000
    219       3.7956      1.00000
    220       3.8854      1.00000
    221       4.2456      0.02101
    222       6.0101      0.00000
    223       6.4394      0.00000
    224       6.5648      0.00000
    225       6.7749      0.00000
    226       7.4593      0.00000
    227       9.4248      0.00000
 spin component 1
 k-point     3 :       0.0000    0.0000    0.0000
  band No.  band energies     occupation
    216       3.4408      1.00000
    217       3.4760      1.00000
    218       3.5874      1.00000
    219       3.6886      1.00000
    220       3.7899      1.00000
    221       3.9321      1.00000
    222       6.0734      0.00000
    223       6.3398      0.00000
    224       6.6253      0.00000
    225       6.7126      0.00000
    226       7.3460      0.00000
    227       8.1804      0.00000
```

Pattern 2, forward: 30 cycles, energy −471.7297 eV, root mean square force 1.245 eV/Å.

```
 spin component 1
 k-point     2 :       0.4000    0.0000    0.0000
  band No.  band energies     occupation
    216       3.3963      1.00000
    217       3.5087      1.00000
    218       3.6013      1.00000
    219       3.6857      1.00000
    220       3.8017      1.00000
    221       4.0104      0.00006
    222       5.6818      0.00000
    223       6.4150      0.00000
    224       6.7176      0.00000
    225       6.9301      0.00000
    226       7.1501      0.00000
    227       9.8970      0.00000
 spin component 1
 k-point     3 :       0.0000    0.0000    0.0000
  band No.  band energies     occupation
    216       3.3314      1.00000
    217       3.4168      1.00000
    218       3.5013      1.00000
    219       3.5656      1.00000
    220       3.6797      1.00000
    221       3.8395      1.00000
    222       5.7276      0.00000
    223       6.5055      0.00000
    224       6.5996      0.00000
    225       6.8768      0.00000
    226       6.9624      0.00000
    227       8.3268      0.00000
```

Pattern 2, reversed: 30 cycles, energy −471.5964 eV, root mean square force 1.348 eV/Å.

```
 spin component 1
 k-point     2 :       0.4000    0.0000    0.0000
  band No.  band energies     occupation
    216       3.2553      1.00000
    217       3.3034      1.00000
    218       3.3880      1.00000
    219       3.4835      1.00000
    220       3.5058      1.00000
    221       3.6920      1.00000
    222       5.9336      0.00000
    223       6.1291      0.00000
    224       6.2387      0.00000
    225       6.7366      0.00000
    226       7.2842      0.00000
    227       9.9352      0.00000
 spin component 1
 k-point     3 :       0.0000    0.0000    0.0000
  band No.  band energies     occupation
    216       3.0364      1.00000
    217       3.1178      1.00000
    218       3.2869      1.00000
    219       3.3438      1.00000
    220       3.3916      1.00000
    221       3.6310      1.00000
    222       5.8945      0.00000
    223       5.9696      0.00000
    224       6.1205      0.00000
    225       6.7956      0.00000
    226       7.4171      0.00000
    227       8.2396      0.00000
```

Pattern 3, forward: 31 cycles, energy −471.7425 eV, root mean square force 1.190 eV/Å.

```
 spin component 1
 k-point     2 :       0.4000    0.0000    0.0000
  band No.  band energies     occupation
    216       3.2364      1.00000
    217       3.3115      1.00000
    218       3.3476      1.00000
    219       3.4199      1.00000
    220       3.4963      1.00000
    221       3.6015      1.00000
    222       6.0325      0.00000
    223       6.4037      0.00000
    224       6.5751      0.00000
    225       6.5912      0.00000
    226       7.0262      0.00000
    227      10.0915      0.00000
 spin component 1
 k-point     3 :       0.0000    0.0000    0.0000
  band No.  band energies     occupation
    216       3.0658      1.00000
    217       3.1398      1.00000
    218       3.1870      1.00000
    219       3.2987      1.00000
    220       3.4409      1.00000
    221       3.5800      1.00000
    222       5.9486      0.00000
    223       6.4656      0.00000
    224       6.4966      0.00000
    225       6.5011      0.00000
    226       7.0774      0.00000
    227       8.4078      0.00000
```

Pattern 3, reversed: 29 cycles, energy −471.8900 eV, root mean square force 1.170 eV/Å.

```
 spin component 1
 k-point     2 :       0.4000    0.0000    0.0000
  band No.  band energies     occupation
    216       3.2137      1.00000
    217       3.2862      1.00000
    218       3.4637      1.00000
    219       3.4861      1.00000
    220       3.6342      1.00000
    221       4.0447      0.00000
    222       6.1118      0.00000
    223       6.3463      0.00000
    224       6.5041      0.00000
    225       6.5252      0.00000
    226       7.0546      0.00000
    227      10.0590      0.00000
 spin component 1
 k-point     3 :       0.0000    0.0000    0.0000
  band No.  band energies     occupation
    216       3.1470      1.00000
    217       3.2333      1.00000
    218       3.2644      1.00000
    219       3.3247      1.00000
    220       3.5442      1.00000
    221       3.6755      1.00000
    222       6.1858      0.00000
    223       6.2317      0.00000
    224       6.4116      0.00000
    225       6.5946      0.00000
    226       6.9184      0.00000
    227       8.3436      0.00000
```

| Pattern | Separation, forward (eV) | Reversed (eV) | Their mean (eV) | Less that at rest (meV) | Valence edge's shift (meV) | Conduction edge's shift (meV) |
| --- | --- | --- | --- | --- | --- | --- |
| 1 | 1.9804 | 1.9610 | 1.9707 | −751.2 | +386.6 | −364.6 |
| 2 | 2.1062 | 2.2401 | 2.1731 | −548.8 | +187.8 | −361.0 |
| 3 | 2.6056 | 2.1641 | 2.3848 | −337.1 | +159.7 | −177.4 |

The mean shift of the gap is −545.7 meV, with a standard error of 119.6 meV over the 3 patterns.

#### Main supercell at 300 K

Pattern 1, forward: 27 cycles, energy −470.8097 eV, root mean square force 1.255 eV/Å.

```
 spin component 1
 k-point     2 :       0.4000    0.0000    0.0000
  band No.  band energies     occupation
    216       3.3155      1.00000
    217       3.3429      1.00000
    218       3.4695      1.00000
    219       3.5487      1.00000
    220       3.5748      1.00000
    221       3.8599      1.00000
    222       5.4291      0.00000
    223       6.1111      0.00000
    224       6.4687      0.00000
    225       6.5351      0.00000
    226       7.0081      0.00000
    227       9.4803      0.00000
 spin component 1
 k-point     3 :       0.0000    0.0000    0.0000
  band No.  band energies     occupation
    216       3.0857      1.00000
    217       3.1943      1.00000
    218       3.2898      1.00000
    219       3.4570      1.00000
    220       3.4934      1.00000
    221       3.7397      1.00000
    222       5.2827      0.00000
    223       5.9986      0.00000
    224       6.3667      0.00000
    225       6.5758      0.00000
    226       7.1022      0.00000
    227       7.8591      0.00000
```

Pattern 1, reversed: 27 cycles, energy −470.6112 eV, root mean square force 1.419 eV/Å.

```
 spin component 1
 k-point     2 :       0.4000    0.0000    0.0000
  band No.  band energies     occupation
    216       3.5826      1.00000
    217       3.6573      1.00000
    218       3.7378      1.00000
    219       3.9014      1.00000
    220       4.0339      1.00000
    221       4.3350      0.86893
    222       5.8404      0.00000
    223       6.4215      0.00000
    224       6.6263      0.00000
    225       6.8088      0.00000
    226       7.7142      0.00000
    227       9.2392      0.00000
 spin component 1
 k-point     3 :       0.0000    0.0000    0.0000
  band No.  band energies     occupation
    216       3.5054      1.00000
    217       3.5999      1.00000
    218       3.7108      1.00000
    219       3.8362      1.00000
    220       3.8996      1.00000
    221       4.0236      1.00000
    222       5.9005      0.00000
    223       6.3218      0.00000
    224       6.6944      0.00000
    225       6.7609      0.00000
    226       7.5917      0.00000
    227       8.0583      0.00000
```

Pattern 2, forward: 29 cycles, energy −470.7581 eV, root mean square force 1.305 eV/Å.

```
 spin component 1
 k-point     2 :       0.4000    0.0000    0.0000
  band No.  band energies     occupation
    216       3.4130      1.00000
    217       3.5636      1.00000
    218       3.7196      1.00000
    219       3.7580      1.00000
    220       3.8957      1.00000
    221       4.0574      1.00000
    222       5.5313      0.00000
    223       6.5215      0.00000
    224       6.7734      0.00000
    225       6.9125      0.00000
    226       7.1162      0.00000
    227       9.7649      0.00000
 spin component 1
 k-point     3 :       0.0000    0.0000    0.0000
  band No.  band energies     occupation
    216       3.4138      1.00000
    217       3.4953      1.00000
    218       3.5165      1.00000
    219       3.5890      1.00000
    220       3.7704      1.00000
    221       3.9444      1.00000
    222       5.5679      0.00000
    223       6.6151      0.00000
    224       6.6805      0.00000
    225       6.8396      0.00000
    226       6.9360      0.00000
    227       8.2349      0.00000
```

Pattern 2, reversed: 30 cycles, energy −470.5581 eV, root mean square force 1.410 eV/Å.

```
 spin component 1
 k-point     2 :       0.4000    0.0000    0.0000
  band No.  band energies     occupation
    216       3.2683      1.00000
    217       3.4267      1.00000
    218       3.4495      1.00000
    219       3.4928      1.00000
    220       3.6684      1.00000
    221       3.8550      1.00000
    222       5.8946      0.00000
    223       6.0933      0.00000
    224       6.1175      0.00000
    225       6.5970      0.00000
    226       7.4700      0.00000
    227       9.7803      0.00000
 spin component 1
 k-point     3 :       0.0000    0.0000    0.0000
  band No.  band energies     occupation
    216       3.1296      1.00000
    217       3.1799      1.00000
    218       3.2758      1.00000
    219       3.4771      1.00000
    220       3.5900      1.00000
    221       3.8382      1.00000
    222       5.8896      0.00000
    223       5.9634      0.00000
    224       5.9825      0.00000
    225       6.6356      0.00000
    226       7.6100      0.00000
    227       8.1219      0.00000
```

Pattern 3, forward: 28 cycles, energy −470.7190 eV, root mean square force 1.260 eV/Å.

```
 spin component 1
 k-point     2 :       0.4000    0.0000    0.0000
  band No.  band energies     occupation
    216       3.2486      1.00000
    217       3.3271      1.00000
    218       3.3481      1.00000
    219       3.4236      1.00000
    220       3.5084      1.00000
    221       3.6135      1.00000
    222       5.9758      0.00000
    223       6.4386      0.00000
    224       6.5078      0.00000
    225       6.5564      0.00000
    226       7.0499      0.00000
    227      10.0421      0.00000
 spin component 1
 k-point     3 :       0.0000    0.0000    0.0000
  band No.  band energies     occupation
    216       3.0760      1.00000
    217       3.1746      1.00000
    218       3.2091      1.00000
    219       3.3477      1.00000
    220       3.4435      1.00000
    221       3.5930      1.00000
    222       5.9059      0.00000
    223       6.4031      0.00000
    224       6.4701      0.00000
    225       6.5355      0.00000
    226       7.0885      0.00000
    227       8.3517      0.00000
```

Pattern 3, reversed: 29 cycles, energy −471.0111 eV, root mean square force 1.214 eV/Å.

```
 spin component 1
 k-point     2 :       0.4000    0.0000    0.0000
  band No.  band energies     occupation
    216       3.2681      1.00000
    217       3.3150      1.00000
    218       3.5165      1.00000
    219       3.5216      1.00000
    220       3.7300      1.00000
    221       4.1108      0.00000
    222       5.9973      0.00000
    223       6.3741      0.00000
    224       6.4412      0.00000
    225       6.5468      0.00000
    226       7.0929      0.00000
    227       9.9911      0.00000
 spin component 1
 k-point     3 :       0.0000    0.0000    0.0000
  band No.  band energies     occupation
    216       3.2035      1.00000
    217       3.3075      1.00000
    218       3.3226      1.00000
    219       3.3629      1.00000
    220       3.5424      1.00000
    221       3.7737      1.00000
    222       6.0889      0.00000
    223       6.2271      0.00000
    224       6.4647      0.00000
    225       6.5009      0.00000
    226       6.9397      0.00000
    227       8.3140      0.00000
```

| Pattern | Separation, forward (eV) | Reversed (eV) | Their mean (eV) | Less that at rest (meV) | Valence edge's shift (meV) | Conduction edge's shift (meV) |
| --- | --- | --- | --- | --- | --- | --- |
| 1 | 1.7807 | 1.7762 | 1.7785 | −943.4 | +434.1 | −509.4 |
| 2 | 2.0341 | 2.0715 | 2.0528 | −669.1 | +292.8 | −376.3 |
| 3 | 2.5410 | 2.0472 | 2.2941 | −427.8 | +198.7 | −229.0 |

The mean shift of the gap is −680.1 meV, with a standard error of 149.0 meV over the 3 patterns.

#### Main supercell at 600 K

Pattern 1, forward: 30 cycles, energy −468.8862 eV, root mean square force 1.451 eV/Å.

```
 spin component 1
 k-point     2 :       0.4000    0.0000    0.0000
  band No.  band energies     occupation
    216       3.3832      1.00000
    217       3.4991      1.00000
    218       3.6420      1.00000
    219       3.6663      1.00000
    220       3.7618      1.00000
    221       3.9180      1.00000
    222       5.0981      0.00000
    223       5.9555      0.00000
    224       6.4086      0.00000
    225       6.5082      0.00000
    226       7.1418      0.00000
    227       9.1699      0.00000
 spin component 1
 k-point     3 :       0.0000    0.0000    0.0000
  band No.  band energies     occupation
    216       3.1776      1.00000
    217       3.3858      1.00000
    218       3.4595      1.00000
    219       3.5312      1.00000
    220       3.6479      1.00000
    221       3.8246      1.00000
    222       4.9417      0.00000
    223       5.8751      0.00000
    224       6.3247      0.00000
    225       6.5060      0.00000
    226       7.2204      0.00000
    227       7.5964      0.00000
```

Pattern 1, reversed: 27 cycles, energy −468.4057 eV, root mean square force 1.675 eV/Å.

```
 spin component 1
 k-point     2 :       0.4000    0.0000    0.0000
  band No.  band energies     occupation
    216       3.7777      1.00000
    217       3.8402      1.00000
    218       3.9065      1.00000
    219       4.0818      1.00000
    220       4.2232      1.00000
    221       4.5205      1.00000
    222       5.6243      0.00000
    223       6.3958      0.00000
    224       6.6074      0.00000
    225       6.7766      0.00000
    226       8.0241      0.00000
    227       8.9999      0.00000
 spin component 1
 k-point     3 :       0.0000    0.0000    0.0000
  band No.  band energies     occupation
    216       3.6612      1.00000
    217       3.7608      1.00000
    218       3.8599      1.00000
    219       4.0626      1.00000
    220       4.0911      1.00000
    221       4.2050      1.00000
    222       5.6733      0.00000
    223       6.2915      0.00000
    224       6.6708      0.00000
    225       6.7268      0.00000
    226       7.8671      0.00000
    227       7.9063      0.00000
```

Pattern 2, forward: 29 cycles, energy −468.7452 eV, root mean square force 1.523 eV/Å.

```
 spin component 1
 k-point     2 :       0.4000    0.0000    0.0000
  band No.  band energies     occupation
    216       3.6022      1.00000
    217       3.6865      1.00000
    218       3.8068      1.00000
    219       3.9052      1.00000
    220       4.0296      1.00000
    221       4.1791      1.00000
    222       5.2939      0.00000
    223       6.6162      0.00000
    224       6.8200      0.00000
    225       6.9170      0.00000
    226       7.1430      0.00000
    227       9.5762      0.00000
 spin component 1
 k-point     3 :       0.0000    0.0000    0.0000
  band No.  band energies     occupation
    216       3.5328      1.00000
    217       3.6211      1.00000
    218       3.6503      1.00000
    219       3.6891      1.00000
    220       3.9498      1.00000
    221       4.1088      1.00000
    222       5.3175      0.00000
    223       6.6984      0.00000
    224       6.7373      0.00000
    225       6.8546      0.00000
    226       6.9626      0.00000
    227       8.0742      0.00000
```

Pattern 2, reversed: 29 cycles, energy −468.4260 eV, root mean square force 1.631 eV/Å.

```
 spin component 1
 k-point     2 :       0.4000    0.0000    0.0000
  band No.  band energies     occupation
    216       3.3868      1.00000
    217       3.4566      1.00000
    218       3.5136      1.00000
    219       3.7318      1.00000
    220       3.9091      1.00000
    221       4.1030      1.00000
    222       5.7771      0.00000
    223       5.9283      0.00000
    224       6.0436      0.00000
    225       6.4425      0.00000
    226       7.7084      0.00000
    227       9.5365      0.00000
 spin component 1
 k-point     3 :       0.0000    0.0000    0.0000
  band No.  band energies     occupation
    216       3.2635      1.00000
    217       3.3025      1.00000
    218       3.5303      1.00000
    219       3.6785      1.00000
    220       3.8808      1.00000
    221       4.1577      1.00000
    222       5.7936      0.00000
    223       5.8553      0.00000
    224       5.8889      0.00000
    225       6.4579      0.00000
    226       7.8539      0.00000
    227       7.9371      0.00000
```

Pattern 3, forward: 27 cycles, energy −468.7086 eV, root mean square force 1.467 eV/Å.

```
 spin component 1
 k-point     2 :       0.4000    0.0000    0.0000
  band No.  band energies     occupation
    216       3.2689      1.00000
    217       3.4050      1.00000
    218       3.4297      1.00000
    219       3.4704      1.00000
    220       3.5667      1.00000
    221       3.7101      1.00000
    222       5.8254      0.00000
    223       6.3898      0.00000
    224       6.4425      0.00000
    225       6.5586      0.00000
    226       7.1144      0.00000
    227       9.9116      0.00000
 spin component 1
 k-point     3 :       0.0000    0.0000    0.0000
  band No.  band energies     occupation
    216       3.2162      1.00000
    217       3.2330      1.00000
    218       3.2778      1.00000
    219       3.4291      1.00000
    220       3.5066      1.00000
    221       3.6852      1.00000
    222       5.7590      0.00000
    223       6.3011      0.00000
    224       6.4756      0.00000
    225       6.5228      0.00000
    226       7.1378      0.00000
    227       8.2402      0.00000
```

Pattern 3, reversed: 29 cycles, energy −469.1343 eV, root mean square force 1.408 eV/Å.

```
 spin component 1
 k-point     2 :       0.4000    0.0000    0.0000
  band No.  band energies     occupation
    216       3.3549      1.00000
    217       3.4054      1.00000
    218       3.5444      1.00000
    219       3.6420      1.00000
    220       3.8695      1.00000
    221       4.2411      1.00000
    222       5.8053      0.00000
    223       6.3620      0.00000
    224       6.3649      0.00000
    225       6.6057      0.00000
    226       7.1861      0.00000
    227       9.8284      0.00000
 spin component 1
 k-point     3 :       0.0000    0.0000    0.0000
  band No.  band energies     occupation
    216       3.3050      1.00000
    217       3.4077      1.00000
    218       3.4325      1.00000
    219       3.4915      1.00000
    220       3.6252      1.00000
    221       3.9360      1.00000
    222       5.8913      0.00000
    223       6.2027      0.00000
    224       6.4098      0.00000
    225       6.5360      0.00000
    226       7.0211      0.00000
    227       8.2121      0.00000
```

| Pattern | Separation, forward (eV) | Reversed (eV) | Their mean (eV) | Less that at rest (meV) | Valence edge's shift (meV) | Conduction edge's shift (meV) |
| --- | --- | --- | --- | --- | --- | --- |
| 1 | 1.4904 | 1.4619 | 1.4762 | −1245.7 | +555.9 | −689.9 |
| 2 | 1.8289 | 1.7214 | 1.7752 | −946.7 | +477.6 | −469.1 |
| 3 | 2.3199 | 1.8059 | 2.0629 | −659.0 | +312.2 | −346.8 |

The mean shift of the gap is −950.5 meV, with a standard error of 169.4 meV over the 3 patterns.

### Wider groups of levels

Displacements also make the edge's levels repel those a little further out. That narrows the gap in the real crystal too, but a supercell holds only a few of those levels, and one that happens to lie close can push far too hard. In a flat band the outermost level is also just that of the site which the displacements favour most. The mean of a wider group, cut off at the widest spacing between 0.15 and 0.35 eV from the edge, has none of these effects among its own levels, real or not, though it keeps those with deeper ones, and may take in other bands that move differently. Its difference from the edge's own shift is counted as an error. In the main supercell the wide groups have 1 and 5 of the valence and conduction levels, whose means lie 2.8409 eV apart at rest.

| Supercell | T (K) | Pattern | Separation, forward (eV) | Reversed (eV) | Their mean less that at rest (meV) |
| --- | --- | --- | --- | --- | --- |
| Main | 0 | 1 | 2.5014 | 2.3738 | −403.3 |
| Main | 0 | 2 | 2.5240 | 2.7475 | −205.1 |
| Main | 0 | 3 | 2.8964 | 2.4237 | −180.8 |
| Main | 300 | 1 | 2.4053 | 2.3189 | −478.8 |
| Main | 300 | 2 | 2.4704 | 2.5612 | −325.0 |
| Main | 300 | 3 | 2.8671 | 2.3335 | −240.6 |
| Main | 600 | 1 | 2.2556 | 2.1254 | −650.4 |
| Main | 600 | 2 | 2.3350 | 2.2669 | −539.9 |
| Main | 600 | 3 | 2.7292 | 2.1711 | −390.7 |

### The amplitudes against DFT's forces

The displaced supercells also test the amplitudes. DFT's forces F do the work W = −F·u against the displacements u, which for harmonic motion is twice the energy E above rest. So 2E − W/2 is the quadratic part of DFT's energy, which should equal the potential's harmonic energy, and W/2 − E is the quartic part.

| T (K) | Pattern | Potential's harmonic energy (eV) | E, mean of the pair (eV) | W, mean of the pair (eV) | Quadratic part (eV) | Quartic part (eV) |
| --- | --- | --- | --- | --- | --- | --- |
| 0 | 1 | 2.099 | 2.459 | 4.926 | 2.456 | 0.004 |
| 0 | 2 | 2.099 | 2.533 | 5.073 | 2.530 | 0.003 |
| 0 | 3 | 2.099 | 2.380 | 4.782 | 2.368 | 0.011 |
| 300 | 1 | 2.875 | 3.486 | 7.015 | 3.464 | 0.022 |
| 300 | 2 | 2.875 | 3.538 | 7.128 | 3.512 | 0.026 |
| 300 | 3 | 2.875 | 3.331 | 6.712 | 3.306 | 0.025 |
| 600 | 1 | 4.473 | 5.550 | 11.338 | 5.431 | 0.119 |
| 600 | 2 | 4.473 | 5.610 | 11.438 | 5.502 | 0.108 |
| 600 | 3 | 4.473 | 5.275 | 10.710 | 5.194 | 0.080 |

The mean work over twice the potential's mean harmonic energy is r = 1.174 at 0 K, r = 1.209 at 300 K and r = 1.248 at 600 K. A ratio above 1, from either part, means that DFT's own amplitudes would be smaller. Their squares, and with them the shift, go as 1/√r at 0 K and nearer to 1/r when warm.

### Polar waves longer than the supercell

A periodic supercell holds no wave longer than itself, and so misses the long-range field of those longitudinal optical phonons, which binds a free electron and a free hole. That part is added by Fröhlich's model, to lowest order, over a sphere of wave vectors with the volume of the supercell's zone. Its radius is q = (6π²/583)^(1/3) = 0.4665 Å⁻¹. A phonon of energy ħω and strength s moves an edge of mass m into the gap by s (e²k/π) [(n + 1) arctan(q/k) + (n/2) ln|(q − k)/(q + k)|], where k = √(2mω/ħ), n is its Bose occupation and e² = 14.400 eV Å. The second term, for absorption, works against the first, so this part need not grow on warming. Its singularity at q = k is rounded off over a tenth of k.

The phonons and strengths are the poles of the inverse of the direction-averaged permittivity, from this structure's Born charges, modes at Γ and electronic permittivity, ε∞ = 3.178. Those three are taken from the calculation of the permittivity and Born charges, by perturbation theory and finite displacements. The strengths add up to 0.1823, which is 1/ε∞ less the inverse of the static permittivity. The bands' curvatures are second differences of VASP's r²SCAN levels in the relaxed structure, at each edge and 0.05 Å⁻¹ to either side of it:

| Inverse mass (1/mₑ) | Along x | Along y | Along z |
| --- | --- | --- | --- |
| Holes | 0.383 | 0.373 | 0.031 |
| Electrons | 0.346 | 0.325 | −0.079 |

The masses are the inverses of these, and are capped at 50 electron masses. An inverse mass under 0.1 means that the level moves by under 1 meV over that step, or the wrong way, so it shows little more than that the band is flat there. The formula is averaged over 400 directions d, along each of which the inverse mass is the sum of d²/m over x, y and z. Those masses are from a run without a U that started from parallel spins, and the permittivity has its own calculation's spin order and U, so they need not be of the supercell's electronic state.

| Phonon (meV) | Strength s | Hole at 0 K (meV) | Electron at 0 K (meV) | Hole at 300 K (meV) | Electron at 300 K (meV) | Hole at 600 K (meV) | Electron at 600 K (meV) |
| --- | --- | --- | --- | --- | --- | --- | --- |
| 10.09 | 0.0001 | 0.1 | 0.1 | 0.3 | 0.3 | 0.5 | 0.5 |
| 10.15 | 0.0004 | 0.3 | 0.3 | 0.7 | 0.8 | 1.3 | 1.3 |
| 11.83 | 0.0005 | 0.3 | 0.4 | 0.8 | 0.8 | 1.4 | 1.4 |
| 13.53 | 0.0048 | 3.6 | 3.8 | 7.5 | 7.7 | 12.5 | 12.7 |
| 14.04 | 0.0006 | 0.4 | 0.5 | 0.9 | 0.9 | 1.5 | 1.5 |
| 14.73 | 0.0009 | 0.7 | 0.7 | 1.4 | 1.4 | 2.2 | 2.2 |
| 15.77 | 0.0005 | 0.4 | 0.4 | 0.7 | 0.7 | 1.1 | 1.1 |
| 16.84 | 0.0035 | 2.9 | 3.0 | 5.1 | 5.2 | 8.1 | 8.1 |
| 17.45 | 0.0004 | 0.3 | 0.3 | 0.6 | 0.6 | 0.9 | 0.9 |
| 20.71 | 0.0146 | 13.0 | 13.7 | 19.9 | 20.2 | 30.1 | 29.9 |
| 21.79 | 0.0009 | 0.8 | 0.8 | 1.2 | 1.2 | 1.8 | 1.8 |
| 25.62 | 0.0040 | 3.8 | 4.0 | 5.1 | 5.2 | 7.3 | 7.2 |
| 26.10 | 0.0005 | 0.5 | 0.5 | 0.6 | 0.6 | 0.8 | 0.8 |
| 26.53 | 0.0003 | 0.3 | 0.3 | 0.4 | 0.4 | 0.6 | 0.6 |
| 27.45 | 0.0011 | 1.1 | 1.1 | 1.4 | 1.4 | 1.9 | 1.9 |
| 29.69 | 0.0003 | 0.3 | 0.3 | 0.4 | 0.4 | 0.5 | 0.5 |
| 32.39 | 0.0036 | 3.8 | 4.0 | 4.5 | 4.7 | 6.0 | 6.0 |
| 32.88 | 0.0008 | 0.8 | 0.9 | 1.0 | 1.0 | 1.3 | 1.3 |
| 34.63 | 0.0003 | 0.3 | 0.3 | 0.4 | 0.4 | 0.5 | 0.5 |
| 35.08 | 0.0018 | 1.9 | 2.0 | 2.2 | 2.3 | 2.8 | 2.8 |
| 37.16 | 0.0044 | 4.8 | 5.0 | 5.4 | 5.6 | 6.8 | 6.9 |
| 40.33 | 0.0086 | 9.6 | 10.1 | 10.7 | 11.1 | 13.1 | 13.2 |
| 40.91 | 0.0069 | 7.8 | 8.1 | 8.6 | 8.9 | 10.5 | 10.6 |
| 42.90 | 0.0032 | 3.7 | 3.8 | 4.0 | 4.1 | 4.8 | 4.9 |
| 45.83 | 0.0014 | 1.6 | 1.7 | 1.8 | 1.8 | 2.1 | 2.1 |
| 47.35 | 0.0087 | 10.2 | 10.6 | 10.9 | 11.3 | 12.7 | 12.8 |
| 48.24 | 0.0014 | 1.6 | 1.7 | 1.7 | 1.8 | 2.0 | 2.0 |
| 48.68 | 0.0012 | 1.4 | 1.4 | 1.5 | 1.5 | 1.7 | 1.7 |
| 49.39 | 0.0024 | 2.8 | 2.9 | 3.0 | 3.1 | 3.4 | 3.5 |
| 49.78 | 0.0011 | 1.3 | 1.3 | 1.4 | 1.4 | 1.6 | 1.6 |
| 51.16 | 0.0034 | 4.1 | 4.2 | 4.3 | 4.4 | 4.9 | 4.9 |
| 52.92 | 0.0080 | 9.7 | 10.1 | 10.2 | 10.5 | 11.5 | 11.6 |
| 61.35 | 0.0004 | 0.5 | 0.5 | 0.5 | 0.5 | 0.5 | 0.5 |
| 62.80 | 0.0001 | 0.2 | 0.2 | 0.2 | 0.2 | 0.2 | 0.2 |
| 63.91 | 0.0010 | 1.3 | 1.4 | 1.3 | 1.4 | 1.4 | 1.5 |
| 66.61 | 0.0008 | 1.0 | 1.0 | 1.0 | 1.0 | 1.1 | 1.1 |
| 67.64 | 0.0003 | 0.4 | 0.4 | 0.4 | 0.4 | 0.4 | 0.4 |
| 68.34 | 0.0003 | 0.4 | 0.4 | 0.4 | 0.4 | 0.4 | 0.4 |
| 69.72 | 0.0016 | 2.1 | 2.2 | 2.2 | 2.2 | 2.3 | 2.3 |
| 70.62 | 0.0019 | 2.5 | 2.6 | 2.6 | 2.6 | 2.7 | 2.7 |
| 75.32 | 0.0016 | 2.2 | 2.2 | 2.2 | 2.3 | 2.3 | 2.3 |
| 75.56 | 0.0006 | 0.8 | 0.8 | 0.8 | 0.8 | 0.8 | 0.8 |
| 75.93 | 0.0020 | 2.7 | 2.8 | 2.8 | 2.9 | 2.9 | 2.9 |
| 77.42 | 0.0002 | 0.3 | 0.3 | 0.3 | 0.3 | 0.3 | 0.3 |
| 78.89 | 0.0054 | 7.3 | 7.6 | 7.4 | 7.6 | 7.6 | 7.8 |
| 80.62 | 0.0004 | 0.5 | 0.5 | 0.5 | 0.5 | 0.5 | 0.5 |
| 82.50 | 0.0121 | 16.7 | 17.3 | 16.8 | 17.3 | 17.2 | 17.5 |
| 114.95 | 0.0025 | 3.7 | 3.8 | 3.7 | 3.8 | 3.7 | 3.7 |
| 115.44 | 0.0003 | 0.4 | 0.4 | 0.4 | 0.4 | 0.4 | 0.4 |
| 117.88 | 0.0003 | 0.5 | 0.5 | 0.5 | 0.5 | 0.5 | 0.5 |
| 120.07 | 0.0026 | 4.0 | 4.1 | 4.0 | 4.1 | 3.9 | 4.0 |
| 123.42 | 0.0004 | 0.6 | 0.7 | 0.6 | 0.7 | 0.6 | 0.6 |
| 124.77 | 0.0005 | 0.7 | 0.7 | 0.7 | 0.7 | 0.7 | 0.7 |
| 127.29 | 0.0079 | 12.1 | 12.4 | 12.0 | 12.4 | 11.9 | 12.2 |
| 131.14 | 0.0057 | 8.8 | 9.0 | 8.8 | 9.0 | 8.7 | 8.8 |
| 135.60 | 0.0018 | 2.7 | 2.8 | 2.7 | 2.8 | 2.7 | 2.7 |
| 138.90 | 0.0020 | 3.1 | 3.2 | 3.1 | 3.2 | 3.1 | 3.1 |
| 142.74 | 0.0393 | 61.6 | 63.4 | 61.6 | 63.3 | 60.8 | 62.1 |
| Sum | 0.1823 | 231.2 | 240.0 | 255.7 | 263.0 | 295.6 | 299.3 |

Both edges move into the gap, so its shift is minus their sum. A band isn't parabolic over the whole sphere, so the sum is repeated with every mass halved and doubled, and the larger change is its error bar.

| T (K) | Shift of the gap (meV) | With the masses halved | Doubled | Error bar |
| --- | --- | --- | --- | --- |
| 0 | −471.2 | −385.1 | −554.4 | 86.1 |
| 300 | −518.7 | −434.3 | −585.2 | 84.4 |
| 600 | −594.9 | −523.6 | −616.8 | 71.3 |

Fröhlich's coupling constant, the sum of s e²k/2ħω averaged over directions, is 6.34 for holes and 6.88 for electrons with these masses. The carriers' calculation uses its own bands' thermally averaged masses and one effective phonon, so its constants differ.

### Thermal expansion

The supercells keep the static lattice. In the calculation of compression and biaxial strain, VASP's relaxations under pressure changed this polymorph's gap by dE/d ln V = −1.63 eV. The calculation of thermal expansion and heat capacity works to first order in the phonons' Grüneisen tensors, in the structure search's learned potential, which isn't PET-MAD. It gave the volume's expansion coefficient, in 10⁻⁶/K, as 13.9 at 100 K, 20.9 at 200 K, 24.2 at 300 K, 26.1 at 400 K and 28.1 at 600 K. That is joined by straight lines from zero at 0 K and integrated. This leaves out the expansion by zero-point motion, and takes the cell to swell in the shape in which it shrinks under pressure.

| T (K) | ΔV/V | Shift of the gap (meV) |
| --- | --- | --- |
| 300 | 0.00469 | −1.63 eV × 0.00469 = −7.7 |
| 600 | 0.01262 | −1.63 eV × 0.01262 = −20.6 |

### Error bars and the sum

The sampling error is the standard error over the patterns. The error from the choice of levels is the difference from the wide groups' mean shifts, of −263.1 meV at 0 K, −348.1 meV at 300 K and −527.0 meV at 600 K. The error from the amplitudes is the shift times |1/√r − 1| at 0 K, and times |1/r − 1| above.

| T (K) | Sampling (meV) | Choice of levels (meV) | Supercell's size, by the wider groups (meV) | Amplitudes (meV) | In quadrature (meV) | DFT's restoring work over the harmonic one |
| --- | --- | --- | --- | --- | --- | --- |
| 0 | 119.6 | 282.6 | not tested | 42.0 | 309.7 | 1.17 |
| 300 | 149.0 | 332.0 | not tested | 117.5 | 382.4 | 1.21 |
| 600 | 169.4 | 423.5 | not tested | 188.7 | 493.6 | 1.25 |

The parts add up as follows, and their bars in quadrature.

| T (K) | In the supercell (meV) | By longer polar waves (meV) | By expansion (meV) | In all (meV) |
| --- | --- | --- | --- | --- |
| 0 | −546 ± 310 | −471 ± 86 | 0 | −1017 ± 321 |
| 300 | −680 ± 382 | −519 ± 84 | −8 | −1207 ± 392 |
| 600 | −950 ± 494 | −595 ± 71 | −21 | −1566 ± 499 |

Between 300 and 600 K the slope is (−1566 − (−1207))/300 = −1.197 meV/K. The patterns' own slopes in the supercell are −1.008, −0.925 and −0.771 meV/K, with a standard error of 0.070. The errors from the levels, the size and the amplitudes change between those temperatures by 0.305, 0.000 and 0.237 meV/K, and all four in quadrature give ±0.393 meV/K.

If one phonon of energy E did it all, the supercell's shift would be A coth(E/2kT). A least-squares fit to the three temperatures gives A = −565.2 meV and E = 69.8 meV, and misses by at most 33.3 meV. Fitted one at a time, the patterns give 75.9, 70.1 and 59.0 meV, a standard error of 4.9. Fitted in the same way, the wider groups of levels give 57.8. The supercell's mean phonon has 54.9 meV.

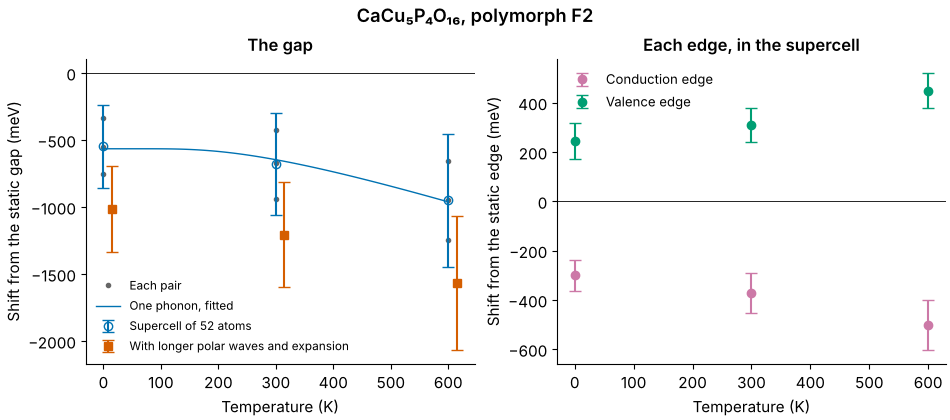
The gap's shift from its value with the atoms at rest, with its error bars (left), and each edge's shift in the main supercell, with its standard error (right). Points of one temperature are set a little apart.

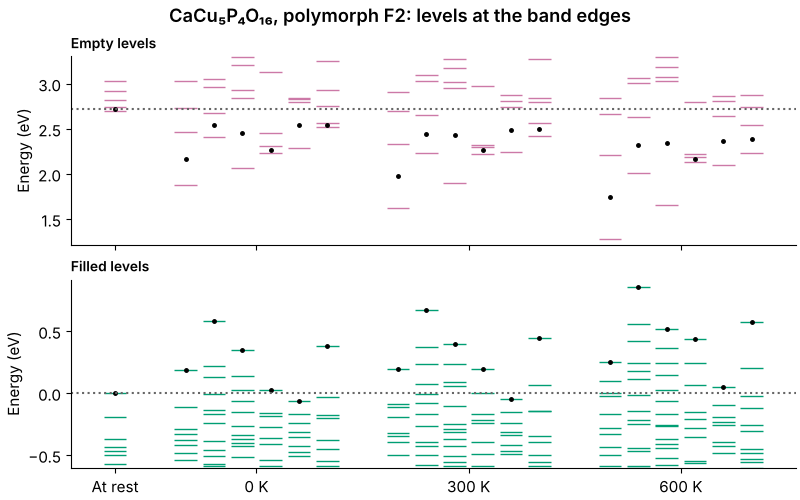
The levels at each band edge's wave vector in the main supercell, at rest and in each displaced arrangement that is used, measured from the highest filled level at rest. Black dots are the means that stand for the edges, and the dotted lines are those at rest.

### Limits

No bar covers the functional's error in the coupling, or the error of the expansion's part. Self-trapping, spin disorder and spin–orbit coupling are left out. Each edge is followed at one wave vector and in one spin, and another may pass it.

The phonons are those of the potential's own structure, whose atoms lie up to 0.15 Å from DFT's.

Fröhlich's coupling constant is 6.3 for holes and 6.9 for electrons, from the masses at the very edges and summed over all polar phonons (thermally averaged masses and one effective phonon, as used for mobility, give other values). The longer polar waves are taken only to lowest order, which no bar covers.

The longer polar waves' part is for a free electron and a free hole, and would be smaller for a bound pair. Its bar is from halving and doubling the masses. They come from a run without a U that started from parallel spins, so this state's own may lie outside that range.

The expansion by zero-point motion is left out.

### Wall time and hardware

Phonons by finite displacements in PET-MAD, supercells of 52 atoms: 47 s of wall time on 16 virtual x86-64 CPUs (AMD EPYC), loading included
VASP, r²SCAN+rVV10+U with spin, self-consistent supercell of 52 atoms: 23 min of wall time in one run, on 60 virtual x86-64 CPUs of shared hosts
VASP, r²SCAN+rVV10+U with spin, self-consistent supercell of 52 atoms: a median of 45 min of wall time each (12 to 84 over 18 runs, to the nearest minute), on 16 virtual x86-64 CPUs of shared hosts
VASP, r²SCAN+rVV10+U with spin, the cell of 52 atoms on a 5×5×1 mesh: 66 min of wall time on 60 virtual x86-64 CPUs

## Molecular dynamics of CaCu5P4O16, polymorph F2

Classical molecular dynamics in a learned interatomic potential, by velocity Verlet with stochastic rescaling of the velocities and of the cell, which sample the constant-temperature, constant-pressure ensemble. It asks whether the structure survives heat, where it melts, and how its atoms move. The nuclei are classical, which overstates the heat capacity and the expansion of light or stiffly bound atoms near room temperature, and understates their motion. The potential has no explicit electrons or spins. The runs last tens of picoseconds in small boxes, so surviving them shows that nothing happens quickly, and says nothing of slow decomposition.

Polymorph F2 has several orderings. Those run were F2-1 (53%) and F2-2 (45%), with the shares that they stand for at 300 K, by which the averages are weighted. No run is long enough for the orderings to come to equilibrium, so each keeps the one that it began with unless atoms are seen to move.

### Ordering F2-1

#### The box

Relaxed again in the learned potential, the cell has 52 atoms, with a = 4.809, b = 5.402 and c = 24.163 Å, α = 93.4°, β = 91.6° and γ = 110.9°. Its volume is 11.242 Å³ per atom, 0.2% more than in r²SCAN+rVV10. This is the smallest cell with its shortest edges, and all directions below refer to it.

| Atom | Element | x | y | z |
| --- | --- | --- | --- | --- |
| 1 | O | 0.3226 | 0.6462 | 0.1617 |
| 2 | O | 0.7662 | 0.5795 | 0.1194 |
| 3 | O | 0.8346 | 0.8908 | 0.2047 |
| 4 | O | 0.6218 | 0.6844 | 0.9667 |
| 5 | O | 0.6774 | 0.3538 | 0.8383 |
| 6 | O | 0.7780 | 0.8712 | 0.8772 |
| 7 | O | 0.1540 | 0.8166 | 0.0377 |
| 8 | O | 0.1654 | 0.1092 | 0.7953 |
| 9 | O | 0.2220 | 0.1288 | 0.1228 |
| 10 | O | 0.8460 | 0.1834 | 0.9623 |
| 11 | O | 0.6662 | 0.0628 | 0.0803 |
| 12 | O | 0.3782 | 0.3156 | 0.0333 |
| 13 | O | 0.6089 | 0.3919 | 0.2088 |
| 14 | O | 0.3338 | 0.9372 | 0.9197 |
| 15 | O | 0.3911 | 0.6081 | 0.7912 |
| 16 | O | 0.2338 | 0.4205 | 0.8806 |
| 17 | O | 0.3522 | 0.2365 | 0.6778 |
| 18 | O | 0.7894 | 0.1709 | 0.6350 |
| 19 | O | 0.8615 | 0.4750 | 0.7215 |
| 20 | O | 0.6381 | 0.1161 | 0.4541 |
| 21 | O | 0.6478 | 0.7635 | 0.3222 |
| 22 | O | 0.7626 | 0.2982 | 0.3631 |
| 23 | O | 0.2279 | 0.4032 | 0.5485 |
| 24 | O | 0.1385 | 0.5250 | 0.2785 |
| 25 | O | 0.2374 | 0.7018 | 0.6369 |
| 26 | O | 0.7721 | 0.5968 | 0.4515 |
| 27 | O | 0.7069 | 0.6837 | 0.5938 |
| 28 | O | 0.3619 | 0.8839 | 0.5459 |
| 29 | O | 0.6312 | 0.9752 | 0.7245 |
| 30 | O | 0.2931 | 0.3163 | 0.4062 |
| 31 | O | 0.3688 | 0.0248 | 0.2755 |
| 32 | O | 0.2106 | 0.8291 | 0.3650 |
| 33 | P | 0.6430 | 0.9267 | 0.9325 |
| 34 | P | 0.3570 | 0.0733 | 0.0675 |
| 35 | P | 0.3688 | 0.3653 | 0.8254 |
| 36 | P | 0.6312 | 0.6347 | 0.1746 |
| 37 | P | 0.6145 | 0.3299 | 0.4180 |
| 38 | P | 0.3855 | 0.6701 | 0.5820 |
| 39 | P | 0.3392 | 0.7795 | 0.3095 |
| 40 | P | 0.6608 | 0.2205 | 0.6905 |
| 41 | Ca | 0.7053 | 0.2958 | 0.5468 |
| 42 | Ca | 0.2947 | 0.7042 | 0.4532 |
| 43 | Cu | 0.7352 | 0.9602 | 0.8018 |
| 44 | Cu | 0.0056 | 0.6456 | 0.8789 |
| 45 | Cu | 0.7235 | 0.6686 | 0.0440 |
| 46 | Cu | 0.2765 | 0.3314 | 0.9560 |
| 47 | Cu | 0.9944 | 0.3544 | 0.1211 |
| 48 | Cu | 0.2648 | 0.0398 | 0.1982 |
| 49 | Cu | 0.7115 | 0.3763 | 0.2862 |
| 50 | Cu | 0.9712 | 0.0453 | 0.3630 |
| 51 | Cu | 0.0288 | 0.9547 | 0.6370 |
| 52 | Cu | 0.2885 | 0.6237 | 0.7138 |

It was repeated 3×3×1 times, which gives 468 atoms and a box 13.5 Å wide at its narrowest. The time step was 2 fs, set by the lightest atom.

#### Heating until it flows

Three independent runs began at 100 K and were heated at 20 K/ps at zero pressure, with the cell free to change size and shape. The first run's table has every element. Each row is a mean over 2 ps. An element's order is the projection of its 20 strongest Bragg amplitudes on those of the crystal at rest, Re Σ F(hkl) F₀(hkl)* / Σ |F₀(hkl)|². Vibration lowers it gently, and melting takes it to 0. Its move is the mean squared shift, in Å², of its atoms' mean positions since two rows before. The order counts as lost from where its mean over the atoms stays under 0.25, which sliding layers or turning groups can bring about too. The box flows from where every element's move stays over 1.5 Å².

| T (K) | Enthalpy (meV/atom) | V (Å³/atom) | O order | P order | Ca order | Cu order | Mean order | O move | P move | Ca move | Cu move |
| --- | --- | --- | --- | --- | --- | --- | --- | --- | --- | --- | --- |
| 120 | 0.0 | 11.296 | 1.00 | 1.00 | 1.00 | 0.99 | 1.00 | 0.00 | 0.00 | 0.00 | 0.00 |
| 160 | 9.8 | 11.281 | 0.99 | 1.00 | 1.00 | 0.99 | 0.99 | 0.00 | 0.00 | 0.00 | 0.00 |
| 200 | 20.0 | 11.304 | 0.99 | 1.00 | 0.99 | 0.99 | 0.99 | 0.00 | 0.00 | 0.00 | 0.00 |
| 240 | 30.2 | 11.327 | 0.99 | 1.00 | 0.99 | 0.99 | 0.99 | 0.00 | 0.00 | 0.01 | 0.00 |
| 280 | 39.8 | 11.349 | 0.98 | 0.99 | 0.99 | 0.98 | 0.98 | 0.00 | 0.00 | 0.00 | 0.00 |
| 320 | 50.6 | 11.342 | 0.98 | 0.99 | 0.99 | 0.98 | 0.98 | 0.00 | 0.00 | 0.01 | 0.00 |
| 360 | 63.3 | 11.384 | 0.97 | 0.99 | 0.98 | 0.97 | 0.98 | 0.00 | 0.00 | 0.00 | 0.00 |
| 400 | 74.7 | 11.350 | 0.97 | 0.99 | 0.99 | 0.97 | 0.97 | 0.00 | 0.00 | 0.00 | 0.00 |
| 440 | 83.2 | 11.396 | 0.96 | 0.99 | 0.98 | 0.97 | 0.97 | 0.00 | 0.00 | 0.00 | 0.00 |
| 480 | 92.5 | 11.412 | 0.96 | 0.99 | 0.99 | 0.97 | 0.97 | 0.00 | 0.00 | 0.00 | 0.00 |
| 520 | 105.7 | 11.445 | 0.96 | 0.98 | 0.98 | 0.96 | 0.96 | 0.00 | 0.00 | 0.00 | 0.00 |
| 560 | 117.8 | 11.446 | 0.95 | 0.98 | 0.96 | 0.95 | 0.96 | 0.01 | 0.00 | 0.02 | 0.00 |
| 600 | 127.0 | 11.472 | 0.95 | 0.98 | 0.96 | 0.96 | 0.96 | 0.00 | 0.00 | 0.01 | 0.00 |
| 640 | 137.0 | 11.536 | 0.94 | 0.98 | 0.97 | 0.95 | 0.95 | 0.00 | 0.00 | 0.00 | 0.00 |
| 680 | 148.4 | 11.472 | 0.94 | 0.98 | 0.97 | 0.95 | 0.95 | 0.00 | 0.00 | 0.01 | 0.00 |
| 720 | 159.2 | 11.493 | 0.93 | 0.97 | 0.97 | 0.94 | 0.94 | 0.00 | 0.00 | 0.01 | 0.00 |
| 760 | 168.4 | 11.456 | 0.94 | 0.97 | 0.95 | 0.94 | 0.94 | 0.01 | 0.01 | 0.04 | 0.00 |
| 800 | 181.2 | 11.414 | 0.93 | 0.97 | 0.95 | 0.94 | 0.94 | 0.01 | 0.01 | 0.03 | 0.00 |
| 840 | 203.6 | 11.546 | 0.93 | 0.97 | 0.96 | 0.93 | 0.93 | 0.00 | 0.00 | 0.01 | 0.00 |
| 880 | 206.8 | 11.494 | 0.92 | 0.97 | 0.97 | 0.93 | 0.93 | 0.01 | 0.00 | 0.01 | 0.00 |
| 920 | 211.4 | 11.562 | 0.92 | 0.97 | 0.96 | 0.93 | 0.93 | 0.00 | 0.00 | 0.00 | 0.00 |
| 960 | 219.4 | 11.579 | 0.91 | 0.96 | 0.96 | 0.92 | 0.92 | 0.00 | 0.00 | 0.00 | 0.00 |
| 1000 | 228.5 | 11.534 | 0.91 | 0.97 | 0.96 | 0.93 | 0.93 | 0.00 | 0.00 | 0.00 | 0.00 |
| 1040 | 251.0 | 11.596 | 0.90 | 0.96 | 0.96 | 0.91 | 0.92 | 0.00 | 0.00 | 0.00 | 0.00 |
| 1080 | 257.2 | 11.608 | 0.89 | 0.96 | 0.96 | 0.91 | 0.91 | 0.00 | 0.00 | 0.00 | 0.00 |
| 1120 | 278.9 | 11.558 | 0.89 | 0.95 | 0.94 | 0.90 | 0.91 | 0.01 | 0.00 | 0.01 | 0.00 |
| 1160 | 282.7 | 11.607 | 0.89 | 0.96 | 0.95 | 0.89 | 0.90 | 0.00 | 0.00 | 0.00 | 0.00 |
| 1200 | 291.8 | 11.773 | 0.89 | 0.96 | 0.96 | 0.90 | 0.90 | 0.01 | 0.00 | 0.01 | 0.00 |
| 1240 | 298.1 | 11.752 | 0.88 | 0.95 | 0.95 | 0.89 | 0.89 | 0.00 | 0.00 | 0.00 | 0.00 |
| 1280 | 310.4 | 11.702 | 0.87 | 0.94 | 0.94 | 0.88 | 0.88 | 0.00 | 0.00 | 0.00 | 0.00 |
| 1320 | 322.5 | 11.685 | 0.87 | 0.95 | 0.95 | 0.89 | 0.89 | 0.00 | 0.00 | 0.00 | 0.00 |
| 1360 | 336.9 | 11.728 | 0.87 | 0.95 | 0.94 | 0.87 | 0.89 | 0.00 | 0.00 | 0.00 | 0.00 |
| 1400 | 345.1 | 11.755 | 0.87 | 0.94 | 0.95 | 0.87 | 0.88 | 0.00 | 0.00 | 0.00 | 0.00 |
| 1440 | 357.9 | 11.813 | 0.86 | 0.94 | 0.93 | 0.87 | 0.88 | 0.00 | 0.00 | 0.00 | 0.01 |
| 1480 | 361.4 | 11.744 | 0.86 | 0.95 | 0.95 | 0.87 | 0.88 | 0.01 | 0.00 | 0.01 | 0.01 |
| 1520 | 393.9 | 11.756 | 0.84 | 0.93 | 0.93 | 0.84 | 0.86 | 0.01 | 0.00 | 0.00 | 0.01 |
| 1560 | 405.0 | 11.858 | 0.83 | 0.93 | 0.92 | 0.83 | 0.85 | 0.01 | 0.00 | 0.00 | 0.01 |
| 1600 | 413.3 | 11.952 | 0.83 | 0.93 | 0.92 | 0.83 | 0.85 | 0.01 | 0.01 | 0.01 | 0.01 |
| 1640 | 420.2 | 11.839 | 0.82 | 0.92 | 0.93 | 0.82 | 0.84 | 0.01 | 0.00 | 0.01 | 0.01 |
| 1680 | 421.6 | 11.814 | 0.82 | 0.93 | 0.93 | 0.83 | 0.84 | 0.01 | 0.00 | 0.01 | 0.01 |
| 1720 | 440.9 | 11.921 | 0.80 | 0.92 | 0.91 | 0.82 | 0.83 | 0.01 | 0.00 | 0.01 | 0.02 |
| 1760 | 457.8 | 11.991 | 0.80 | 0.92 | 0.92 | 0.82 | 0.83 | 0.01 | 0.01 | 0.01 | 0.02 |
| 1800 | 465.1 | 12.029 | 0.80 | 0.92 | 0.91 | 0.82 | 0.82 | 0.01 | 0.01 | 0.01 | 0.02 |
| 1840 | 470.2 | 11.875 | 0.80 | 0.92 | 0.91 | 0.81 | 0.82 | 0.01 | 0.00 | 0.01 | 0.02 |
| 1880 | 495.1 | 12.056 | 0.77 | 0.91 | 0.91 | 0.78 | 0.80 | 0.01 | 0.01 | 0.01 | 0.02 |
| 1920 | 519.7 | 12.109 | 0.70 | 0.88 | 0.90 | 0.70 | 0.73 | 0.06 | 0.01 | 0.02 | 0.06 |
| 1960 | 522.7 | 12.162 | 0.72 | 0.89 | 0.89 | 0.73 | 0.76 | 0.08 | 0.01 | 0.01 | 0.03 |
| 2000 | 542.3 | 12.126 | 0.68 | 0.86 | 0.87 | 0.69 | 0.72 | 0.20 | 0.03 | 0.03 | 0.11 |
| 2040 | 573.8 | 12.408 | 0.56 | 0.82 | 0.83 | 0.61 | 0.62 | 0.37 | 0.05 | 0.08 | 0.16 |
| 2080 | 613.1 | 12.643 | 0.49 | 0.77 | 0.78 | 0.51 | 0.55 | 0.65 | 0.11 | 0.21 | 0.31 |
| 2120 | 673.4 | 13.480 | 0.14 | 0.43 | 0.57 | 0.21 | 0.22 | 1.93 | 0.86 | 0.99 | 2.32 |
| 2160 | 699.5 | 14.081 | 0.01 | 0.16 | 0.33 | 0.04 | 0.05 | 4.49 | 2.31 | 1.87 | 6.32 |
| 2200 | 727.9 | 14.684 | 0.00 | 0.09 | 0.14 | 0.02 | 0.03 | 6.16 | 3.31 | 4.29 | 11.13 |
| 2240 | 748.3 | 14.698 | -0.01 | 0.06 | 0.09 | 0.00 | 0.01 | 5.08 | 2.51 | 5.50 | 12.03 |
| 2280 | 756.0 | 14.630 | 0.00 | 0.03 | 0.14 | 0.00 | 0.01 | 5.48 | 3.08 | 5.67 | 11.92 |
| 2320 | 753.3 | 14.641 | 0.00 | 0.01 | 0.04 | 0.00 | 0.00 | 6.72 | 4.03 | 9.77 | 11.36 |
| 2360 | 776.0 | 14.449 | 0.02 | -0.01 | -0.01 | 0.00 | 0.01 | 8.72 | 6.02 | 10.70 | 13.65 |

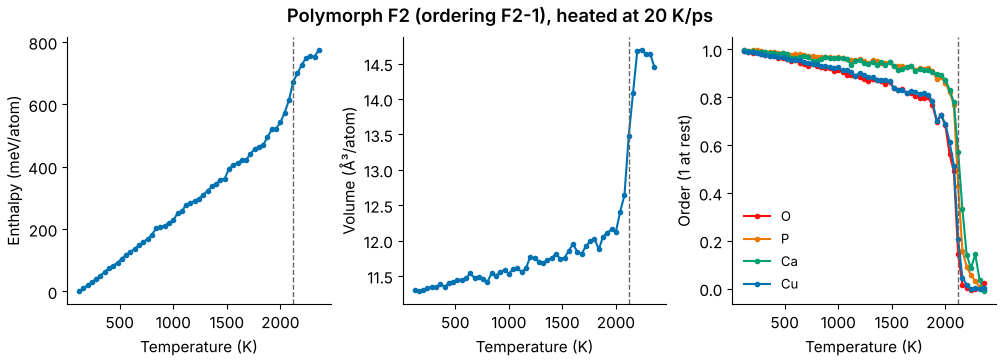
The enthalpy (from the first point), volume and each element's order as polymorph F2 (ordering F2-1) is heated at 20 K/ps in the learned potential. The dashed line, at 2120 K, is where the order's mean over the atoms falls under 0.25 for good.

Heated at 20 K/ps, the crystal lost its order at about 2120 K, and all its atoms flowed from about 2160 K. A perfect crystal with no surface superheats at this rate, so it would melt below where it flowed.

Another run, with the order's mean over the atoms, and the least move among the elements:

| T (K) | Enthalpy (meV/atom) | V (Å³/atom) | Mean order | Move |
| --- | --- | --- | --- | --- |
| 120 | 0.0 | 11.301 | 0.99 | 0.00 |
| 160 | 10.9 | 11.326 | 0.99 | 0.00 |
| 200 | 20.7 | 11.344 | 0.99 | 0.00 |
| 240 | 30.7 | 11.316 | 0.99 | 0.00 |
| 280 | 39.2 | 11.382 | 0.98 | 0.00 |
| 320 | 49.5 | 11.355 | 0.98 | 0.00 |
| 360 | 63.5 | 11.384 | 0.98 | 0.00 |
| 400 | 74.2 | 11.399 | 0.97 | 0.00 |
| 440 | 81.8 | 11.419 | 0.97 | 0.00 |
| 480 | 96.6 | 11.386 | 0.97 | 0.00 |
| 520 | 106.2 | 11.430 | 0.97 | 0.00 |
| 560 | 111.6 | 11.434 | 0.96 | 0.00 |
| 600 | 127.5 | 11.397 | 0.95 | 0.00 |
| 640 | 138.6 | 11.507 | 0.96 | 0.00 |
| 680 | 144.4 | 11.397 | 0.95 | 0.00 |
| 720 | 158.4 | 11.456 | 0.95 | 0.00 |
| 760 | 167.7 | 11.451 | 0.94 | 0.00 |
| 800 | 176.5 | 11.500 | 0.94 | 0.00 |
| 840 | 188.1 | 11.516 | 0.94 | 0.00 |
| 880 | 203.0 | 11.619 | 0.94 | 0.00 |
| 920 | 209.2 | 11.591 | 0.93 | 0.00 |
| 960 | 221.2 | 11.675 | 0.92 | 0.00 |
| 1000 | 235.0 | 11.671 | 0.92 | 0.00 |
| 1040 | 242.1 | 11.609 | 0.92 | 0.00 |
| 1080 | 253.9 | 11.673 | 0.91 | 0.00 |
| 1120 | 259.5 | 11.589 | 0.91 | 0.00 |
| 1160 | 280.7 | 11.648 | 0.90 | 0.00 |
| 1200 | 285.8 | 11.691 | 0.90 | 0.00 |
| 1240 | 293.1 | 11.720 | 0.90 | 0.00 |
| 1280 | 323.5 | 11.732 | 0.89 | 0.00 |
| 1320 | 324.6 | 11.745 | 0.89 | 0.00 |
| 1360 | 340.3 | 11.737 | 0.87 | 0.00 |
| 1400 | 353.9 | 11.818 | 0.87 | 0.00 |
| 1440 | 360.8 | 11.820 | 0.86 | 0.01 |
| 1480 | 382.5 | 11.779 | 0.86 | 0.00 |
| 1520 | 396.0 | 11.830 | 0.86 | 0.00 |
| 1560 | 388.1 | 11.865 | 0.85 | 0.00 |
| 1600 | 411.2 | 11.826 | 0.84 | 0.00 |
| 1640 | 428.8 | 11.850 | 0.83 | 0.01 |
| 1680 | 442.7 | 11.853 | 0.83 | 0.00 |
| 1720 | 441.9 | 11.876 | 0.82 | 0.00 |
| 1760 | 460.1 | 11.907 | 0.81 | 0.00 |
| 1800 | 476.6 | 11.900 | 0.82 | 0.00 |
| 1840 | 485.2 | 11.931 | 0.80 | 0.00 |
| 1880 | 493.6 | 12.017 | 0.80 | 0.01 |
| 1920 | 512.4 | 12.047 | 0.76 | 0.02 |
| 1960 | 507.8 | 11.987 | 0.79 | 0.01 |
| 2000 | 548.4 | 12.224 | 0.74 | 0.03 |
| 2040 | 583.5 | 12.298 | 0.68 | 0.02 |
| 2080 | 590.9 | 12.485 | 0.59 | 0.11 |
| 2120 | 644.5 | 12.917 | 0.43 | 0.26 |
| 2160 | 715.6 | 13.368 | 0.20 | 0.69 |
| 2200 | 716.4 | 14.321 | 0.04 | 1.87 |
| 2240 | 730.2 | 14.099 | 0.01 | 2.83 |
| 2280 | 748.4 | 14.169 | 0.01 | 2.87 |
| 2320 | 793.5 | 14.585 | 0.01 | 2.92 |
| 2360 | 811.8 | 14.678 | 0.00 | 5.94 |

Another run, with the order's mean over the atoms, and the least move among the elements:

| T (K) | Enthalpy (meV/atom) | V (Å³/atom) | Mean order | Move |
| --- | --- | --- | --- | --- |
| 120 | 0.0 | 11.315 | 0.99 | 0.00 |
| 160 | 9.7 | 11.298 | 0.99 | 0.00 |
| 200 | 20.0 | 11.323 | 0.99 | 0.00 |
| 240 | 30.2 | 11.313 | 0.99 | 0.00 |
| 280 | 39.3 | 11.317 | 0.98 | 0.00 |
| 320 | 51.8 | 11.345 | 0.98 | 0.00 |
| 360 | 62.5 | 11.364 | 0.98 | 0.00 |
| 400 | 72.8 | 11.381 | 0.98 | 0.00 |
| 440 | 79.9 | 11.392 | 0.97 | 0.00 |
| 480 | 95.2 | 11.507 | 0.97 | 0.00 |
| 520 | 107.6 | 11.446 | 0.96 | 0.00 |
| 560 | 121.4 | 11.473 | 0.96 | 0.00 |
| 600 | 123.5 | 11.436 | 0.96 | 0.00 |
| 640 | 136.0 | 11.478 | 0.95 | 0.00 |
| 680 | 148.2 | 11.493 | 0.95 | 0.00 |
| 720 | 157.8 | 11.474 | 0.95 | 0.00 |
| 760 | 170.2 | 11.459 | 0.94 | 0.00 |
| 800 | 180.6 | 11.483 | 0.94 | 0.00 |
| 840 | 193.2 | 11.489 | 0.94 | 0.00 |
| 880 | 204.3 | 11.500 | 0.93 | 0.00 |
| 920 | 215.7 | 11.517 | 0.92 | 0.00 |
| 960 | 221.0 | 11.612 | 0.93 | 0.00 |
| 1000 | 236.8 | 11.602 | 0.91 | 0.00 |
| 1040 | 244.1 | 11.575 | 0.92 | 0.00 |
| 1080 | 254.6 | 11.607 | 0.91 | 0.00 |
| 1120 | 275.8 | 11.657 | 0.91 | 0.00 |
| 1160 | 285.0 | 11.655 | 0.90 | 0.00 |
| 1200 | 286.4 | 11.724 | 0.89 | 0.00 |
| 1240 | 309.5 | 11.730 | 0.88 | 0.00 |
| 1280 | 314.3 | 11.671 | 0.89 | 0.00 |
| 1320 | 319.0 | 11.746 | 0.88 | 0.00 |
| 1360 | 332.1 | 11.742 | 0.88 | 0.00 |
| 1400 | 353.0 | 11.726 | 0.88 | 0.00 |
| 1440 | 343.5 | 11.701 | 0.88 | 0.00 |
| 1480 | 370.9 | 11.781 | 0.86 | 0.00 |
| 1520 | 390.0 | 11.762 | 0.85 | 0.00 |
| 1560 | 396.8 | 11.857 | 0.85 | 0.00 |
| 1600 | 405.3 | 11.811 | 0.86 | 0.00 |
| 1640 | 426.9 | 11.871 | 0.84 | 0.00 |
| 1680 | 430.5 | 11.757 | 0.84 | 0.00 |
| 1720 | 430.6 | 11.792 | 0.84 | 0.00 |
| 1760 | 450.3 | 11.890 | 0.81 | 0.00 |
| 1800 | 468.4 | 11.880 | 0.80 | 0.00 |
| 1840 | 488.7 | 11.915 | 0.80 | 0.00 |
| 1880 | 498.1 | 11.949 | 0.80 | 0.01 |
| 1920 | 507.3 | 11.956 | 0.76 | 0.01 |
| 1960 | 528.7 | 12.035 | 0.76 | 0.01 |
| 2000 | 531.6 | 11.945 | 0.77 | 0.01 |
| 2040 | 534.5 | 11.989 | 0.76 | 0.01 |
| 2080 | 572.8 | 12.113 | 0.68 | 0.02 |
| 2120 | 629.1 | 12.373 | 0.60 | 0.06 |
| 2160 | 662.8 | 12.961 | 0.38 | 0.38 |
| 2200 | 696.0 | 13.488 | 0.12 | 1.09 |
| 2240 | 740.8 | 14.052 | 0.01 | 3.17 |
| 2280 | 773.8 | 14.613 | 0.01 | 3.47 |
| 2320 | 787.4 | 14.863 | 0.00 | 4.12 |
| 2360 | 814.5 | 14.803 | 0.00 | 3.44 |
| 2400 | 810.7 | 15.068 | 0.00 | 5.10 |

Read in the same way, the runs give:

| Run | Order lost (K) | Flows (K) |
| --- | --- | --- |
| 1 | 2120 | 2160 |
| 2 | 2160 | 2200 |
| 3 | 2200 | 2240 |

Over 3 independent heating runs the order was lost at 2160 ± 23 K. That error is the runs' scatter, and leaves out the potential's own. It is the standard error of the mean, or half the step between rows if that is larger.

#### The crystal beside its own melt

A second copy of the box was melted, and cooled to 1520 K. That melt and the crystal were each followed there for 8 ps at zero pressure. The enthalpy is from the crystal at rest. Errors are from five blocks, and are doubled, since blocks so short are correlated.

|  | Enthalpy (meV/atom) | V (Å³/atom) |
| --- | --- | --- |
| Crystal | 415.8 ± 0.8 | 11.846 ± 0.012 |
| Melt | 545.0 ± 3.0 | 13.544 ± 0.173 |

So the heat of melting at that temperature is 545.0 − 415.8 = 129 ± 3 meV per atom, and the volume changes by 13.544/11.846 − 1 = 14%. A melt that is thick at that temperature may not have had time to settle, which those errors leave out.

A surface takes away the barrier to melting, so such a melt was stacked on a slab of the crystal 48.4 Å thick, cut across the c axis where that leaves the least dipole. That gave 1404 atoms, 77.8 Å long, with two interfaces of 227 Å². Copies settled for 4 ps at each temperature and then ran for 40 ps at zero pressure. Melting takes up heat and freezing gives it out, so the enthalpy shows which side grows. The table has it in meV per atom, from the mean of each run's first three values.

| Time (ps) | 1230 K | 1390 K | 1540 K | 1690 K | 1850 K | 2000 K |
| --- | --- | --- | --- | --- | --- | --- |
| 1 | -3.2 | 0.1 | -1.5 | -3.1 | -10.4 | -2.3 |
| 3 | 5.9 | -1.5 | -3.8 | 1.6 | -10.4 | -11.8 |
| 5 | -2.7 | 1.4 | 5.4 | 1.5 | 20.8 | 14.1 |
| 7 | -1.2 | 6.6 | 3.4 | 3.5 | 18.2 | 24.3 |
| 9 | -13.7 | 1.6 | 2.9 | 0.3 | 19.0 | 22.5 |
| 11 | -14.1 | 2.6 | 4.7 | 3.5 | 26.2 | 32.5 |
| 13 | -13.9 | -1.8 | 8.7 | 0.8 | 22.0 | 38.6 |
| 15 | -3.4 | -1.0 | 2.2 | 1.6 | 31.6 | 51.0 |
| 17 | -10.3 | 2.9 | -3.7 | 16.0 | 45.1 | 40.3 |
| 19 | -12.0 | -2.0 | -2.2 | 9.2 | 42.6 | 39.0 |
| 21 | -4.2 | 0.6 | 4.3 | 8.7 | 45.2 | 40.6 |
| 23 | -6.0 | 4.3 | 1.3 | 16.4 | 52.3 | 49.8 |
| 25 | -5.3 | 6.5 | 7.9 | 13.6 | 54.0 | 41.0 |
| 27 | -1.6 | 7.0 | 0.3 | 15.6 | 59.5 | 36.1 |
| 29 | -5.3 | 0.9 | 0.4 | 20.0 | 58.3 | 43.0 |
| 31 | -11.5 | -3.6 | 2.9 | 16.3 | 41.4 | 39.2 |
| 33 | -7.7 | 2.1 | -1.0 | 25.7 | 50.7 | 47.4 |
| 35 | -6.6 | 3.3 | -0.1 | 33.5 | 63.4 | 47.3 |
| 37 | -10.7 | 2.2 | -2.8 | 26.9 | 58.0 | 36.3 |
| 39 | -4.0 | -0.1 | -2.5 | 32.3 | 50.0 | 30.7 |

The mean of the last three values, over the heat of melting of 129 meV per atom, is the run's rise, which is about the share of the box that melted between those times. It misses what melted sooner, so it can be small in a hot run whose slab has gone. Its error is from the scatter between successive values, taken 1.6 times since they are correlated. The table also gives the share of each element's atoms in the slab that ended within 1.5 Å of where they began, and the share of the melt's atoms within 0.7 Å of the crystal's lattice, carried on beyond its faces, at the start and at the end. A run melts if its rise is over 6% and over twice its error. If instead no element kept 30% of its places, its slab counts as gone, by melting while it settled, provided that a colder run melted. Otherwise it has only left its places, as sliding would do too. It grows if half the melt ends on the lattice, or if the enthalpy fell by 6% and the share on the lattice rose by 10 points, since a cold melt also gives out heat by relaxing.

| T (K) | Rise (%) | O kept (%) | P kept (%) | Ca kept (%) | Cu kept (%) | Melt on the lattice (%) | Verdict |
| --- | --- | --- | --- | --- | --- | --- | --- |
| 1230 | -6 ± 4 | 99 | 100 | 100 | 100 | 7 to 5 | steady |
| 1390 | 1 ± 3 | 93 | 97 | 72 | 95 | 9 to 4 | steady |
| 1540 | -1 ± 3 | 80 | 85 | 58 | 83 | 7 to 4 | steady |
| 1690 | 24 ± 4 | 50 | 55 | 50 | 54 | 4 to 4 | melts |
| 1850 | 44 ± 7 | 3 | 3 | 3 | 1 | 8 to 4 | melts |
| 2000 | 30 ± 7 | 0 | 1 | 0 | 0 | 6 to 6 | melts |

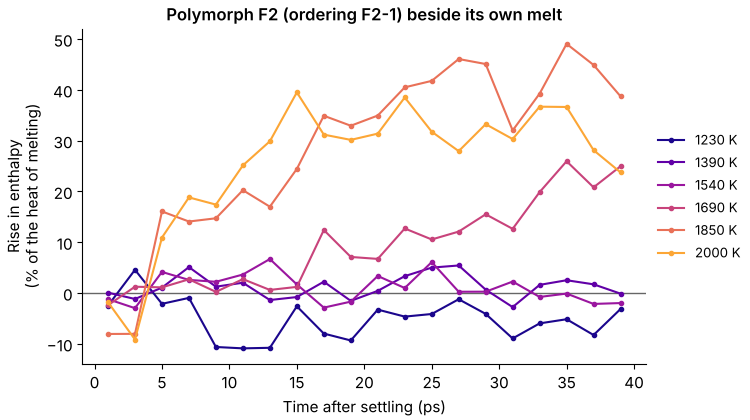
The enthalpy of a box of polymorph F2 (ordering F2-1) and its melt against time, at 6 temperatures, from each run's start and as a share of the heat of melting. A rising line is melting, and a falling one is growth or a relaxing melt. A level line is a slab that neither melts nor grows, or one that has already gone.

Beside its own melt it melted from 1690 K, and at 1540 K did not clearly melt in 40 ps. It was never seen to grow, so the melting point may be well below 1690 K, and below runs in which the slab stood. A complex crystal grows far more slowly than it melts, and a slab this thin can melt a little below the bulk. This is melting to a liquid of the same composition, and a real sample may first split into other compounds, which takes longer than any of these runs.

#### Runs at fixed temperatures

Independent runs began from the crystal at rest. Each settled for 10 ps and was measured for 20 ps at zero pressure, and then ran for 20 ps in its mean cell with a weak thermostat, so that the vibrations are undisturbed. The temperatures were chosen from the runs above. The enthalpy is measured from the crystal at rest, and errors are from five blocks.

| T set (K) | T found (K) | Enthalpy (meV/atom) | V (Å³/atom) | a (Å) | b (Å) | c (Å) | α (°) | β (°) | γ (°) |
| --- | --- | --- | --- | --- | --- | --- | --- | --- | --- |
| 300 | 300 | 78.7 ± 0.3 | 11.349 ± 0.004 | 4.822 ± 0.001 | 5.424 ± 0.005 | 24.254 ± 0.014 | 93.55 ± 0.07 | 91.57 ± 0.06 | 111.04 ± 0.02 |
| 600 | 603 | 159.3 ± 1.0 | 11.446 ± 0.006 | 4.846 ± 0.006 | 5.435 ± 0.005 | 24.326 ± 0.019 | 93.63 ± 0.12 | 91.58 ± 0.08 | 111.21 ± 0.08 |
| 925 | 925 | 246.8 ± 1.1 | 11.579 ± 0.014 | 4.862 ± 0.006 | 5.460 ± 0.010 | 24.405 ± 0.025 | 93.18 ± 0.06 | 92.20 ± 0.09 | 111.14 ± 0.10 |
| 1250 | 1252 | 338.0 ± 3.6 | 11.649 ± 0.011 | 4.883 ± 0.007 | 5.466 ± 0.013 | 24.465 ± 0.044 | 93.90 ± 0.14 | 91.65 ± 0.12 | 111.31 ± 0.18 |
| 1550 | 1563 | 429.9 ± 5.7 | 11.780 ± 0.014 | 4.889 ± 0.009 | 5.483 ± 0.013 | 24.571 ± 0.011 | 93.17 ± 0.09 | 92.16 ± 0.12 | 111.02 ± 0.09 |

A run that is still changing shows a drift. These are successive tenths of each measured stretch, as the enthalpy in meV per atom and V in Å³ per atom.

| Tenth | 300 K | 600 K | 925 K | 1250 K | 1550 K |
| --- | --- | --- | --- | --- | --- |
| 1 | 80.0, 11.376 | 156.5, 11.447 | 241.2, 11.561 | 348.0, 11.610 | 438.0, 11.806 |
| 2 | 78.7, 11.335 | 155.5, 11.437 | 247.5, 11.619 | 344.7, 11.628 | 434.5, 11.738 |
| 3 | 78.7, 11.364 | 157.8, 11.440 | 246.3, 11.548 | 348.0, 11.710 | 415.6, 11.758 |
| 4 | 79.5, 11.359 | 158.2, 11.436 | 247.7, 11.599 | 337.3, 11.669 | 419.0, 11.716 |
| 5 | 77.7, 11.328 | 160.2, 11.486 | 250.0, 11.663 | 333.9, 11.646 | 412.9, 11.762 |
| 6 | 79.7, 11.353 | 162.3, 11.452 | 238.6, 11.591 | 349.8, 11.641 | 424.7, 11.800 |
| 7 | 78.4, 11.351 | 159.6, 11.438 | 248.3, 11.542 | 334.8, 11.638 | 448.1, 11.833 |
| 8 | 78.5, 11.340 | 160.1, 11.453 | 249.6, 11.568 | 328.7, 11.661 | 447.7, 11.818 |
| 9 | 79.3, 11.347 | 159.3, 11.427 | 250.0, 11.537 | 329.9, 11.657 | 432.3, 11.752 |
| 10 | 76.4, 11.337 | 163.1, 11.443 | 248.6, 11.567 | 325.2, 11.629 | 426.7, 11.814 |

Straight lines were put through the runs at 300, 600, 925, 1250 and 1550 K. They take the two coldest runs, and further ones for as long as the framework stands, no element diffuses and the relaxed frame stays within 3 meV per atom of the coldest's (below). A line's slope is Σ (T − T̄) y / Σ (T − T̄)², where T is the temperature found and Σ (T − T̄)² = 1008217 K². With y = ln V, the volume's expansion is 29.227/1008217 = 29 ± 1 × 10⁻⁶/K. The same for a, b and c gives 11 ± 1, 9 ± 2 and 10 ± 1 × 10⁻⁶/K. With y the enthalpy in meV, the heat capacity is 279876/1008217 = 0.2776 meV/K per atom, or 3.22 ± 0.04 k. The errors are from the blocks' errors, or from the points' scatter about the line where that is larger. These are means over that range with classical nuclei, and a classical harmonic crystal has exactly 3 k.

#### Whether it survives

The last frame of each run was relaxed at 0 K, cell and all. A crystal that only vibrated returns to its starting energy, one that gathered defects ends above it, and an end below it is a lower structure or distortion that this box can hold. The framework counts as standing if the order's mean over the atoms is over 0.2 and some element's is over 0.3.

| T (K) | O order | P order | Ca order | Cu order | Mean order | Relaxed energy (meV/atom) | Relaxed V (Å³/atom) | Atoms off their sites |
| --- | --- | --- | --- | --- | --- | --- | --- | --- |
| 300 | 0.98 | 0.99 | 0.99 | 0.98 | 0.98 | 0.0 | 11.253 | 0 |
| 600 | 0.95 | 0.98 | 0.98 | 0.96 | 0.96 | 0.0 | 11.244 | 0 |
| 925 | 0.92 | 0.97 | 0.96 | 0.93 | 0.93 | 0.0 | 11.247 | 0 |
| 1250 | 0.89 | 0.96 | 0.94 | 0.90 | 0.90 | 0.1 | 11.267 | 0 |
| 1550 | 0.84 | 0.94 | 0.93 | 0.85 | 0.86 | 0.0 | 11.263 | 0 |

The framework stood for 50 ps at 300, 600, 925, 1250 and 1550 K. Relaxed at 0 K, the last frame from 300, 600, 925, 1250 and 1550 K returned to the starting structure. No element's own diffusion was resolved while the framework stood.

#### Thermal motion

The atoms' paths were followed over the last 40 ps of each run.

The mean squared displacement of O, in Å²:

| Time (ps) | 300 K | 600 K | 925 K | 1250 K | 1550 K |
| --- | --- | --- | --- | --- | --- |
| 0.05 | 0.035 | 0.071 | 0.109 | 0.150 | 0.191 |
| 0.10 | 0.048 | 0.101 | 0.157 | 0.221 | 0.294 |
| 0.15 | 0.046 | 0.100 | 0.155 | 0.219 | 0.300 |
| 0.25 | 0.043 | 0.095 | 0.147 | 0.213 | 0.300 |
| 0.45 | 0.040 | 0.087 | 0.131 | 0.196 | 0.276 |
| 0.75 | 0.043 | 0.089 | 0.139 | 0.202 | 0.281 |
| 1.35 | 0.042 | 0.090 | 0.139 | 0.198 | 0.273 |
| 2.30 | 0.039 | 0.088 | 0.136 | 0.199 | 0.270 |
| 4.00 | 0.041 | 0.090 | 0.135 | 0.204 | 0.282 |
| 6.00 | 0.043 | 0.088 | 0.134 | 0.196 | 0.285 |
| 8.00 | 0.041 | 0.089 | 0.136 | 0.196 | 0.273 |
| 10.00 | 0.043 | 0.087 | 0.139 | 0.202 | 0.275 |
| 12.00 | 0.041 | 0.090 | 0.133 | 0.204 | 0.278 |
| 14.00 | 0.041 | 0.089 | 0.136 | 0.196 | 0.274 |
| 16.00 | 0.042 | 0.090 | 0.136 | 0.200 | 0.273 |

The mean squared displacement of P, in Å²:

| Time (ps) | 300 K | 600 K | 925 K | 1250 K | 1550 K |
| --- | --- | --- | --- | --- | --- |
| 0.05 | 0.015 | 0.032 | 0.048 | 0.066 | 0.084 |
| 0.10 | 0.025 | 0.052 | 0.081 | 0.112 | 0.149 |
| 0.15 | 0.028 | 0.060 | 0.091 | 0.127 | 0.173 |
| 0.25 | 0.026 | 0.058 | 0.087 | 0.126 | 0.176 |
| 0.45 | 0.022 | 0.049 | 0.071 | 0.109 | 0.155 |
| 0.75 | 0.025 | 0.050 | 0.078 | 0.113 | 0.156 |
| 1.35 | 0.024 | 0.051 | 0.078 | 0.111 | 0.152 |
| 2.30 | 0.022 | 0.050 | 0.074 | 0.110 | 0.147 |
| 4.00 | 0.023 | 0.051 | 0.074 | 0.112 | 0.158 |
| 6.00 | 0.024 | 0.049 | 0.076 | 0.109 | 0.161 |
| 8.00 | 0.023 | 0.051 | 0.076 | 0.107 | 0.152 |
| 10.00 | 0.024 | 0.050 | 0.079 | 0.112 | 0.153 |
| 12.00 | 0.022 | 0.052 | 0.074 | 0.117 | 0.156 |
| 14.00 | 0.023 | 0.052 | 0.075 | 0.106 | 0.155 |
| 16.00 | 0.023 | 0.050 | 0.073 | 0.114 | 0.152 |

The mean squared displacement of Ca, in Å²:

| Time (ps) | 300 K | 600 K | 925 K | 1250 K | 1550 K |
| --- | --- | --- | --- | --- | --- |
| 0.05 | 0.031 | 0.065 | 0.097 | 0.132 | 0.170 |
| 0.10 | 0.050 | 0.108 | 0.168 | 0.235 | 0.315 |
| 0.15 | 0.051 | 0.115 | 0.174 | 0.252 | 0.340 |
| 0.25 | 0.046 | 0.108 | 0.160 | 0.240 | 0.339 |
| 0.45 | 0.041 | 0.094 | 0.138 | 0.219 | 0.307 |
| 0.75 | 0.046 | 0.097 | 0.151 | 0.226 | 0.310 |
| 1.35 | 0.044 | 0.097 | 0.147 | 0.216 | 0.297 |
| 2.30 | 0.041 | 0.098 | 0.147 | 0.216 | 0.295 |
| 4.00 | 0.043 | 0.099 | 0.144 | 0.228 | 0.315 |
| 6.00 | 0.047 | 0.094 | 0.138 | 0.207 | 0.328 |
| 8.00 | 0.045 | 0.098 | 0.151 | 0.209 | 0.300 |
| 10.00 | 0.043 | 0.096 | 0.143 | 0.230 | 0.290 |
| 12.00 | 0.042 | 0.102 | 0.153 | 0.217 | 0.336 |
| 14.00 | 0.042 | 0.099 | 0.141 | 0.226 | 0.300 |
| 16.00 | 0.047 | 0.098 | 0.144 | 0.210 | 0.308 |

The mean squared displacement of Cu, in Å²:

| Time (ps) | 300 K | 600 K | 925 K | 1250 K | 1550 K |
| --- | --- | --- | --- | --- | --- |
| 0.05 | 0.022 | 0.044 | 0.067 | 0.092 | 0.117 |
| 0.10 | 0.049 | 0.100 | 0.154 | 0.217 | 0.286 |
| 0.15 | 0.061 | 0.127 | 0.198 | 0.283 | 0.387 |
| 0.25 | 0.053 | 0.115 | 0.183 | 0.273 | 0.403 |
| 0.45 | 0.036 | 0.079 | 0.124 | 0.199 | 0.308 |
| 0.75 | 0.044 | 0.094 | 0.152 | 0.231 | 0.339 |
| 1.35 | 0.045 | 0.092 | 0.149 | 0.222 | 0.330 |
| 2.30 | 0.040 | 0.092 | 0.142 | 0.215 | 0.321 |
| 4.00 | 0.042 | 0.093 | 0.142 | 0.220 | 0.331 |
| 6.00 | 0.044 | 0.091 | 0.144 | 0.217 | 0.331 |
| 8.00 | 0.043 | 0.093 | 0.143 | 0.210 | 0.323 |
| 10.00 | 0.043 | 0.094 | 0.147 | 0.220 | 0.320 |
| 12.00 | 0.043 | 0.094 | 0.139 | 0.217 | 0.329 |
| 14.00 | 0.044 | 0.089 | 0.147 | 0.221 | 0.330 |
| 16.00 | 0.042 | 0.096 | 0.141 | 0.216 | 0.315 |

U is the variance of an atom's position along one direction, for the atoms that kept to one site, with their mean position over each picosecond within 1 Å of it, and B = 8π²U is the thermal factor that diffraction would measure. Their errors are from the scatter among copies of one site, and from how far the run was off its temperature, and are doubled, since the copies don't move independently. The counts and the furthest move compare an atom's mean position in the last picosecond with that in the first, so they leave out vibration and fast turning. D is a sixth of the slope of the mean squared displacement, between a tenth and four tenths of the run. It is resolved if it's over three times its error, from resampling the atoms, and ten atoms went beyond 2 Å, or if it's over twice its error and five went beyond 6 Å. The element then diffuses if two went beyond 6 Å, and otherwise D is an upper limit. Short of that, it changes place if any atom went beyond 2 Å, and strays if over a quarter of its atoms didn't keep to one site. Otherwise it vibrates, off its site if half its atoms ended over 0.5 Å from any.

| T (K) | Element | Atoms | Kept one site | Median from a site (Å) | U (Å²) | B (Å²) | Over 2 Å | Over 6 Å | Furthest (Å) | D (cm²/s) | Verdict |
| --- | --- | --- | --- | --- | --- | --- | --- | --- | --- | --- | --- |
| 300 | O | 288 | 288 | 0.04 | 0.0069 ± 0.0001 | 0.55 ± 0.01 | 0 | 0 | 0.1 | not resolved | vibrates |
| 300 | P | 72 | 72 | 0.04 | 0.0039 ± 0.0001 | 0.31 ± 0.01 | 0 | 0 | 0.1 | not resolved | vibrates |
| 300 | Ca | 18 | 18 | 0.07 | 0.0073 ± 0.0001 | 0.57 ± 0.01 | 0 | 0 | 0.1 | not resolved | vibrates |
| 300 | Cu | 90 | 90 | 0.03 | 0.0072 ± 0.0001 | 0.57 ± 0.01 | 0 | 0 | 0.1 | not resolved | vibrates |
| 600 | O | 288 | 288 | 0.05 | 0.0148 ± 0.0002 | 1.17 ± 0.01 | 0 | 0 | 0.1 | not resolved | vibrates |
| 600 | P | 72 | 72 | 0.05 | 0.0084 ± 0.0001 | 0.66 ± 0.01 | 0 | 0 | 0.1 | not resolved | vibrates |
| 600 | Ca | 18 | 18 | 0.10 | 0.0160 ± 0.0003 | 1.27 ± 0.02 | 0 | 0 | 0.1 | not resolved | vibrates |
| 600 | Cu | 90 | 90 | 0.04 | 0.0153 ± 0.0003 | 1.21 ± 0.02 | 0 | 0 | 0.1 | not resolved | vibrates |
| 925 | O | 288 | 288 | 0.06 | 0.0226 ± 0.0001 | 1.79 ± 0.01 | 0 | 0 | 0.2 | not resolved | vibrates |
| 925 | P | 72 | 72 | 0.05 | 0.0125 ± 0.0001 | 0.99 ± 0.01 | 0 | 0 | 0.1 | not resolved | vibrates |
| 925 | Ca | 18 | 18 | 0.11 | 0.0240 ± 0.0004 | 1.89 ± 0.03 | 0 | 0 | 0.1 | not resolved | vibrates |
| 925 | Cu | 90 | 90 | 0.06 | 0.0242 ± 0.0003 | 1.91 ± 0.02 | 0 | 0 | 0.2 | not resolved | vibrates |
| 1250 | O | 288 | 288 | 0.09 | 0.0329 ± 0.0002 | 2.60 ± 0.02 | 0 | 0 | 0.2 | not resolved | vibrates |
| 1250 | P | 72 | 72 | 0.09 | 0.0183 ± 0.0002 | 1.44 ± 0.01 | 0 | 0 | 0.1 | not resolved | vibrates |
| 1250 | Ca | 18 | 18 | 0.18 | 0.0363 ± 0.0007 | 2.87 ± 0.05 | 0 | 0 | 0.2 | not resolved | vibrates |
| 1250 | Cu | 90 | 90 | 0.09 | 0.0364 ± 0.0005 | 2.87 ± 0.04 | 0 | 0 | 0.2 | not resolved | vibrates |
| 1550 | O | 288 | 288 | 0.09 | 0.0458 ± 0.0008 | 3.62 ± 0.06 | 0 | 0 | 0.3 | not resolved | vibrates |
| 1550 | P | 72 | 72 | 0.07 | 0.0254 ± 0.0005 | 2.01 ± 0.04 | 0 | 0 | 0.2 | not resolved | vibrates |
| 1550 | Ca | 18 | 18 | 0.15 | 0.0505 ± 0.0018 | 3.99 ± 0.14 | 0 | 0 | 0.2 | not resolved | vibrates |
| 1550 | Cu | 90 | 90 | 0.08 | 0.0541 ± 0.0013 | 4.27 ± 0.10 | 0 | 0 | 0.4 | not resolved | vibrates |

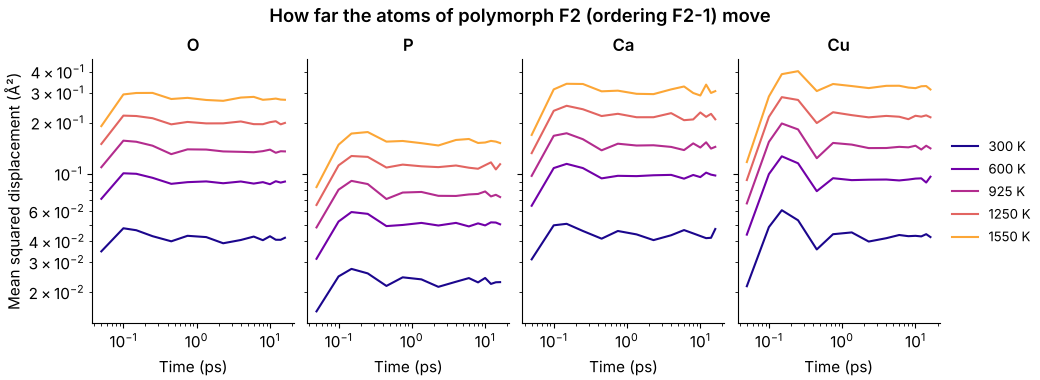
Each element's mean squared displacement against time in polymorph F2 (ordering F2-1), with no defects put in. A level line is bounded motion, such as vibration or a group's turning, and one that keeps rising is hopping, diffusion or the sliding of layers or chains.

#### Radial distributions

g(r) is the density of one element's atoms at a distance r from another's, over their mean density. It was gathered in the mean cell in steps of 0.05 Å, and is printed in steps of 0.1 Å from the first that isn't empty.

At 300 K:

| r (Å) | O–O | O–P | O–Ca | O–Cu | P–P | P–Ca | P–Cu | Ca–Ca | Ca–Cu | Cu–Cu |
| --- | --- | --- | --- | --- | --- | --- | --- | --- | --- | --- |
| 1.45 | 0 | 2.65 | 0 | 0 | 0 | 0 | 0 | 0 | 0 | 0 |
| 1.55 | 0 | 21.06 | 0 | 0 | 0 | 0 | 0 | 0 | 0 | 0 |
| 1.65 | 0 | 1.01 | 0 | 0 | 0 | 0 | 0 | 0 | 0 | 0 |
| 1.75 | 0 | 0 | 0 | 0.03 | 0 | 0 | 0 | 0 | 0 | 0 |
| 1.85 | 0 | 0 | 0 | 2.87 | 0 | 0 | 0 | 0 | 0 | 0 |
| 1.95 | 0 | 0 | 0 | 8.70 | 0 | 0 | 0 | 0 | 0 | 0 |
| 2.05 | 0 | 0 | 0 | 3.14 | 0 | 0 | 0 | 0 | 0 | 0 |
| 2.15 | 0 | 0 | 0.76 | 0.68 | 0 | 0 | 0 | 0 | 0 | 0 |
| 2.25 | 0 | 0 | 4.29 | 0.43 | 0 | 0 | 0 | 0 | 0 | 0 |
| 2.35 | 0.19 | 0 | 5.90 | 0.45 | 0 | 0 | 0 | 0 | 0 | 0 |
| 2.45 | 2.73 | 0 | 2.84 | 0.32 | 0 | 0 | 0 | 0 | 0 | 0 |
| 2.55 | 3.85 | 0 | 1.17 | 0.17 | 0 | 0 | 0 | 0 | 0 | 0 |
| 2.65 | 1.53 | 0 | 0.60 | 0.12 | 0 | 0 | 0 | 0 | 0 | 0 |
| 2.75 | 1.72 | 0.09 | 0.39 | 0.23 | 0 | 0 | 0.02 | 0 | 0 | 0.01 |
| 2.85 | 1.66 | 0.44 | 0.28 | 0.43 | 0 | 0.11 | 0.72 | 0 | 0 | 0.23 |
| 2.95 | 1.37 | 0.73 | 0.34 | 0.63 | 0 | 1.64 | 3.49 | 0 | 0 | 1.43 |
| 3.05 | 1.19 | 0.38 | 0.33 | 0.75 | 0 | 3.97 | 7.14 | 0 | 0 | 2.57 |
| 3.15 | 1.12 | 0.25 | 0.35 | 0.93 | 0 | 4.45 | 8.42 | 0 | 0 | 2.75 |
| 3.25 | 1.12 | 0.75 | 0.51 | 1.20 | 0 | 6.22 | 5.29 | 0 | 0 | 1.45 |
| 3.35 | 0.98 | 1.53 | 0.77 | 1.45 | 0 | 4.99 | 1.66 | 0 | 0.10 | 0.32 |
| 3.45 | 0.88 | 1.60 | 0.95 | 1.61 | 0.01 | 3.32 | 0.54 | 0.26 | 0.65 | 0.05 |
| 3.55 | 0.77 | 1.38 | 1.12 | 1.27 | 0.28 | 2.09 | 0.17 | 3.09 | 1.35 | 0.24 |
| 3.65 | 0.64 | 1.48 | 0.94 | 0.94 | 2.54 | 0.71 | 0.06 | 8.42 | 1.38 | 0.83 |
| 3.75 | 0.66 | 1.52 | 0.54 | 1.15 | 3.50 | 0.03 | 0.17 | 7.68 | 1.62 | 1.70 |
| 3.85 | 0.81 | 0.87 | 0.48 | 1.12 | 1.01 | 0 | 0.51 | 5.85 | 2.37 | 2.21 |
| 3.95 | 0.62 | 0.66 | 0.80 | 1.03 | 0.29 | 0 | 0.98 | 4.79 | 1.62 | 1.73 |
| 4.05 | 0.53 | 1.39 | 0.97 | 1.07 | 0.99 | 0 | 0.84 | 2.93 | 0.63 | 1.01 |
| 4.15 | 0.68 | 1.59 | 1.02 | 1.35 | 1.34 | 0 | 0.35 | 2.06 | 0.14 | 1.09 |
| 4.25 | 0.82 | 1.35 | 1.10 | 1.77 | 0.71 | 0 | 0.10 | 3.33 | 0.03 | 1.76 |
| 4.35 | 0.98 | 0.93 | 1.13 | 1.88 | 0.88 | 0 | 0.09 | 3.31 | 0.01 | 2.20 |
| 4.45 | 0.97 | 0.78 | 1.32 | 1.36 | 2.60 | 0 | 0.23 | 2.64 | 0.06 | 1.37 |
| 4.55 | 0.77 | 0.99 | 1.64 | 0.70 | 2.01 | 0 | 0.45 | 1.26 | 0.26 | 0.51 |
| 4.65 | 0.70 | 0.98 | 1.26 | 0.56 | 0.71 | 0 | 0.52 | 2.29 | 0.71 | 0.49 |
| 4.75 | 0.87 | 0.81 | 0.71 | 0.84 | 1.72 | 0 | 0.40 | 6.25 | 1.06 | 1.16 |
| 4.85 | 1.27 | 0.66 | 0.60 | 0.98 | 2.38 | 0 | 0.53 | 7.15 | 1.03 | 1.63 |
| 4.95 | 1.56 | 1.00 | 0.73 | 0.77 | 0.70 | 0 | 0.86 | 3.36 | 1.06 | 0.89 |
| 5.05 | 1.61 | 1.39 | 0.83 | 0.60 | 0.14 | 0 | 0.99 | 1.11 | 0.97 | 0.90 |
| 5.15 | 1.39 | 1.46 | 0.68 | 0.53 | 0.28 | 0.07 | 0.85 | 1.12 | 0.52 | 1.64 |
| 5.25 | 1.15 | 1.20 | 0.66 | 0.42 | 0.48 | 0.33 | 0.68 | 3.40 | 0.28 | 1.61 |
| 5.35 | 1.16 | 1.02 | 0.76 | 0.42 | 1.44 | 0.78 | 0.86 | 7.12 | 0.63 | 1.35 |
| 5.45 | 1.19 | 0.92 | 0.78 | 0.62 | 1.87 | 1.02 | 0.94 | 7.39 | 1.11 | 1.13 |
| 5.55 | 1.04 | 0.88 | 0.89 | 0.86 | 1.31 | 1.08 | 0.61 | 4.35 | 0.92 | 0.70 |
| 5.65 | 0.94 | 0.83 | 1.00 | 1.01 | 0.98 | 1.28 | 0.30 | 2.68 | 0.34 | 0.50 |
| 5.75 | 1.09 | 0.95 | 1.02 | 1.12 | 1.35 | 1.40 | 0.58 | 3.94 | 0.07 | 0.86 |
| 5.85 | 1.06 | 0.84 | 1.04 | 1.17 | 1.99 | 1.21 | 0.92 | 4.51 | 0.20 | 1.13 |
| 5.95 | 0.81 | 0.73 | 1.04 | 1.16 | 1.28 | 1.38 | 1.41 | 2.46 | 0.56 | 0.97 |

At 600 K:

| r (Å) | O–O | O–P | O–Ca | O–Cu | P–P | P–Ca | P–Cu | Ca–Ca | Ca–Cu | Cu–Cu |
| --- | --- | --- | --- | --- | --- | --- | --- | --- | --- | --- |
| 1.45 | 0 | 3.83 | 0 | 0 | 0 | 0 | 0 | 0 | 0 | 0 |
| 1.55 | 0 | 18.62 | 0 | 0 | 0 | 0 | 0 | 0 | 0 | 0 |
| 1.65 | 0 | 2.37 | 0 | 0 | 0 | 0 | 0 | 0 | 0 | 0 |
| 1.75 | 0 | 0.01 | 0 | 0.25 | 0 | 0 | 0 | 0 | 0 | 0 |
| 1.85 | 0 | 0 | 0 | 3.47 | 0 | 0 | 0 | 0 | 0 | 0 |
| 1.95 | 0 | 0 | 0 | 6.82 | 0 | 0 | 0 | 0 | 0 | 0 |
| 2.05 | 0 | 0 | 0.12 | 3.59 | 0 | 0 | 0 | 0 | 0 | 0 |
| 2.15 | 0 | 0 | 1.32 | 1.20 | 0 | 0 | 0 | 0 | 0 | 0 |
| 2.25 | 0.01 | 0 | 3.84 | 0.54 | 0 | 0 | 0 | 0 | 0 | 0 |
| 2.35 | 0.45 | 0 | 4.95 | 0.35 | 0 | 0 | 0 | 0 | 0 | 0 |
| 2.45 | 2.60 | 0 | 3.09 | 0.29 | 0 | 0 | 0 | 0 | 0 | 0 |
| 2.55 | 3.49 | 0 | 1.32 | 0.24 | 0 | 0 | 0 | 0 | 0 | 0 |
| 2.65 | 1.91 | 0.03 | 0.69 | 0.21 | 0 | 0 | 0.01 | 0 | 0 | 0.01 |
| 2.75 | 1.58 | 0.16 | 0.38 | 0.29 | 0 | 0.02 | 0.11 | 0 | 0 | 0.06 |
| 2.85 | 1.58 | 0.41 | 0.36 | 0.46 | 0 | 0.33 | 0.94 | 0 | 0 | 0.45 |
| 2.95 | 1.42 | 0.55 | 0.30 | 0.64 | 0 | 1.70 | 3.53 | 0 | 0 | 1.36 |
| 3.05 | 1.21 | 0.45 | 0.31 | 0.78 | 0 | 3.44 | 6.72 | 0 | 0.01 | 2.28 |
| 3.15 | 1.12 | 0.43 | 0.51 | 0.97 | 0 | 4.42 | 7.71 | 0 | 0.01 | 2.28 |
| 3.25 | 1.04 | 0.79 | 0.63 | 1.13 | 0 | 5.59 | 4.94 | 0 | 0.07 | 1.51 |
| 3.35 | 0.93 | 1.28 | 0.81 | 1.28 | 0 | 5.11 | 2.23 | 0.33 | 0.37 | 0.70 |
| 3.45 | 0.86 | 1.52 | 1.02 | 1.36 | 0.08 | 3.59 | 0.84 | 1.14 | 0.82 | 0.33 |
| 3.55 | 0.76 | 1.44 | 0.95 | 1.30 | 0.67 | 2.18 | 0.36 | 3.41 | 1.16 | 0.49 |
| 3.65 | 0.70 | 1.39 | 0.79 | 1.17 | 2.09 | 0.95 | 0.24 | 6.82 | 1.39 | 0.86 |
| 3.75 | 0.75 | 1.32 | 0.63 | 1.16 | 2.65 | 0.22 | 0.33 | 6.58 | 1.71 | 1.38 |
| 3.85 | 0.80 | 1.04 | 0.60 | 1.13 | 1.55 | 0.02 | 0.57 | 4.94 | 1.85 | 1.72 |
| 3.95 | 0.70 | 0.96 | 0.78 | 1.05 | 0.72 | 0 | 0.68 | 4.14 | 1.46 | 1.65 |
| 4.05 | 0.60 | 1.28 | 0.92 | 1.12 | 0.88 | 0 | 0.66 | 3.28 | 0.74 | 1.41 |
| 4.15 | 0.65 | 1.47 | 1.10 | 1.39 | 1.11 | 0 | 0.45 | 2.42 | 0.31 | 1.38 |
| 4.25 | 0.78 | 1.34 | 1.13 | 1.65 | 0.90 | 0 | 0.24 | 2.60 | 0.11 | 1.61 |
| 4.35 | 0.90 | 1.02 | 1.11 | 1.66 | 1.23 | 0 | 0.19 | 2.64 | 0.08 | 1.67 |
| 4.45 | 0.92 | 0.91 | 1.29 | 1.35 | 2.03 | 0 | 0.25 | 2.49 | 0.19 | 1.36 |
| 4.55 | 0.82 | 0.87 | 1.39 | 0.88 | 1.90 | 0 | 0.34 | 3.33 | 0.35 | 0.91 |
| 4.65 | 0.81 | 0.88 | 1.24 | 0.74 | 1.17 | 0 | 0.40 | 4.11 | 0.73 | 0.73 |
| 4.75 | 0.93 | 0.82 | 0.88 | 0.78 | 1.42 | 0 | 0.49 | 5.20 | 0.90 | 0.95 |
| 4.85 | 1.22 | 0.84 | 0.64 | 0.84 | 1.83 | 0 | 0.60 | 4.43 | 0.93 | 1.23 |
| 4.95 | 1.45 | 1.06 | 0.76 | 0.78 | 1.16 | 0.01 | 0.79 | 3.79 | 0.92 | 1.19 |
| 5.05 | 1.50 | 1.32 | 0.75 | 0.65 | 0.45 | 0.05 | 0.86 | 2.89 | 0.79 | 1.17 |
| 5.15 | 1.38 | 1.37 | 0.74 | 0.55 | 0.34 | 0.20 | 0.82 | 3.02 | 0.62 | 1.40 |
| 5.25 | 1.26 | 1.20 | 0.66 | 0.52 | 0.66 | 0.36 | 0.76 | 3.93 | 0.50 | 1.60 |
| 5.35 | 1.18 | 1.02 | 0.72 | 0.52 | 1.23 | 0.65 | 0.82 | 5.31 | 0.66 | 1.30 |
| 5.45 | 1.13 | 0.91 | 0.75 | 0.64 | 1.49 | 0.96 | 0.86 | 6.56 | 0.84 | 1.01 |
| 5.55 | 1.05 | 0.87 | 0.88 | 0.79 | 1.43 | 1.23 | 0.66 | 4.86 | 0.80 | 0.84 |
| 5.65 | 1.03 | 0.88 | 0.96 | 0.95 | 1.29 | 1.30 | 0.53 | 3.55 | 0.53 | 0.73 |
| 5.75 | 1.03 | 0.89 | 1.04 | 1.08 | 1.33 | 1.33 | 0.65 | 3.47 | 0.24 | 0.87 |
| 5.85 | 1.00 | 0.86 | 0.99 | 1.14 | 1.58 | 1.19 | 0.94 | 3.63 | 0.27 | 1.00 |
| 5.95 | 0.89 | 0.82 | 0.98 | 1.18 | 1.41 | 1.45 | 1.30 | 2.62 | 0.44 | 1.12 |

At 925 K:

| r (Å) | O–O | O–P | O–Ca | O–Cu | P–P | P–Ca | P–Cu | Ca–Ca | Ca–Cu | Cu–Cu |
| --- | --- | --- | --- | --- | --- | --- | --- | --- | --- | --- |
| 1.45 | 0 | 4.69 | 0 | 0 | 0 | 0 | 0 | 0 | 0 | 0 |
| 1.55 | 0 | 16.81 | 0 | 0 | 0 | 0 | 0 | 0 | 0 | 0 |
| 1.65 | 0 | 3.46 | 0 | 0.01 | 0 | 0 | 0 | 0 | 0 | 0 |
| 1.75 | 0 | 0.09 | 0 | 0.47 | 0 | 0 | 0 | 0 | 0 | 0 |
| 1.85 | 0 | 0 | 0 | 3.69 | 0 | 0 | 0 | 0 | 0 | 0 |
| 1.95 | 0 | 0 | 0.02 | 5.71 | 0 | 0 | 0 | 0 | 0 | 0 |
| 2.05 | 0 | 0 | 0.24 | 3.62 | 0 | 0 | 0 | 0 | 0 | 0 |
| 2.15 | 0 | 0 | 1.50 | 1.58 | 0 | 0 | 0 | 0 | 0 | 0 |
| 2.25 | 0.05 | 0 | 3.48 | 0.69 | 0 | 0 | 0 | 0 | 0 | 0 |
| 2.35 | 0.67 | 0 | 4.19 | 0.43 | 0 | 0 | 0 | 0 | 0 | 0 |
| 2.45 | 2.50 | 0 | 3.09 | 0.28 | 0 | 0 | 0 | 0 | 0 | 0 |
| 2.55 | 3.22 | 0.01 | 1.81 | 0.25 | 0 | 0 | 0 | 0 | 0 | 0 |
| 2.65 | 2.09 | 0.05 | 0.87 | 0.29 | 0 | 0 | 0.03 | 0 | 0 | 0.01 |
| 2.75 | 1.53 | 0.18 | 0.58 | 0.35 | 0 | 0.10 | 0.27 | 0 | 0 | 0.13 |
| 2.85 | 1.53 | 0.35 | 0.45 | 0.47 | 0 | 0.59 | 1.21 | 0 | 0 | 0.53 |
| 2.95 | 1.36 | 0.47 | 0.34 | 0.63 | 0 | 1.77 | 3.48 | 0 | 0 | 1.35 |
| 3.05 | 1.25 | 0.48 | 0.37 | 0.77 | 0 | 3.52 | 6.20 | 0 | 0.01 | 2.09 |
| 3.15 | 1.10 | 0.54 | 0.53 | 0.93 | 0 | 4.31 | 7.05 | 0 | 0.03 | 1.99 |
| 3.25 | 1.01 | 0.78 | 0.64 | 1.06 | 0 | 5.04 | 4.96 | 0 | 0.12 | 1.53 |
| 3.35 | 0.94 | 1.13 | 0.75 | 1.20 | 0.02 | 4.50 | 2.55 | 0.38 | 0.29 | 0.94 |
| 3.45 | 0.83 | 1.39 | 0.82 | 1.28 | 0.12 | 3.82 | 1.13 | 0.98 | 0.74 | 0.50 |
| 3.55 | 0.76 | 1.46 | 0.80 | 1.30 | 0.62 | 2.33 | 0.50 | 3.50 | 1.25 | 0.65 |
| 3.65 | 0.74 | 1.35 | 0.77 | 1.24 | 1.61 | 1.19 | 0.34 | 5.06 | 1.53 | 0.94 |
| 3.75 | 0.78 | 1.30 | 0.76 | 1.15 | 2.33 | 0.47 | 0.40 | 6.28 | 1.53 | 1.25 |
| 3.85 | 0.81 | 1.17 | 0.75 | 1.15 | 1.85 | 0.09 | 0.50 | 5.47 | 1.62 | 1.43 |
| 3.95 | 0.73 | 1.16 | 0.80 | 1.15 | 1.18 | 0.03 | 0.66 | 4.13 | 1.27 | 1.50 |
| 4.05 | 0.66 | 1.27 | 0.91 | 1.16 | 0.99 | 0.01 | 0.58 | 3.51 | 0.85 | 1.41 |
| 4.15 | 0.65 | 1.35 | 1.00 | 1.33 | 0.96 | 0 | 0.48 | 3.95 | 0.46 | 1.35 |
| 4.25 | 0.75 | 1.26 | 1.02 | 1.57 | 0.96 | 0 | 0.29 | 3.42 | 0.28 | 1.47 |
| 4.35 | 0.85 | 1.07 | 1.16 | 1.58 | 1.33 | 0 | 0.24 | 3.12 | 0.17 | 1.55 |
| 4.45 | 0.88 | 0.90 | 1.16 | 1.30 | 1.82 | 0 | 0.22 | 2.66 | 0.29 | 1.39 |
| 4.55 | 0.88 | 0.85 | 1.33 | 0.99 | 1.69 | 0 | 0.30 | 2.75 | 0.42 | 1.13 |
| 4.65 | 0.88 | 0.82 | 1.22 | 0.83 | 1.38 | 0 | 0.35 | 3.37 | 0.63 | 0.95 |
| 4.75 | 0.99 | 0.84 | 0.93 | 0.78 | 1.43 | 0 | 0.49 | 4.23 | 0.81 | 1.06 |
| 4.85 | 1.19 | 0.91 | 0.84 | 0.79 | 1.66 | 0 | 0.61 | 4.85 | 0.77 | 1.18 |
| 4.95 | 1.37 | 1.08 | 0.75 | 0.76 | 1.28 | 0.02 | 0.75 | 3.63 | 0.77 | 1.24 |
| 5.05 | 1.43 | 1.27 | 0.77 | 0.66 | 0.68 | 0.05 | 0.81 | 3.09 | 0.84 | 1.32 |
| 5.15 | 1.35 | 1.33 | 0.73 | 0.57 | 0.48 | 0.14 | 0.79 | 3.21 | 0.70 | 1.41 |
| 5.25 | 1.27 | 1.20 | 0.72 | 0.56 | 0.64 | 0.28 | 0.86 | 3.55 | 0.72 | 1.37 |
| 5.35 | 1.18 | 1.05 | 0.69 | 0.57 | 1.01 | 0.52 | 0.83 | 4.41 | 0.73 | 1.25 |
| 5.45 | 1.12 | 0.96 | 0.74 | 0.66 | 1.32 | 0.88 | 0.80 | 4.97 | 0.76 | 0.94 |
| 5.55 | 1.07 | 0.91 | 0.83 | 0.78 | 1.40 | 0.99 | 0.71 | 5.37 | 0.67 | 0.89 |
| 5.65 | 1.02 | 0.90 | 0.92 | 0.89 | 1.34 | 1.32 | 0.68 | 4.72 | 0.52 | 0.79 |
| 5.75 | 1.02 | 0.87 | 1.01 | 1.01 | 1.35 | 1.34 | 0.74 | 3.57 | 0.40 | 0.87 |
| 5.85 | 0.97 | 0.86 | 1.00 | 1.11 | 1.47 | 1.45 | 0.94 | 3.16 | 0.31 | 0.98 |
| 5.95 | 0.95 | 0.85 | 0.99 | 1.20 | 1.36 | 1.61 | 1.21 | 2.83 | 0.43 | 1.19 |

At 1250 K:

| r (Å) | O–O | O–P | O–Ca | O–Cu | P–P | P–Ca | P–Cu | Ca–Ca | Ca–Cu | Cu–Cu |
| --- | --- | --- | --- | --- | --- | --- | --- | --- | --- | --- |
| 1.35 | 0 | 0.04 | 0 | 0 | 0 | 0 | 0 | 0 | 0 | 0 |
| 1.45 | 0 | 5.28 | 0 | 0 | 0 | 0 | 0 | 0 | 0 | 0 |
| 1.55 | 0 | 15.25 | 0 | 0 | 0 | 0 | 0 | 0 | 0 | 0 |
| 1.65 | 0 | 4.30 | 0 | 0.04 | 0 | 0 | 0 | 0 | 0 | 0 |
| 1.75 | 0 | 0.26 | 0 | 0.76 | 0 | 0 | 0 | 0 | 0 | 0 |
| 1.85 | 0 | 0.01 | 0 | 3.49 | 0 | 0 | 0 | 0 | 0 | 0 |
| 1.95 | 0 | 0 | 0.02 | 5.00 | 0 | 0 | 0 | 0 | 0 | 0 |
| 2.05 | 0 | 0 | 0.45 | 3.55 | 0 | 0 | 0 | 0 | 0 | 0 |
| 2.15 | 0 | 0 | 1.77 | 1.80 | 0 | 0 | 0 | 0 | 0 | 0 |
| 2.25 | 0.11 | 0 | 3.32 | 0.93 | 0 | 0 | 0 | 0 | 0 | 0 |
| 2.35 | 0.81 | 0 | 3.53 | 0.50 | 0 | 0 | 0 | 0 | 0 | 0 |
| 2.45 | 2.43 | 0 | 2.73 | 0.35 | 0 | 0 | 0 | 0 | 0 | 0 |
| 2.55 | 2.96 | 0.02 | 1.76 | 0.32 | 0 | 0 | 0.01 | 0 | 0 | 0.01 |
| 2.65 | 2.18 | 0.07 | 1.20 | 0.33 | 0 | 0.01 | 0.10 | 0 | 0 | 0.03 |
| 2.75 | 1.62 | 0.19 | 0.68 | 0.40 | 0 | 0.22 | 0.39 | 0 | 0 | 0.21 |
| 2.85 | 1.47 | 0.34 | 0.49 | 0.51 | 0 | 0.72 | 1.51 | 0 | 0.01 | 0.63 |
| 2.95 | 1.40 | 0.45 | 0.46 | 0.64 | 0 | 1.94 | 3.47 | 0 | 0.01 | 1.18 |
| 3.05 | 1.24 | 0.48 | 0.51 | 0.75 | 0 | 3.14 | 5.79 | 0 | 0.01 | 1.67 |
| 3.15 | 1.10 | 0.59 | 0.49 | 0.88 | 0 | 3.89 | 6.20 | 0.05 | 0.15 | 1.89 |
| 3.25 | 0.97 | 0.83 | 0.61 | 1.02 | 0.01 | 4.68 | 4.91 | 0.15 | 0.26 | 1.53 |
| 3.35 | 0.89 | 1.14 | 0.74 | 1.13 | 0.04 | 4.26 | 2.77 | 0.66 | 0.40 | 1.14 |
| 3.45 | 0.82 | 1.32 | 0.74 | 1.23 | 0.25 | 3.53 | 1.45 | 1.83 | 0.71 | 0.89 |
| 3.55 | 0.75 | 1.40 | 0.81 | 1.26 | 0.79 | 2.59 | 0.71 | 3.44 | 1.04 | 0.87 |
| 3.65 | 0.78 | 1.33 | 0.82 | 1.25 | 1.67 | 1.50 | 0.49 | 4.65 | 1.41 | 0.97 |
| 3.75 | 0.79 | 1.27 | 0.78 | 1.20 | 1.97 | 0.70 | 0.43 | 4.99 | 1.59 | 1.22 |
| 3.85 | 0.81 | 1.16 | 0.75 | 1.20 | 1.75 | 0.30 | 0.50 | 4.85 | 1.49 | 1.36 |
| 3.95 | 0.75 | 1.14 | 0.84 | 1.13 | 1.14 | 0.13 | 0.55 | 3.85 | 1.22 | 1.35 |
| 4.05 | 0.70 | 1.26 | 0.97 | 1.22 | 0.96 | 0.04 | 0.52 | 3.40 | 0.74 | 1.38 |
| 4.15 | 0.69 | 1.30 | 0.99 | 1.36 | 0.99 | 0.01 | 0.47 | 2.89 | 0.57 | 1.39 |
| 4.25 | 0.73 | 1.24 | 1.04 | 1.52 | 1.06 | 0 | 0.38 | 2.46 | 0.37 | 1.40 |
| 4.35 | 0.81 | 1.10 | 1.14 | 1.52 | 1.40 | 0 | 0.32 | 2.07 | 0.31 | 1.42 |
| 4.45 | 0.84 | 0.97 | 1.20 | 1.27 | 1.67 | 0 | 0.28 | 3.01 | 0.42 | 1.34 |
| 4.55 | 0.88 | 0.86 | 1.18 | 1.03 | 1.68 | 0 | 0.33 | 3.21 | 0.50 | 1.16 |
| 4.65 | 0.91 | 0.83 | 1.15 | 0.88 | 1.38 | 0 | 0.39 | 4.26 | 0.59 | 1.03 |
| 4.75 | 1.04 | 0.87 | 0.95 | 0.80 | 1.41 | 0.01 | 0.48 | 4.40 | 0.79 | 1.07 |
| 4.85 | 1.17 | 0.97 | 0.84 | 0.77 | 1.50 | 0.03 | 0.59 | 4.87 | 0.74 | 1.17 |
| 4.95 | 1.30 | 1.10 | 0.78 | 0.72 | 1.22 | 0.08 | 0.67 | 4.64 | 0.78 | 1.22 |
| 5.05 | 1.36 | 1.24 | 0.73 | 0.67 | 0.86 | 0.17 | 0.74 | 4.05 | 0.68 | 1.37 |
| 5.15 | 1.35 | 1.26 | 0.74 | 0.63 | 0.69 | 0.30 | 0.74 | 4.02 | 0.62 | 1.35 |
| 5.25 | 1.29 | 1.21 | 0.73 | 0.59 | 0.70 | 0.46 | 0.73 | 4.35 | 0.60 | 1.33 |
| 5.35 | 1.21 | 1.06 | 0.72 | 0.63 | 0.94 | 0.66 | 0.80 | 4.21 | 0.65 | 1.20 |
| 5.45 | 1.13 | 0.93 | 0.79 | 0.69 | 1.15 | 0.79 | 0.81 | 4.71 | 0.66 | 1.00 |
| 5.55 | 1.10 | 0.91 | 0.77 | 0.78 | 1.35 | 1.03 | 0.82 | 4.61 | 0.62 | 0.95 |
| 5.65 | 1.06 | 0.90 | 0.88 | 0.89 | 1.41 | 1.12 | 0.75 | 4.30 | 0.57 | 0.88 |
| 5.75 | 1.02 | 0.89 | 0.95 | 0.99 | 1.39 | 1.22 | 0.86 | 3.24 | 0.51 | 0.91 |
| 5.85 | 0.98 | 0.88 | 0.98 | 1.09 | 1.43 | 1.32 | 1.00 | 3.24 | 0.42 | 1.05 |
| 5.95 | 0.92 | 0.85 | 0.99 | 1.16 | 1.35 | 1.51 | 1.18 | 2.68 | 0.48 | 1.13 |

At 1550 K:

| r (Å) | O–O | O–P | O–Ca | O–Cu | P–P | P–Ca | P–Cu | Ca–Ca | Ca–Cu | Cu–Cu |
| --- | --- | --- | --- | --- | --- | --- | --- | --- | --- | --- |
| 1.35 | 0 | 0.11 | 0 | 0 | 0 | 0 | 0 | 0 | 0 | 0 |
| 1.45 | 0 | 5.63 | 0 | 0 | 0 | 0 | 0 | 0 | 0 | 0 |
| 1.55 | 0 | 14.30 | 0 | 0 | 0 | 0 | 0 | 0 | 0 | 0 |
| 1.65 | 0 | 4.79 | 0 | 0.07 | 0 | 0 | 0 | 0 | 0 | 0 |
| 1.75 | 0 | 0.47 | 0 | 1.02 | 0 | 0 | 0 | 0 | 0 | 0 |
| 1.85 | 0 | 0.02 | 0 | 3.51 | 0 | 0 | 0 | 0 | 0 | 0 |
| 1.95 | 0 | 0 | 0.06 | 4.42 | 0 | 0 | 0 | 0 | 0 | 0 |
| 2.05 | 0 | 0 | 0.48 | 3.32 | 0 | 0 | 0 | 0 | 0 | 0 |
| 2.15 | 0.02 | 0 | 1.75 | 1.96 | 0 | 0 | 0 | 0 | 0 | 0 |
| 2.25 | 0.20 | 0 | 3.05 | 1.02 | 0 | 0 | 0 | 0 | 0 | 0 |
| 2.35 | 0.97 | 0 | 3.26 | 0.61 | 0 | 0 | 0 | 0 | 0 | 0 |
| 2.45 | 2.33 | 0.01 | 2.58 | 0.47 | 0 | 0 | 0.01 | 0 | 0 | 0 |
| 2.55 | 2.82 | 0.03 | 1.98 | 0.40 | 0 | 0.01 | 0.05 | 0 | 0 | 0.01 |
| 2.65 | 2.19 | 0.08 | 1.26 | 0.41 | 0 | 0.01 | 0.21 | 0 | 0 | 0.10 |
| 2.75 | 1.63 | 0.18 | 0.88 | 0.44 | 0 | 0.25 | 0.61 | 0 | 0 | 0.26 |
| 2.85 | 1.45 | 0.33 | 0.68 | 0.52 | 0 | 0.85 | 1.73 | 0 | 0.01 | 0.70 |
| 2.95 | 1.36 | 0.40 | 0.50 | 0.64 | 0 | 2.01 | 3.50 | 0 | 0.04 | 1.17 |
| 3.05 | 1.20 | 0.53 | 0.54 | 0.69 | 0 | 2.99 | 5.19 | 0.06 | 0.05 | 1.56 |
| 3.15 | 1.09 | 0.64 | 0.52 | 0.82 | 0 | 3.94 | 5.78 | 0 | 0.19 | 1.59 |
| 3.25 | 0.97 | 0.82 | 0.65 | 0.97 | 0.01 | 4.47 | 4.68 | 0.36 | 0.31 | 1.45 |
| 3.35 | 0.89 | 1.03 | 0.69 | 1.12 | 0.07 | 3.95 | 2.92 | 0.48 | 0.55 | 1.25 |
| 3.45 | 0.82 | 1.19 | 0.72 | 1.19 | 0.30 | 3.48 | 1.67 | 1.55 | 0.76 | 1.07 |
| 3.55 | 0.77 | 1.32 | 0.76 | 1.20 | 0.71 | 2.51 | 0.89 | 2.53 | 1.07 | 0.94 |
| 3.65 | 0.78 | 1.29 | 0.76 | 1.25 | 1.23 | 1.72 | 0.63 | 4.51 | 1.17 | 1.03 |
| 3.75 | 0.81 | 1.28 | 0.83 | 1.21 | 1.82 | 0.84 | 0.53 | 4.57 | 1.43 | 1.17 |
| 3.85 | 0.82 | 1.26 | 0.77 | 1.20 | 1.84 | 0.48 | 0.51 | 5.04 | 1.25 | 1.22 |
| 3.95 | 0.77 | 1.30 | 0.87 | 1.17 | 1.43 | 0.18 | 0.50 | 5.21 | 1.12 | 1.29 |
| 4.05 | 0.71 | 1.26 | 0.92 | 1.28 | 1.08 | 0.08 | 0.45 | 3.51 | 0.92 | 1.29 |
| 4.15 | 0.71 | 1.26 | 0.97 | 1.36 | 0.95 | 0.04 | 0.44 | 2.64 | 0.60 | 1.37 |
| 4.25 | 0.74 | 1.24 | 1.03 | 1.45 | 1.16 | 0.01 | 0.37 | 3.00 | 0.48 | 1.37 |
| 4.35 | 0.80 | 1.09 | 1.10 | 1.42 | 1.36 | 0.01 | 0.34 | 3.06 | 0.43 | 1.31 |
| 4.45 | 0.85 | 0.97 | 1.17 | 1.25 | 1.57 | 0 | 0.30 | 2.98 | 0.47 | 1.30 |
| 4.55 | 0.90 | 0.87 | 1.20 | 1.03 | 1.58 | 0.01 | 0.28 | 3.87 | 0.49 | 1.23 |
| 4.65 | 0.95 | 0.84 | 1.08 | 0.92 | 1.44 | 0.01 | 0.39 | 3.70 | 0.54 | 1.13 |
| 4.75 | 1.07 | 0.86 | 1.00 | 0.84 | 1.49 | 0.02 | 0.49 | 4.30 | 0.70 | 1.21 |
| 4.85 | 1.17 | 0.97 | 0.86 | 0.76 | 1.43 | 0.05 | 0.58 | 4.10 | 0.76 | 1.34 |
| 4.95 | 1.27 | 1.08 | 0.80 | 0.72 | 1.23 | 0.09 | 0.64 | 4.11 | 0.74 | 1.32 |
| 5.05 | 1.31 | 1.18 | 0.78 | 0.69 | 0.99 | 0.15 | 0.70 | 4.20 | 0.75 | 1.32 |
| 5.15 | 1.30 | 1.23 | 0.71 | 0.66 | 0.80 | 0.31 | 0.75 | 3.72 | 0.61 | 1.33 |
| 5.25 | 1.28 | 1.19 | 0.76 | 0.65 | 0.75 | 0.45 | 0.75 | 3.87 | 0.66 | 1.24 |
| 5.35 | 1.20 | 1.11 | 0.75 | 0.65 | 0.92 | 0.62 | 0.78 | 4.26 | 0.66 | 1.13 |
| 5.45 | 1.14 | 0.98 | 0.77 | 0.72 | 1.11 | 0.77 | 0.82 | 4.38 | 0.62 | 1.02 |
| 5.55 | 1.09 | 0.94 | 0.79 | 0.77 | 1.28 | 0.90 | 0.82 | 4.35 | 0.62 | 0.96 |
| 5.65 | 1.04 | 0.91 | 0.82 | 0.87 | 1.31 | 1.06 | 0.85 | 4.07 | 0.61 | 0.92 |
| 5.75 | 0.99 | 0.92 | 0.91 | 0.96 | 1.34 | 1.26 | 0.96 | 4.10 | 0.50 | 0.94 |
| 5.85 | 0.98 | 0.89 | 0.95 | 1.06 | 1.40 | 1.38 | 1.06 | 2.71 | 0.44 | 1.01 |
| 5.95 | 0.96 | 0.87 | 1.03 | 1.14 | 1.38 | 1.36 | 1.19 | 3.02 | 0.51 | 1.15 |

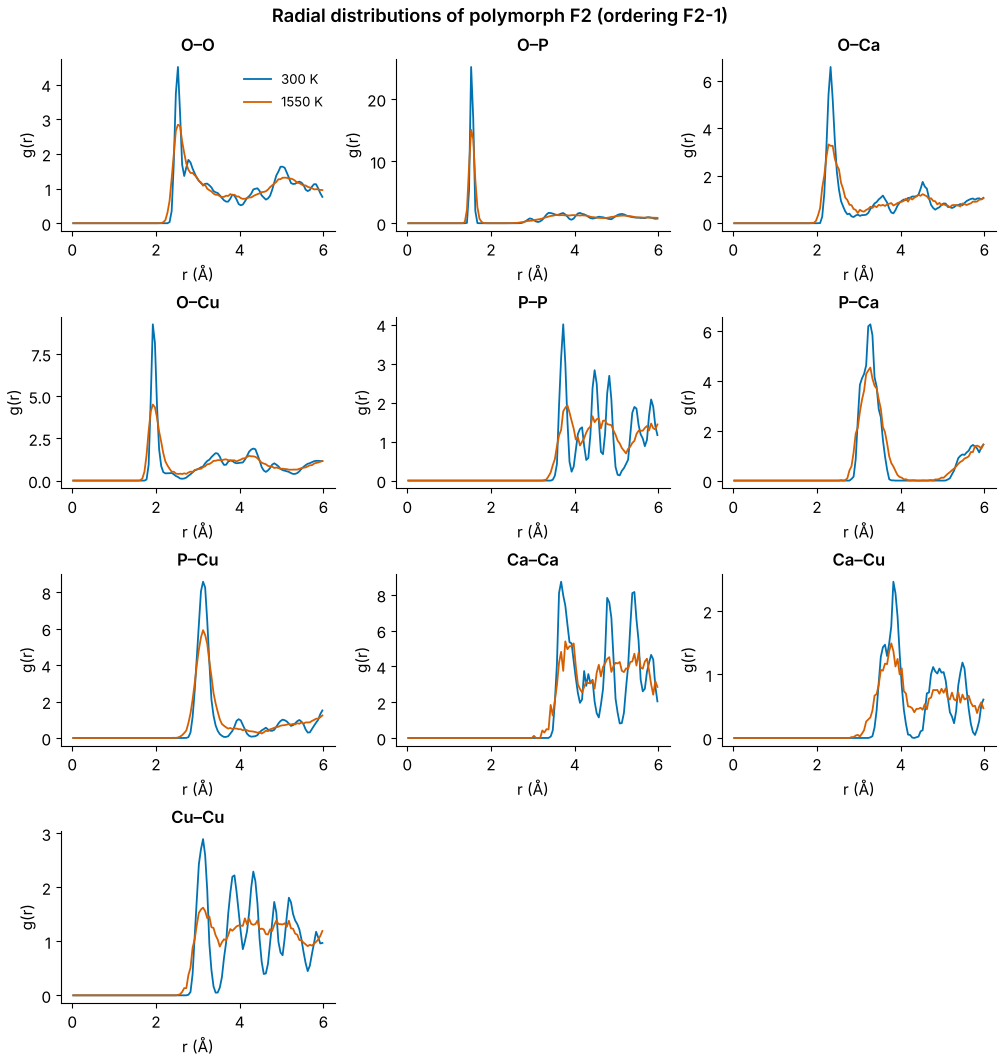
The radial distribution of each pair of elements in polymorph F2 (ordering F2-1), at 300 and 1550 K.

The number of neighbours is the integral of 4πr²ρ g(r) out to the minimum after the first peak, on the finer steps. A peak under 0.8 doesn't count, and a pair is left out unless g(r), smoothed, then falls to under 1 and under 0.6 of the peak within the range gathered.

| T (K) | Pair | Peak (Å) | Height | Minimum (Å) | Of the second round the first | Of the first round the second |
| --- | --- | --- | --- | --- | --- | --- |
| 300 | O–O | 2.53 | 4.5 | 4.05 | 13.67 | 13.67 |
| 600 | O–O | 2.53 | 3.8 | 4.10 | 14.01 | 14.01 |
| 925 | O–O | 2.53 | 3.4 | 4.10 | 13.93 | 13.93 |
| 1250 | O–O | 2.53 | 3.1 | 4.15 | 14.29 | 14.29 |
| 1550 | O–O | 2.53 | 2.8 | 4.15 | 14.14 | 14.14 |
| 300 | O–P | 1.53 | 25.2 | 1.85 | 1.00 | 4.00 |
| 600 | O–P | 1.53 | 20.9 | 1.95 | 1.00 | 4.00 |
| 925 | O–P | 1.53 | 18.5 | 1.95 | 1.00 | 4.00 |
| 1250 | O–P | 1.53 | 16.8 | 2.10 | 1.00 | 4.00 |
| 1550 | O–P | 1.53 | 15.1 | 2.05 | 1.00 | 4.00 |
| 300 | O–Ca | 2.33 | 6.6 | 2.90 | 0.39 | 6.27 |
| 600 | O–Ca | 2.33 | 5.2 | 3.00 | 0.40 | 6.33 |
| 925 | O–Ca | 2.38 | 4.2 | 3.00 | 0.40 | 6.42 |
| 1250 | O–Ca | 2.33 | 3.7 | 3.00 | 0.40 | 6.36 |
| 1550 | O–Ca | 2.27 | 3.3 | 3.10 | 0.42 | 6.72 |
| 300 | O–Cu | 1.93 | 9.3 | 2.65 | 1.44 | 4.59 |
| 600 | O–Cu | 1.93 | 7.2 | 2.65 | 1.43 | 4.58 |
| 925 | O–Cu | 1.93 | 5.9 | 2.60 | 1.41 | 4.51 |
| 1250 | O–Cu | 1.93 | 5.1 | 2.60 | 1.42 | 4.53 |
| 1550 | O–Cu | 1.93 | 4.5 | 2.65 | 1.45 | 4.62 |
| 300 | P–P | 3.73 | 4.0 | 3.95 | 1.76 | 1.76 |
| 600 | P–P | 3.73 | 2.8 | 4.00 | 1.84 | 1.84 |
| 925 | P–P | 3.73 | 2.4 | 4.15 | 2.22 | 2.22 |
| 1250 | P–P | 3.73 | 2.0 | 4.10 | 2.04 | 2.04 |
| 300 | P–Ca | 3.28 | 6.3 | 4.00 | 1.25 | 5.00 |
| 600 | P–Ca | 3.23 | 5.7 | 4.10 | 1.25 | 5.00 |
| 925 | P–Ca | 3.23 | 5.1 | 4.20 | 1.25 | 5.00 |
| 1250 | P–Ca | 3.23 | 4.9 | 4.40 | 1.25 | 5.00 |
| 1550 | P–Ca | 3.28 | 4.5 | 4.50 | 1.25 | 5.00 |
| 300 | P–Cu | 3.12 | 8.6 | 3.65 | 5.75 | 4.60 |
| 600 | P–Cu | 3.12 | 8.0 | 4.35 | 6.79 | 5.43 |
| 925 | P–Cu | 3.12 | 7.2 | 4.45 | 6.85 | 5.48 |
| 1250 | P–Cu | 3.12 | 6.4 | 4.45 | 6.88 | 5.50 |
| 1550 | P–Cu | 3.12 | 5.9 | 4.50 | 6.88 | 5.50 |
| 300 | Ca–Cu | 3.83 | 2.5 | 4.35 | 3.00 | 0.60 |
| 600 | Ca–Cu | 3.88 | 2.0 | 4.35 | 3.01 | 0.60 |
| 925 | Ca–Cu | 3.88 | 1.7 | 4.40 | 3.03 | 0.61 |
| 1250 | Ca–Cu | 3.73 | 1.6 | 4.35 | 2.99 | 0.60 |
| 1550 | Ca–Cu | 3.78 | 1.5 | 4.35 | 2.96 | 0.59 |
| 300 | Cu–Cu | 3.12 | 2.9 | 3.50 | 1.81 | 1.81 |
| 600 | Cu–Cu | 3.08 | 2.4 | 3.50 | 1.85 | 1.85 |
| 925 | Cu–Cu | 3.08 | 2.2 | 3.50 | 1.86 | 1.86 |
| 1250 | Cu–Cu | 3.12 | 1.9 | 3.55 | 2.01 | 2.01 |

#### Vibrational spectra

Each element's spectrum is the power of the Fourier transform of its velocities, in overlapping windows of 4 ps, with the frequencies corrected for the time step. For comparison the 1404 harmonic modes of the same box were found at 0 K by finite displacements, up to 35.6 THz, and none is imaginary beyond 0.3i THz. The difference between the two is from expansion and anharmonic motion.

The spectrum of O in 1/THz, smoothed by a Gaussian of σ = 0.45 THz, up to 40.9 THz and without the empty rows:

| THz | Harmonic | 300 K | 600 K | 925 K | 1250 K | 1550 K |
| --- | --- | --- | --- | --- | --- | --- |
| 0.38 | 0.001 | 0.000 | 0.000 | 0.000 | 0.001 | 0.001 |
| 1.12 | 0.003 | 0.003 | 0.003 | 0.003 | 0.004 | 0.006 |
| 1.88 | 0.011 | 0.011 | 0.012 | 0.012 | 0.013 | 0.016 |
| 2.62 | 0.018 | 0.019 | 0.020 | 0.021 | 0.022 | 0.025 |
| 3.38 | 0.027 | 0.028 | 0.030 | 0.031 | 0.033 | 0.035 |
| 4.12 | 0.038 | 0.037 | 0.039 | 0.039 | 0.041 | 0.043 |
| 4.88 | 0.042 | 0.043 | 0.045 | 0.045 | 0.047 | 0.049 |
| 5.62 | 0.046 | 0.048 | 0.051 | 0.051 | 0.052 | 0.054 |
| 6.38 | 0.047 | 0.051 | 0.055 | 0.059 | 0.059 | 0.060 |
| 7.12 | 0.061 | 0.065 | 0.067 | 0.068 | 0.065 | 0.063 |
| 7.88 | 0.068 | 0.065 | 0.060 | 0.056 | 0.054 | 0.052 |
| 8.62 | 0.040 | 0.039 | 0.039 | 0.038 | 0.039 | 0.037 |
| 9.38 | 0.025 | 0.029 | 0.031 | 0.032 | 0.032 | 0.032 |
| 10.12 | 0.028 | 0.031 | 0.032 | 0.032 | 0.031 | 0.031 |
| 10.88 | 0.037 | 0.039 | 0.037 | 0.034 | 0.034 | 0.033 |
| 11.62 | 0.054 | 0.053 | 0.045 | 0.043 | 0.043 | 0.042 |
| 12.38 | 0.062 | 0.057 | 0.049 | 0.050 | 0.049 | 0.047 |
| 13.12 | 0.045 | 0.040 | 0.039 | 0.039 | 0.039 | 0.039 |
| 13.88 | 0.012 | 0.016 | 0.021 | 0.024 | 0.028 | 0.030 |
| 14.62 | 0.011 | 0.020 | 0.024 | 0.027 | 0.030 | 0.030 |
| 15.38 | 0.038 | 0.035 | 0.035 | 0.034 | 0.035 | 0.035 |
| 16.12 | 0.036 | 0.038 | 0.041 | 0.041 | 0.042 | 0.045 |
| 16.88 | 0.048 | 0.045 | 0.048 | 0.050 | 0.048 | 0.051 |
| 17.62 | 0.044 | 0.043 | 0.045 | 0.049 | 0.049 | 0.049 |
| 18.38 | 0.043 | 0.049 | 0.050 | 0.049 | 0.048 | 0.045 |
| 19.12 | 0.056 | 0.054 | 0.047 | 0.042 | 0.039 | 0.034 |
| 19.88 | 0.053 | 0.044 | 0.034 | 0.027 | 0.024 | 0.020 |
| 20.62 | 0.028 | 0.019 | 0.014 | 0.012 | 0.012 | 0.011 |
| 21.38 | 0.002 | 0.005 | 0.005 | 0.006 | 0.007 | 0.007 |
| 22.12 | 0.000 | 0.002 | 0.003 | 0.004 | 0.005 | 0.006 |
| 22.88 | 0.000 | 0.001 | 0.002 | 0.003 | 0.004 | 0.005 |
| 23.62 | 0.000 | 0.001 | 0.002 | 0.003 | 0.004 | 0.005 |
| 24.38 | 0.000 | 0.001 | 0.002 | 0.003 | 0.004 | 0.006 |
| 25.12 | 0.000 | 0.001 | 0.002 | 0.004 | 0.006 | 0.007 |
| 25.88 | 0.000 | 0.001 | 0.003 | 0.005 | 0.008 | 0.011 |
| 26.62 | 0.001 | 0.003 | 0.007 | 0.011 | 0.015 | 0.018 |
| 27.38 | 0.010 | 0.014 | 0.018 | 0.024 | 0.028 | 0.029 |
| 28.12 | 0.024 | 0.031 | 0.040 | 0.043 | 0.042 | 0.039 |
| 28.88 | 0.059 | 0.057 | 0.053 | 0.047 | 0.042 | 0.038 |
| 29.62 | 0.051 | 0.042 | 0.040 | 0.037 | 0.033 | 0.031 |
| 30.38 | 0.033 | 0.033 | 0.031 | 0.028 | 0.027 | 0.024 |
| 31.12 | 0.031 | 0.027 | 0.024 | 0.021 | 0.022 | 0.021 |
| 31.88 | 0.023 | 0.019 | 0.019 | 0.019 | 0.020 | 0.020 |
| 32.62 | 0.014 | 0.016 | 0.019 | 0.020 | 0.019 | 0.017 |
| 33.38 | 0.020 | 0.023 | 0.022 | 0.018 | 0.014 | 0.011 |
| 34.12 | 0.026 | 0.020 | 0.014 | 0.010 | 0.008 | 0.007 |
| 34.88 | 0.013 | 0.009 | 0.006 | 0.005 | 0.004 | 0.004 |
| 35.62 | 0.004 | 0.003 | 0.002 | 0.002 | 0.002 | 0.002 |
| 36.38 | 0.000 | 0.001 | 0.001 | 0.001 | 0.001 | 0.002 |
| 37.12 | 0.000 | 0.000 | 0.001 | 0.001 | 0.001 | 0.001 |
| 37.88 | 0.000 | 0.000 | 0.000 | 0.001 | 0.001 | 0.001 |
| 38.62 | 0.000 | 0.000 | 0.000 | 0.000 | 0.001 | 0.001 |
| 39.38 | 0.000 | 0.000 | 0.000 | 0.000 | 0.000 | 0.001 |

The spectrum of P in 1/THz, smoothed by a Gaussian of σ = 0.45 THz, up to 40.9 THz and without the empty rows:

| THz | Harmonic | 300 K | 600 K | 925 K | 1250 K | 1550 K |
| --- | --- | --- | --- | --- | --- | --- |
| 0.38 | 0.002 | 0.001 | 0.001 | 0.000 | 0.001 | 0.001 |
| 1.12 | 0.004 | 0.004 | 0.006 | 0.005 | 0.006 | 0.008 |
| 1.88 | 0.017 | 0.017 | 0.018 | 0.018 | 0.018 | 0.022 |
| 2.62 | 0.025 | 0.026 | 0.026 | 0.027 | 0.027 | 0.031 |
| 3.38 | 0.030 | 0.032 | 0.033 | 0.035 | 0.036 | 0.037 |
| 4.12 | 0.039 | 0.038 | 0.040 | 0.040 | 0.040 | 0.041 |
| 4.88 | 0.041 | 0.041 | 0.042 | 0.042 | 0.042 | 0.043 |
| 5.62 | 0.041 | 0.041 | 0.042 | 0.041 | 0.041 | 0.041 |
| 6.38 | 0.032 | 0.035 | 0.038 | 0.040 | 0.040 | 0.039 |
| 7.12 | 0.036 | 0.040 | 0.042 | 0.044 | 0.043 | 0.042 |
| 7.88 | 0.043 | 0.044 | 0.040 | 0.039 | 0.038 | 0.037 |
| 8.62 | 0.029 | 0.030 | 0.029 | 0.029 | 0.028 | 0.028 |
| 9.38 | 0.022 | 0.024 | 0.024 | 0.025 | 0.024 | 0.024 |
| 10.12 | 0.022 | 0.023 | 0.024 | 0.024 | 0.024 | 0.022 |
| 10.88 | 0.028 | 0.030 | 0.029 | 0.026 | 0.024 | 0.021 |
| 11.62 | 0.040 | 0.037 | 0.029 | 0.025 | 0.022 | 0.019 |
| 12.38 | 0.037 | 0.031 | 0.023 | 0.022 | 0.019 | 0.018 |
| 13.12 | 0.020 | 0.017 | 0.016 | 0.016 | 0.016 | 0.016 |
| 13.88 | 0.004 | 0.007 | 0.009 | 0.011 | 0.013 | 0.014 |
| 14.62 | 0.005 | 0.009 | 0.011 | 0.013 | 0.015 | 0.017 |
| 15.38 | 0.023 | 0.022 | 0.021 | 0.022 | 0.025 | 0.027 |
| 16.12 | 0.031 | 0.033 | 0.036 | 0.039 | 0.041 | 0.046 |
| 16.88 | 0.044 | 0.044 | 0.049 | 0.053 | 0.051 | 0.054 |
| 17.62 | 0.040 | 0.040 | 0.042 | 0.047 | 0.047 | 0.047 |
| 18.38 | 0.035 | 0.040 | 0.041 | 0.042 | 0.042 | 0.039 |
| 19.12 | 0.042 | 0.042 | 0.038 | 0.035 | 0.033 | 0.029 |
| 19.88 | 0.041 | 0.035 | 0.028 | 0.023 | 0.020 | 0.017 |
| 20.62 | 0.020 | 0.014 | 0.011 | 0.010 | 0.010 | 0.010 |
| 21.38 | 0.001 | 0.004 | 0.004 | 0.005 | 0.006 | 0.007 |
| 22.12 | 0.000 | 0.002 | 0.003 | 0.004 | 0.005 | 0.006 |
| 22.88 | 0.000 | 0.001 | 0.002 | 0.003 | 0.005 | 0.007 |
| 23.62 | 0.000 | 0.001 | 0.002 | 0.004 | 0.006 | 0.008 |
| 24.38 | 0.000 | 0.001 | 0.003 | 0.004 | 0.007 | 0.009 |
| 25.12 | 0.000 | 0.002 | 0.004 | 0.006 | 0.009 | 0.012 |
| 25.88 | 0.000 | 0.002 | 0.005 | 0.009 | 0.014 | 0.018 |
| 26.62 | 0.001 | 0.006 | 0.011 | 0.018 | 0.022 | 0.026 |
| 27.38 | 0.017 | 0.022 | 0.027 | 0.031 | 0.033 | 0.033 |
| 28.12 | 0.031 | 0.033 | 0.036 | 0.040 | 0.040 | 0.039 |
| 28.88 | 0.035 | 0.036 | 0.040 | 0.044 | 0.047 | 0.047 |
| 29.62 | 0.039 | 0.045 | 0.055 | 0.057 | 0.055 | 0.053 |
| 30.38 | 0.064 | 0.065 | 0.062 | 0.057 | 0.056 | 0.051 |
| 31.12 | 0.076 | 0.064 | 0.056 | 0.051 | 0.052 | 0.051 |
| 31.88 | 0.061 | 0.050 | 0.049 | 0.048 | 0.051 | 0.052 |
| 32.62 | 0.038 | 0.043 | 0.052 | 0.055 | 0.050 | 0.044 |
| 33.38 | 0.055 | 0.065 | 0.061 | 0.049 | 0.037 | 0.030 |
| 34.12 | 0.073 | 0.056 | 0.040 | 0.028 | 0.021 | 0.017 |
| 34.88 | 0.037 | 0.027 | 0.018 | 0.012 | 0.010 | 0.009 |
| 35.62 | 0.011 | 0.008 | 0.005 | 0.005 | 0.005 | 0.005 |
| 36.38 | 0.001 | 0.002 | 0.002 | 0.002 | 0.003 | 0.003 |
| 37.12 | 0.000 | 0.001 | 0.001 | 0.002 | 0.002 | 0.002 |
| 37.88 | 0.000 | 0.000 | 0.001 | 0.001 | 0.001 | 0.001 |
| 38.62 | 0.000 | 0.000 | 0.001 | 0.001 | 0.001 | 0.001 |
| 39.38 | 0.000 | 0.000 | 0.000 | 0.001 | 0.001 | 0.001 |
| 40.12 | 0.000 | 0.000 | 0.000 | 0.000 | 0.001 | 0.001 |
| 40.88 | 0.000 | 0.000 | 0.000 | 0.000 | 0.000 | 0.001 |

The spectrum of Ca in 1/THz, smoothed by a Gaussian of σ = 0.45 THz, up to 40.9 THz and without the empty rows:

| THz | Harmonic | 300 K | 600 K | 925 K | 1250 K | 1550 K |
| --- | --- | --- | --- | --- | --- | --- |
| 0.38 | 0.003 | 0.001 | 0.002 | 0.001 | 0.002 | 0.003 |
| 1.12 | 0.008 | 0.009 | 0.012 | 0.010 | 0.015 | 0.020 |
| 1.88 | 0.031 | 0.035 | 0.040 | 0.040 | 0.046 | 0.053 |
| 2.62 | 0.052 | 0.057 | 0.064 | 0.068 | 0.075 | 0.078 |
| 3.38 | 0.080 | 0.094 | 0.092 | 0.104 | 0.109 | 0.109 |
| 4.12 | 0.113 | 0.117 | 0.108 | 0.118 | 0.119 | 0.129 |
| 4.88 | 0.114 | 0.112 | 0.118 | 0.130 | 0.126 | 0.138 |
| 5.62 | 0.139 | 0.131 | 0.139 | 0.147 | 0.133 | 0.139 |
| 6.38 | 0.141 | 0.137 | 0.132 | 0.139 | 0.131 | 0.133 |
| 7.12 | 0.116 | 0.120 | 0.118 | 0.120 | 0.123 | 0.124 |
| 7.88 | 0.103 | 0.110 | 0.121 | 0.115 | 0.123 | 0.110 |
| 8.62 | 0.112 | 0.119 | 0.127 | 0.112 | 0.104 | 0.088 |
| 9.38 | 0.118 | 0.116 | 0.099 | 0.080 | 0.069 | 0.058 |
| 10.12 | 0.086 | 0.066 | 0.053 | 0.044 | 0.042 | 0.038 |
| 10.88 | 0.036 | 0.031 | 0.029 | 0.025 | 0.027 | 0.025 |
| 11.62 | 0.028 | 0.024 | 0.020 | 0.017 | 0.019 | 0.018 |
| 12.38 | 0.021 | 0.016 | 0.014 | 0.013 | 0.014 | 0.013 |
| 13.12 | 0.007 | 0.007 | 0.008 | 0.009 | 0.010 | 0.009 |
| 13.88 | 0.001 | 0.003 | 0.004 | 0.005 | 0.007 | 0.007 |
| 14.62 | 0.001 | 0.002 | 0.003 | 0.004 | 0.005 | 0.006 |
| 15.38 | 0.002 | 0.003 | 0.004 | 0.004 | 0.005 | 0.005 |
| 16.12 | 0.003 | 0.005 | 0.005 | 0.005 | 0.005 | 0.005 |
| 16.88 | 0.005 | 0.004 | 0.004 | 0.004 | 0.005 | 0.005 |
| 17.62 | 0.002 | 0.003 | 0.004 | 0.004 | 0.004 | 0.004 |
| 18.38 | 0.003 | 0.004 | 0.004 | 0.003 | 0.004 | 0.003 |
| 19.12 | 0.003 | 0.002 | 0.002 | 0.002 | 0.003 | 0.002 |
| 19.88 | 0.002 | 0.002 | 0.002 | 0.002 | 0.002 | 0.002 |
| 20.62 | 0.001 | 0.001 | 0.001 | 0.001 | 0.001 | 0.001 |
| 21.38 | 0.000 | 0.000 | 0.001 | 0.001 | 0.001 | 0.001 |
| 22.12 | 0.000 | 0.000 | 0.000 | 0.000 | 0.001 | 0.001 |
| 22.88 | 0.000 | 0.000 | 0.000 | 0.000 | 0.001 | 0.001 |
| 28.12 | 0.000 | 0.000 | 0.000 | 0.001 | 0.001 | 0.001 |
| 28.88 | 0.001 | 0.001 | 0.001 | 0.001 | 0.000 | 0.000 |

The spectrum of Cu in 1/THz, smoothed by a Gaussian of σ = 0.45 THz, up to 40.9 THz and without the empty rows:

| THz | Harmonic | 300 K | 600 K | 925 K | 1250 K | 1550 K |
| --- | --- | --- | --- | --- | --- | --- |
| 0.38 | 0.004 | 0.002 | 0.002 | 0.002 | 0.004 | 0.006 |
| 1.12 | 0.014 | 0.016 | 0.020 | 0.022 | 0.029 | 0.041 |
| 1.88 | 0.087 | 0.091 | 0.096 | 0.102 | 0.108 | 0.126 |
| 2.62 | 0.164 | 0.166 | 0.163 | 0.165 | 0.165 | 0.178 |
| 3.38 | 0.156 | 0.163 | 0.166 | 0.172 | 0.178 | 0.178 |
| 4.12 | 0.143 | 0.146 | 0.149 | 0.154 | 0.156 | 0.147 |
| 4.88 | 0.118 | 0.119 | 0.124 | 0.124 | 0.123 | 0.121 |
| 5.62 | 0.109 | 0.109 | 0.112 | 0.109 | 0.105 | 0.100 |
| 6.38 | 0.088 | 0.087 | 0.090 | 0.089 | 0.086 | 0.080 |
| 7.12 | 0.071 | 0.071 | 0.074 | 0.073 | 0.071 | 0.069 |
| 7.88 | 0.070 | 0.067 | 0.064 | 0.061 | 0.060 | 0.057 |
| 8.62 | 0.056 | 0.053 | 0.051 | 0.051 | 0.050 | 0.046 |
| 9.38 | 0.044 | 0.045 | 0.043 | 0.043 | 0.040 | 0.037 |
| 10.12 | 0.034 | 0.035 | 0.036 | 0.034 | 0.032 | 0.030 |
| 10.88 | 0.037 | 0.038 | 0.035 | 0.030 | 0.027 | 0.023 |
| 11.62 | 0.044 | 0.038 | 0.029 | 0.023 | 0.020 | 0.017 |
| 12.38 | 0.032 | 0.025 | 0.017 | 0.015 | 0.013 | 0.012 |
| 13.12 | 0.012 | 0.010 | 0.009 | 0.009 | 0.009 | 0.009 |
| 13.88 | 0.002 | 0.004 | 0.005 | 0.006 | 0.006 | 0.006 |
| 14.62 | 0.001 | 0.003 | 0.004 | 0.005 | 0.005 | 0.005 |
| 15.38 | 0.005 | 0.005 | 0.005 | 0.005 | 0.005 | 0.005 |
| 16.12 | 0.004 | 0.004 | 0.004 | 0.004 | 0.005 | 0.005 |
| 16.88 | 0.004 | 0.004 | 0.005 | 0.005 | 0.005 | 0.005 |
| 17.62 | 0.005 | 0.005 | 0.005 | 0.005 | 0.005 | 0.005 |
| 18.38 | 0.004 | 0.005 | 0.005 | 0.005 | 0.005 | 0.005 |
| 19.12 | 0.007 | 0.007 | 0.006 | 0.006 | 0.005 | 0.005 |
| 19.88 | 0.008 | 0.006 | 0.005 | 0.004 | 0.004 | 0.003 |
| 20.62 | 0.004 | 0.003 | 0.002 | 0.002 | 0.002 | 0.002 |
| 21.38 | 0.000 | 0.001 | 0.001 | 0.001 | 0.001 | 0.001 |
| 22.12 | 0.000 | 0.000 | 0.001 | 0.001 | 0.001 | 0.001 |
| 22.88 | 0.000 | 0.000 | 0.000 | 0.001 | 0.001 | 0.001 |
| 23.62 | 0.000 | 0.000 | 0.000 | 0.001 | 0.001 | 0.001 |
| 24.38 | 0.000 | 0.000 | 0.000 | 0.000 | 0.001 | 0.001 |
| 25.12 | 0.000 | 0.000 | 0.000 | 0.000 | 0.000 | 0.001 |
| 27.38 | 0.000 | 0.000 | 0.000 | 0.000 | 0.001 | 0.001 |
| 28.12 | 0.000 | 0.000 | 0.001 | 0.001 | 0.001 | 0.001 |
| 28.88 | 0.001 | 0.001 | 0.001 | 0.001 | 0.001 | 0.001 |
| 29.62 | 0.001 | 0.000 | 0.000 | 0.000 | 0.000 | 0.000 |

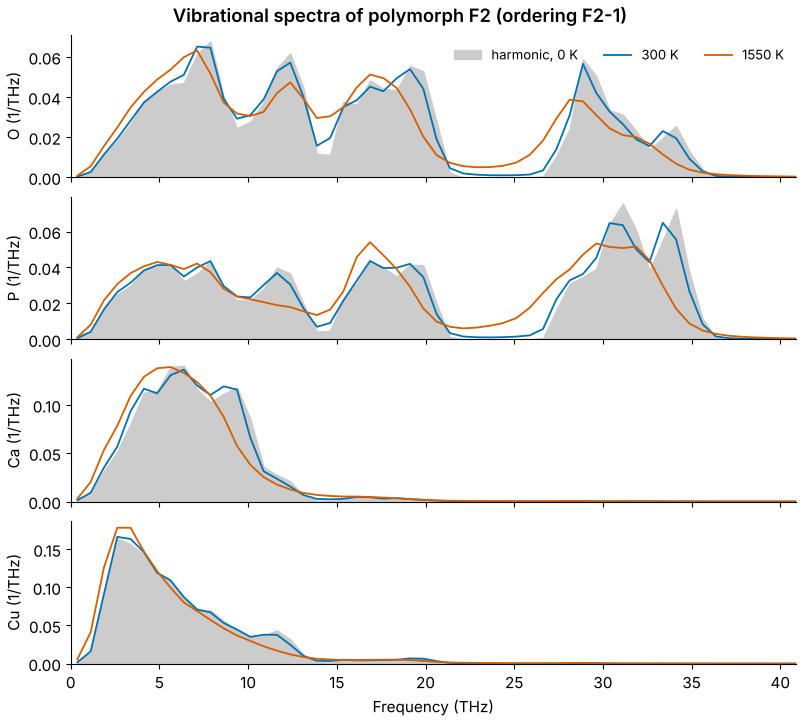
Each element's vibrational spectrum in polymorph F2 (ordering F2-1), from its velocities at 300 and 1550 K, over the harmonic spectrum of the same box at 0 K (grey). Each curve has an area of 1.

Each element's mean frequency is the first moment of its spectrum before smoothing, from 0.2 THz to a quarter above the highest harmonic mode. Broad tails count in it, so it can rise while the peaks fall. The table has it in THz, with the error from the scatter between parts of the run, and its change from the harmonic one.

| Element | Harmonic | 300 K | 600 K | 925 K | 1250 K | 1550 K |
| --- | --- | --- | --- | --- | --- | --- |
| O | 16.05 | 15.82 ± 0.10 (−1.5%) | 15.70 ± 0.10 (−2.2%) | 15.54 ± 0.05 (−3.2%) | 15.42 ± 0.06 (−4.0%) | 15.20 ± 0.04 (−5.3%) |
| P | 19.45 | 19.18 ± 0.16 (−1.4%) | 19.02 ± 0.20 (−2.2%) | 18.80 ± 0.10 (−3.4%) | 18.70 ± 0.10 (−3.9%) | 18.41 ± 0.04 (−5.3%) |
| Ca | 6.95 | 6.87 ± 0.08 (−1.1%) | 6.80 ± 0.03 (−2.2%) | 6.65 ± 0.07 (−4.4%) | 6.62 ± 0.04 (−4.9%) | 6.43 ± 0.04 (−7.5%) |
| Cu | 6.08 | 6.03 ± 0.08 (−0.9%) | 5.90 ± 0.02 (−3.0%) | 5.81 ± 0.02 (−4.4%) | 5.72 ± 0.02 (−6.0%) | 5.52 ± 0.03 (−9.2%) |

### Ordering F2-2

#### The box

Relaxed again in the learned potential, the cell has 52 atoms, with a = 4.798, b = 5.393 and c = 24.249 Å, α = 92.9°, β = 90.9° and γ = 111.1°. Its volume is 11.235 Å³ per atom, 0.3% more than in r²SCAN+rVV10. This is the smallest cell with its shortest edges, and all directions below refer to it.

| Atom | Element | x | y | z |
| --- | --- | --- | --- | --- |
| 1 | O | 0.8638 | 0.6032 | 0.3004 |
| 2 | O | 0.3017 | 0.5344 | 0.2574 |
| 3 | O | 0.3735 | 0.8414 | 0.3424 |
| 4 | O | 0.1309 | 0.5025 | 0.0788 |
| 5 | O | 0.1594 | 0.2195 | 0.9582 |
| 6 | O | 0.2986 | 0.7483 | 0.9952 |
| 7 | O | 0.7555 | 0.7374 | 0.1781 |
| 8 | O | 0.6517 | 0.0138 | 0.9097 |
| 9 | O | 0.7654 | 0.0774 | 0.2567 |
| 10 | O | 0.3483 | 0.9862 | 0.0903 |
| 11 | O | 0.2367 | 0.0544 | 0.2144 |
| 12 | O | 0.8800 | 0.2200 | 0.1618 |
| 13 | O | 0.1391 | 0.3400 | 0.3468 |
| 14 | O | 0.8406 | 0.7805 | 0.0418 |
| 15 | O | 0.8691 | 0.4975 | 0.9212 |
| 16 | O | 0.7014 | 0.2517 | 0.0048 |
| 17 | O | 0.7633 | 0.9456 | 0.7856 |
| 18 | O | 0.2346 | 0.9226 | 0.7433 |
| 19 | O | 0.2445 | 0.2626 | 0.8219 |
| 20 | O | 0.1075 | 0.0346 | 0.5880 |
| 21 | O | 0.1765 | 0.7104 | 0.4592 |
| 22 | O | 0.2708 | 0.2247 | 0.4986 |
| 23 | O | 0.6265 | 0.1586 | 0.6576 |
| 24 | O | 0.6664 | 0.4651 | 0.4171 |
| 25 | O | 0.6983 | 0.4656 | 0.7426 |
| 26 | O | 0.3336 | 0.5349 | 0.5829 |
| 27 | O | 0.1362 | 0.3968 | 0.6996 |
| 28 | O | 0.8609 | 0.6600 | 0.6532 |
| 29 | O | 0.1200 | 0.7800 | 0.8382 |
| 30 | O | 0.8235 | 0.2896 | 0.5408 |
| 31 | O | 0.8925 | 0.9654 | 0.4120 |
| 32 | O | 0.7292 | 0.7753 | 0.5014 |
| 33 | P | 0.1470 | 0.7602 | 0.0508 |
| 34 | P | 0.9091 | 0.0205 | 0.2027 |
| 35 | P | 0.8530 | 0.2398 | 0.9492 |
| 36 | P | 0.1720 | 0.5859 | 0.3126 |
| 37 | P | 0.1323 | 0.2782 | 0.5536 |
| 38 | P | 0.8280 | 0.4141 | 0.6874 |
| 39 | P | 0.8677 | 0.7218 | 0.4464 |
| 40 | P | 0.0909 | 0.9795 | 0.7973 |
| 41 | Ca | 0.2397 | 0.6587 | 0.1708 |
| 42 | Ca | 0.7603 | 0.3413 | 0.8292 |
| 43 | Cu | 0.2272 | 0.8129 | 0.9177 |
| 44 | Cu | 0.5000 | 0.5000 | 0.0000 |
| 45 | Cu | 0.7728 | 0.1871 | 0.0823 |
| 46 | Cu | 0.5503 | 0.3252 | 0.2576 |
| 47 | Cu | 0.8017 | 0.9886 | 0.3342 |
| 48 | Cu | 0.2341 | 0.3185 | 0.4236 |
| 49 | Cu | 0.5000 | 0.0000 | 0.5000 |
| 50 | Cu | 0.1983 | 0.0114 | 0.6658 |
| 51 | Cu | 0.7659 | 0.6815 | 0.5764 |
| 52 | Cu | 0.4496 | 0.6748 | 0.7424 |

It was repeated 3×3×1 times, which gives 468 atoms and a box 13.4 Å wide at its narrowest. The time step was 2 fs, set by the lightest atom.

#### Heating until it flows

Three independent runs began at 100 K and were heated at 20 K/ps at zero pressure, with the cell free to change size and shape. The first run's table has every element. Each row is a mean over 2 ps. An element's order is the projection of its 20 strongest Bragg amplitudes on those of the crystal at rest, Re Σ F(hkl) F₀(hkl)* / Σ |F₀(hkl)|². Vibration lowers it gently, and melting takes it to 0. Its move is the mean squared shift, in Å², of its atoms' mean positions since two rows before. The order counts as lost from where its mean over the atoms stays under 0.25, which sliding layers or turning groups can bring about too. The box flows from where every element's move stays over 1.5 Å².

| T (K) | Enthalpy (meV/atom) | V (Å³/atom) | O order | P order | Ca order | Cu order | Mean order | O move | P move | Ca move | Cu move |
| --- | --- | --- | --- | --- | --- | --- | --- | --- | --- | --- | --- |
| 120 | 0.0 | 11.274 | 0.99 | 1.00 | 1.00 | 0.99 | 0.99 | 0.00 | 0.00 | 0.00 | 0.00 |
| 160 | 11.1 | 11.273 | 0.99 | 0.99 | 1.00 | 0.99 | 0.99 | 0.00 | 0.00 | 0.00 | 0.00 |
| 200 | 22.0 | 11.290 | 0.98 | 0.99 | 0.99 | 0.98 | 0.98 | 0.00 | 0.00 | 0.00 | 0.00 |
| 240 | 31.2 | 11.290 | 0.98 | 0.99 | 0.99 | 0.98 | 0.98 | 0.00 | 0.00 | 0.00 | 0.00 |
| 280 | 39.0 | 11.301 | 0.98 | 0.99 | 0.99 | 0.98 | 0.98 | 0.00 | 0.00 | 0.00 | 0.00 |
| 320 | 50.9 | 11.343 | 0.97 | 0.99 | 0.99 | 0.98 | 0.98 | 0.00 | 0.00 | 0.00 | 0.00 |
| 360 | 62.3 | 11.382 | 0.97 | 0.99 | 0.99 | 0.97 | 0.97 | 0.00 | 0.00 | 0.00 | 0.00 |
| 400 | 73.3 | 11.355 | 0.97 | 0.98 | 0.99 | 0.97 | 0.97 | 0.00 | 0.00 | 0.00 | 0.00 |
| 440 | 82.9 | 11.399 | 0.97 | 0.99 | 0.99 | 0.97 | 0.97 | 0.00 | 0.00 | 0.00 | 0.00 |
| 480 | 98.3 | 11.397 | 0.96 | 0.98 | 0.99 | 0.96 | 0.96 | 0.00 | 0.00 | 0.00 | 0.00 |
| 520 | 105.8 | 11.414 | 0.95 | 0.98 | 0.98 | 0.96 | 0.96 | 0.00 | 0.00 | 0.00 | 0.00 |
| 560 | 117.8 | 11.424 | 0.95 | 0.98 | 0.99 | 0.95 | 0.96 | 0.00 | 0.00 | 0.00 | 0.00 |
| 600 | 126.6 | 11.422 | 0.95 | 0.97 | 0.98 | 0.95 | 0.95 | 0.00 | 0.00 | 0.00 | 0.00 |
| 640 | 138.8 | 11.404 | 0.94 | 0.97 | 0.98 | 0.95 | 0.95 | 0.00 | 0.00 | 0.00 | 0.00 |
| 680 | 150.0 | 11.392 | 0.94 | 0.97 | 0.98 | 0.94 | 0.94 | 0.00 | 0.00 | 0.00 | 0.00 |
| 720 | 156.6 | 11.510 | 0.94 | 0.98 | 0.98 | 0.95 | 0.95 | 0.00 | 0.00 | 0.00 | 0.00 |
| 760 | 171.6 | 11.554 | 0.93 | 0.97 | 0.97 | 0.94 | 0.94 | 0.00 | 0.00 | 0.00 | 0.00 |
| 800 | 178.0 | 11.520 | 0.93 | 0.97 | 0.97 | 0.94 | 0.94 | 0.00 | 0.00 | 0.00 | 0.00 |
| 840 | 195.7 | 11.556 | 0.92 | 0.96 | 0.98 | 0.93 | 0.93 | 0.00 | 0.00 | 0.00 | 0.00 |
| 880 | 209.9 | 11.523 | 0.91 | 0.96 | 0.97 | 0.92 | 0.92 | 0.00 | 0.00 | 0.00 | 0.00 |
| 920 | 208.8 | 11.570 | 0.91 | 0.96 | 0.97 | 0.92 | 0.92 | 0.00 | 0.00 | 0.00 | 0.00 |
| 960 | 222.6 | 11.554 | 0.91 | 0.96 | 0.97 | 0.92 | 0.92 | 0.00 | 0.00 | 0.00 | 0.00 |
| 1000 | 239.1 | 11.597 | 0.91 | 0.96 | 0.97 | 0.91 | 0.92 | 0.00 | 0.00 | 0.01 | 0.00 |
| 1040 | 250.1 | 11.526 | 0.91 | 0.96 | 0.97 | 0.91 | 0.92 | 0.00 | 0.00 | 0.00 | 0.00 |
| 1080 | 258.1 | 11.578 | 0.90 | 0.96 | 0.97 | 0.90 | 0.91 | 0.00 | 0.00 | 0.00 | 0.00 |
| 1120 | 270.5 | 11.552 | 0.89 | 0.95 | 0.96 | 0.90 | 0.90 | 0.00 | 0.00 | 0.00 | 0.00 |
| 1160 | 277.5 | 11.598 | 0.90 | 0.95 | 0.96 | 0.89 | 0.91 | 0.00 | 0.00 | 0.00 | 0.00 |
| 1200 | 286.2 | 11.629 | 0.89 | 0.95 | 0.96 | 0.90 | 0.90 | 0.00 | 0.00 | 0.00 | 0.00 |
| 1240 | 300.0 | 11.675 | 0.88 | 0.95 | 0.96 | 0.89 | 0.90 | 0.00 | 0.00 | 0.00 | 0.00 |
| 1280 | 312.5 | 11.679 | 0.88 | 0.94 | 0.96 | 0.87 | 0.89 | 0.00 | 0.00 | 0.00 | 0.00 |
| 1320 | 321.1 | 11.770 | 0.87 | 0.94 | 0.95 | 0.88 | 0.89 | 0.00 | 0.00 | 0.00 | 0.00 |
| 1360 | 334.8 | 11.752 | 0.87 | 0.94 | 0.96 | 0.88 | 0.89 | 0.00 | 0.00 | 0.00 | 0.00 |
| 1400 | 342.4 | 11.729 | 0.87 | 0.94 | 0.96 | 0.87 | 0.88 | 0.00 | 0.00 | 0.01 | 0.00 |
| 1440 | 352.6 | 11.675 | 0.86 | 0.93 | 0.96 | 0.86 | 0.87 | 0.00 | 0.00 | 0.01 | 0.01 |
| 1480 | 366.6 | 11.728 | 0.85 | 0.93 | 0.95 | 0.86 | 0.86 | 0.00 | 0.00 | 0.00 | 0.01 |
| 1520 | 387.4 | 11.866 | 0.84 | 0.93 | 0.94 | 0.84 | 0.86 | 0.00 | 0.00 | 0.01 | 0.01 |
| 1560 | 387.6 | 11.772 | 0.84 | 0.93 | 0.95 | 0.85 | 0.86 | 0.00 | 0.00 | 0.00 | 0.01 |
| 1600 | 398.6 | 11.822 | 0.83 | 0.92 | 0.93 | 0.84 | 0.85 | 0.01 | 0.00 | 0.01 | 0.01 |
| 1640 | 424.8 | 11.834 | 0.82 | 0.91 | 0.93 | 0.83 | 0.84 | 0.01 | 0.00 | 0.00 | 0.01 |
| 1680 | 436.0 | 11.857 | 0.80 | 0.90 | 0.91 | 0.80 | 0.82 | 0.01 | 0.00 | 0.01 | 0.01 |
| 1720 | 451.2 | 11.876 | 0.81 | 0.92 | 0.93 | 0.82 | 0.83 | 0.01 | 0.00 | 0.01 | 0.01 |
| 1760 | 465.0 | 11.947 | 0.80 | 0.91 | 0.93 | 0.81 | 0.83 | 0.01 | 0.00 | 0.01 | 0.01 |
| 1800 | 474.0 | 11.937 | 0.76 | 0.89 | 0.92 | 0.76 | 0.79 | 0.02 | 0.01 | 0.02 | 0.03 |
| 1840 | 514.9 | 12.290 | 0.65 | 0.83 | 0.89 | 0.65 | 0.68 | 0.30 | 0.03 | 0.04 | 0.14 |
| 1880 | 525.2 | 12.280 | 0.65 | 0.82 | 0.90 | 0.67 | 0.69 | 0.49 | 0.04 | 0.03 | 0.12 |
| 1920 | 533.5 | 12.234 | 0.61 | 0.79 | 0.86 | 0.61 | 0.65 | 0.51 | 0.04 | 0.06 | 0.15 |
| 1960 | 555.3 | 12.266 | 0.57 | 0.76 | 0.86 | 0.56 | 0.61 | 0.50 | 0.07 | 0.12 | 0.43 |
| 2000 | 580.3 | 12.489 | 0.46 | 0.69 | 0.84 | 0.49 | 0.51 | 0.73 | 0.12 | 0.12 | 0.41 |
| 2040 | 612.1 | 12.851 | 0.29 | 0.57 | 0.59 | 0.33 | 0.35 | 1.29 | 0.43 | 1.35 | 1.45 |
| 2080 | 659.5 | 13.375 | 0.13 | 0.34 | 0.32 | 0.15 | 0.17 | 2.32 | 0.87 | 3.78 | 3.27 |
| 2120 | 705.8 | 13.914 | 0.00 | 0.12 | 0.07 | 0.02 | 0.03 | 4.08 | 2.20 | 5.87 | 5.80 |
| 2160 | 726.3 | 14.130 | -0.01 | 0.06 | 0.05 | 0.01 | 0.01 | 5.93 | 3.67 | 11.05 | 9.94 |
| 2200 | 740.3 | 14.045 | 0.01 | 0.05 | 0.03 | 0.02 | 0.02 | 6.17 | 3.82 | 10.47 | 11.30 |
| 2240 | 736.9 | 14.134 | 0.01 | 0.02 | 0.06 | -0.01 | 0.01 | 5.44 | 3.20 | 8.89 | 9.76 |
| 2280 | 760.6 | 14.694 | 0.00 | 0.00 | 0.07 | 0.00 | 0.00 | 6.29 | 3.59 | 6.13 | 11.85 |

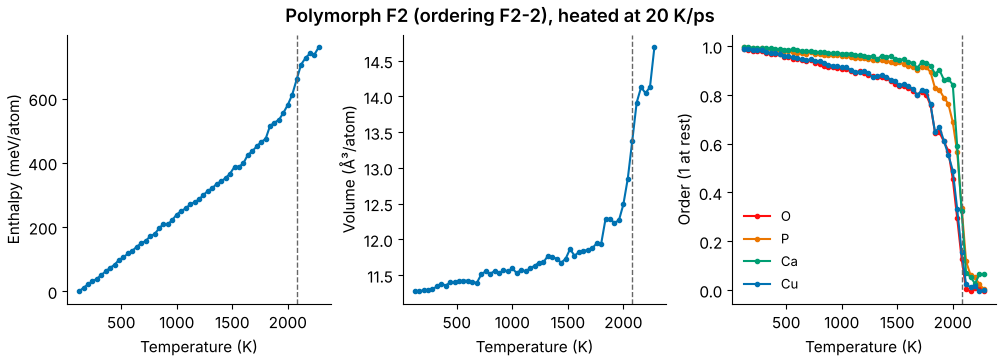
The enthalpy (from the first point), volume and each element's order as polymorph F2 (ordering F2-2) is heated at 20 K/ps in the learned potential. The dashed line, at 2080 K, is where the order's mean over the atoms falls under 0.25 for good.

Heated at 20 K/ps, the crystal lost its order at about 2080 K, and all its atoms flowed from about 2120 K. A perfect crystal with no surface superheats at this rate, so it would melt below where it flowed.

Another run, with the order's mean over the atoms, and the least move among the elements:

| T (K) | Enthalpy (meV/atom) | V (Å³/atom) | Mean order | Move |
| --- | --- | --- | --- | --- |
| 120 | 0.0 | 11.252 | 0.99 | 0.00 |
| 160 | 10.1 | 11.272 | 0.99 | 0.00 |
| 200 | 20.6 | 11.301 | 0.98 | 0.00 |
| 240 | 30.9 | 11.344 | 0.98 | 0.00 |
| 280 | 40.5 | 11.365 | 0.98 | 0.00 |
| 320 | 51.6 | 11.388 | 0.98 | 0.00 |
| 360 | 61.9 | 11.359 | 0.97 | 0.00 |
| 400 | 73.0 | 11.321 | 0.97 | 0.00 |
| 440 | 86.2 | 11.354 | 0.97 | 0.00 |
| 480 | 98.9 | 11.355 | 0.96 | 0.00 |
| 520 | 105.4 | 11.376 | 0.96 | 0.00 |
| 560 | 117.1 | 11.412 | 0.96 | 0.00 |
| 600 | 129.2 | 11.442 | 0.96 | 0.00 |
| 640 | 140.9 | 11.453 | 0.95 | 0.00 |
| 680 | 148.6 | 11.448 | 0.95 | 0.00 |
| 720 | 159.1 | 11.450 | 0.95 | 0.00 |
| 760 | 169.5 | 11.466 | 0.94 | 0.00 |
| 800 | 179.3 | 11.478 | 0.94 | 0.00 |
| 840 | 195.7 | 11.475 | 0.93 | 0.00 |
| 880 | 202.3 | 11.512 | 0.94 | 0.00 |
| 920 | 204.9 | 11.523 | 0.93 | 0.00 |
| 960 | 222.7 | 11.623 | 0.92 | 0.00 |
| 1000 | 228.2 | 11.566 | 0.92 | 0.00 |
| 1040 | 249.7 | 11.569 | 0.91 | 0.00 |
| 1080 | 260.5 | 11.658 | 0.90 | 0.00 |
| 1120 | 272.0 | 11.692 | 0.90 | 0.00 |
| 1160 | 276.2 | 11.632 | 0.90 | 0.00 |
| 1200 | 291.3 | 11.618 | 0.90 | 0.00 |
| 1240 | 313.8 | 11.691 | 0.89 | 0.00 |
| 1280 | 321.9 | 11.699 | 0.88 | 0.00 |
| 1320 | 324.1 | 11.696 | 0.87 | 0.00 |
| 1360 | 336.6 | 11.713 | 0.87 | 0.00 |
| 1400 | 339.2 | 11.593 | 0.89 | 0.00 |
| 1440 | 361.5 | 11.725 | 0.87 | 0.00 |
| 1480 | 374.4 | 11.694 | 0.86 | 0.00 |
| 1520 | 387.0 | 11.872 | 0.86 | 0.00 |
| 1560 | 398.2 | 11.865 | 0.85 | 0.00 |
| 1600 | 400.1 | 11.821 | 0.86 | 0.00 |
| 1640 | 425.6 | 11.861 | 0.83 | 0.00 |
| 1680 | 444.8 | 11.846 | 0.84 | 0.01 |
| 1720 | 446.5 | 11.845 | 0.84 | 0.01 |
| 1760 | 469.3 | 12.012 | 0.79 | 0.01 |
| 1800 | 470.4 | 12.043 | 0.81 | 0.01 |
| 1840 | 502.4 | 12.089 | 0.75 | 0.02 |
| 1880 | 529.4 | 12.277 | 0.67 | 0.04 |
| 1920 | 566.2 | 12.791 | 0.50 | 0.22 |
| 1960 | 615.5 | 13.256 | 0.23 | 0.54 |
| 2000 | 654.8 | 13.816 | 0.09 | 1.22 |
| 2040 | 680.5 | 14.086 | 0.05 | 2.48 |
| 2080 | 694.5 | 14.411 | 0.03 | 3.07 |
| 2120 | 698.7 | 14.133 | 0.02 | 2.88 |
| 2160 | 718.2 | 13.733 | 0.01 | 2.43 |
| 2200 | 728.3 | 14.249 | 0.01 | 3.81 |

Another run, with the order's mean over the atoms, and the least move among the elements:

| T (K) | Enthalpy (meV/atom) | V (Å³/atom) | Mean order | Move |
| --- | --- | --- | --- | --- |
| 120 | 0.0 | 11.251 | 0.99 | 0.00 |
| 160 | 10.4 | 11.271 | 0.99 | 0.00 |
| 200 | 20.6 | 11.291 | 0.99 | 0.00 |
| 240 | 30.9 | 11.308 | 0.98 | 0.00 |
| 280 | 41.2 | 11.314 | 0.98 | 0.00 |
| 320 | 52.6 | 11.305 | 0.98 | 0.00 |
| 360 | 62.7 | 11.324 | 0.97 | 0.00 |
| 400 | 73.2 | 11.361 | 0.97 | 0.00 |
| 440 | 89.5 | 11.370 | 0.96 | 0.00 |
| 480 | 94.7 | 11.356 | 0.96 | 0.00 |
| 520 | 104.0 | 11.415 | 0.96 | 0.00 |
| 560 | 118.7 | 11.484 | 0.96 | 0.00 |
| 600 | 126.4 | 11.414 | 0.95 | 0.00 |
| 640 | 138.1 | 11.491 | 0.95 | 0.00 |
| 680 | 149.6 | 11.439 | 0.95 | 0.00 |
| 720 | 162.5 | 11.451 | 0.94 | 0.00 |
| 760 | 167.8 | 11.449 | 0.95 | 0.00 |
| 800 | 176.2 | 11.454 | 0.94 | 0.00 |
| 840 | 192.3 | 11.498 | 0.94 | 0.00 |
| 880 | 209.4 | 11.542 | 0.93 | 0.00 |
| 920 | 221.5 | 11.622 | 0.93 | 0.00 |
| 960 | 232.2 | 11.546 | 0.92 | 0.00 |
| 1000 | 236.8 | 11.471 | 0.92 | 0.00 |
| 1040 | 246.1 | 11.576 | 0.91 | 0.00 |
| 1080 | 260.5 | 11.580 | 0.91 | 0.00 |
| 1120 | 271.9 | 11.674 | 0.91 | 0.00 |
| 1160 | 293.8 | 11.677 | 0.90 | 0.00 |
| 1200 | 287.7 | 11.655 | 0.90 | 0.00 |
| 1240 | 307.8 | 11.672 | 0.90 | 0.00 |
| 1280 | 320.1 | 11.660 | 0.89 | 0.00 |
| 1320 | 327.5 | 11.675 | 0.88 | 0.00 |
| 1360 | 346.4 | 11.718 | 0.88 | 0.00 |
| 1400 | 354.6 | 11.744 | 0.87 | 0.00 |
| 1440 | 350.0 | 11.663 | 0.88 | 0.00 |
| 1480 | 373.3 | 11.791 | 0.86 | 0.00 |
| 1520 | 383.8 | 11.798 | 0.87 | 0.00 |
| 1560 | 399.6 | 11.786 | 0.86 | 0.00 |
| 1600 | 419.5 | 11.783 | 0.85 | 0.00 |
| 1640 | 426.0 | 11.863 | 0.85 | 0.00 |
| 1680 | 449.0 | 11.902 | 0.82 | 0.00 |
| 1720 | 460.2 | 11.958 | 0.82 | 0.00 |
| 1760 | 463.7 | 11.973 | 0.81 | 0.01 |
| 1800 | 477.0 | 11.935 | 0.82 | 0.01 |
| 1840 | 504.8 | 12.086 | 0.77 | 0.01 |
| 1880 | 516.1 | 12.010 | 0.77 | 0.01 |
| 1920 | 520.7 | 12.059 | 0.75 | 0.02 |
| 1960 | 566.8 | 12.213 | 0.71 | 0.03 |
| 2000 | 570.0 | 12.306 | 0.64 | 0.05 |
| 2040 | 598.8 | 12.495 | 0.53 | 0.15 |
| 2080 | 636.1 | 13.188 | 0.28 | 0.63 |
| 2120 | 670.7 | 13.376 | 0.08 | 1.67 |
| 2160 | 708.6 | 13.770 | 0.04 | 1.97 |
| 2200 | 716.2 | 13.995 | 0.01 | 2.97 |
| 2240 | 728.2 | 14.448 | 0.01 | 3.83 |
| 2280 | 761.2 | 14.626 | 0.00 | 3.68 |

Read in the same way, the runs give:

| Run | Order lost (K) | Flows (K) |
| --- | --- | --- |
| 1 | 2080 | 2120 |
| 2 | 1960 | 2040 |
| 3 | 2120 | 2120 |

Over 3 independent heating runs the order was lost at 2053 ± 48 K. That error is the runs' scatter, and leaves out the potential's own. It is the standard error of the mean, or half the step between rows if that is larger.

#### The crystal beside its own melt

A second copy of the box was melted, and cooled to 1480 K. That melt and the crystal were each followed there for 8 ps at zero pressure. The enthalpy is from the crystal at rest. Errors are from five blocks, and are doubled, since blocks so short are correlated.

|  | Enthalpy (meV/atom) | V (Å³/atom) |
| --- | --- | --- |
| Crystal | 408.1 ± 6.7 | 11.811 ± 0.057 |
| Melt | 523.2 ± 4.0 | 13.446 ± 0.062 |

So the heat of melting at that temperature is 523.2 − 408.1 = 115 ± 8 meV per atom, and the volume changes by 13.446/11.811 − 1 = 14%. A melt that is thick at that temperature may not have had time to settle, which those errors leave out.

A surface takes away the barrier to melting, so such a melt was stacked on a slab of the crystal 49.4 Å thick, cut across the c axis where that leaves the least dipole. That gave 1404 atoms, 78.7 Å long, with two interfaces of 222 Å². Copies settled for 4 ps at each temperature and then ran for 40 ps at zero pressure. Melting takes up heat and freezing gives it out, so the enthalpy shows which side grows. The table has it in meV per atom, from the mean of each run's first three values.

| Time (ps) | 1190 K | 1340 K | 1480 K | 1630 K | 1780 K | 1930 K |
| --- | --- | --- | --- | --- | --- | --- |
| 1 | 7.6 | 0.6 | 1.5 | -4.3 | -0.2 | -18.6 |
| 3 | -4.7 | 0.4 | -1.1 | -0.7 | 1.2 | 4.1 |
| 5 | -2.9 | -1.0 | -0.4 | 5.1 | -0.9 | 14.5 |
| 7 | -9.2 | -9.2 | 2.9 | 4.1 | 14.5 | 23.3 |
| 9 | -5.2 | -5.6 | -1.7 | 11.1 | 17.1 | 27.6 |
| 11 | -4.0 | -13.8 | -5.2 | 3.4 | 15.8 | 32.3 |
| 13 | -3.9 | -13.0 | -0.2 | -4.6 | 22.5 | 29.3 |
| 15 | -5.4 | -9.8 | -2.4 | -3.2 | 24.2 | 32.7 |
| 17 | -3.5 | -12.6 | 0.2 | 4.2 | 32.5 | 28.4 |
| 19 | -6.7 | -12.4 | 2.2 | -1.4 | 40.1 | 32.4 |
| 21 | -8.3 | -17.0 | 4.1 | 8.8 | 44.7 | 27.3 |
| 23 | -4.9 | -13.7 | 4.0 | -0.9 | 36.9 | 25.7 |
| 25 | -5.7 | -11.1 | -1.7 | 0.1 | 35.7 | 26.2 |
| 27 | -7.6 | -16.3 | 6.6 | 4.1 | 38.2 | 25.7 |
| 29 | -4.2 | -18.2 | -3.2 | 3.4 | 40.4 | 28.5 |
| 31 | -4.0 | -16.4 | -4.5 | 9.4 | 37.0 | 21.6 |
| 33 | -6.7 | -12.5 | -9.8 | 8.1 | 35.3 | 14.4 |
| 35 | -7.0 | -15.6 | -5.7 | 9.4 | 46.1 | 20.3 |
| 37 | -8.6 | -16.1 | -5.0 | 11.9 | 49.7 | 25.0 |
| 39 | -1.9 | -21.5 | -10.0 | 18.4 | 33.1 | 20.9 |

The mean of the last three values, over the heat of melting of 115 meV per atom, is the run's rise, which is about the share of the box that melted between those times. It misses what melted sooner, so it can be small in a hot run whose slab has gone. Its error is from the scatter between successive values, taken 1.6 times since they are correlated. The table also gives the share of each element's atoms in the slab that ended within 1.5 Å of where they began, and the share of the melt's atoms within 0.7 Å of the crystal's lattice, carried on beyond its faces, at the start and at the end. A run melts if its rise is over 6% and over twice its error. If instead no element kept 30% of its places, its slab counts as gone, by melting while it settled, provided that a colder run melted. Otherwise it has only left its places, as sliding would do too. It grows if half the melt ends on the lattice, or if the enthalpy fell by 6% and the share on the lattice rose by 10 points, since a cold melt also gives out heat by relaxing.

| T (K) | Rise (%) | O kept (%) | P kept (%) | Ca kept (%) | Cu kept (%) | Melt on the lattice (%) | Verdict |
| --- | --- | --- | --- | --- | --- | --- | --- |
| 1190 | -5 ± 3 | 98 | 99 | 97 | 97 | 5 to 9 | steady |
| 1340 | -15 ± 3 | 89 | 96 | 94 | 91 | 6 to 7 | steady |
| 1480 | -6 ± 3 | 83 | 93 | 89 | 86 | 6 to 5 | steady |
| 1630 | 11 ± 4 | 71 | 76 | 58 | 72 | 6 to 8 | melts |
| 1780 | 37 ± 5 | 5 | 3 | 0 | 1 | 6 to 4 | melts |
| 1930 | 19 ± 6 | 3 | 2 | 3 | 1 | 6 to 5 | melts |

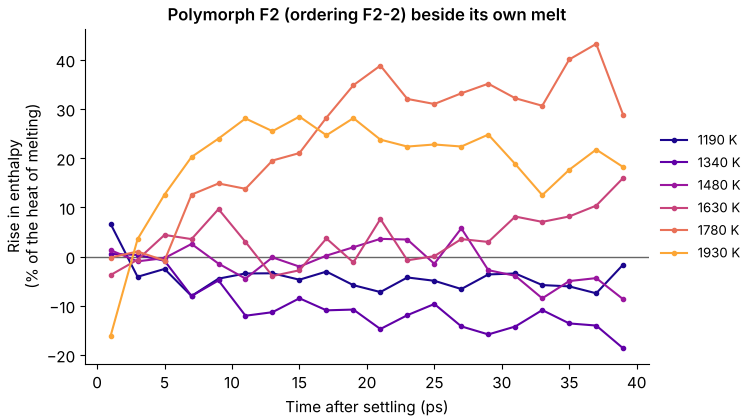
The enthalpy of a box of polymorph F2 (ordering F2-2) and its melt against time, at 6 temperatures, from each run's start and as a share of the heat of melting. A rising line is melting, and a falling one is growth or a relaxing melt. A level line is a slab that neither melts nor grows, or one that has already gone.

Beside its own melt it melted from 1630 K, and at 1480 K did not clearly melt in 40 ps. It was never seen to grow, so the melting point may be well below 1630 K, and below runs in which the slab stood. A complex crystal grows far more slowly than it melts, and a slab this thin can melt a little below the bulk. This is melting to a liquid of the same composition, and a real sample may first split into other compounds, which takes longer than any of these runs.

#### Runs at fixed temperatures

Independent runs began from the crystal at rest. Each settled for 10 ps and was measured for 20 ps at zero pressure, and then ran for 20 ps in its mean cell with a weak thermostat, so that the vibrations are undisturbed. The temperatures were chosen from the runs above. The enthalpy is measured from the crystal at rest, and errors are from five blocks.

| T set (K) | T found (K) | Enthalpy (meV/atom) | V (Å³/atom) | a (Å) | b (Å) | c (Å) | α (°) | β (°) | γ (°) |
| --- | --- | --- | --- | --- | --- | --- | --- | --- | --- |
| 300 | 302 | 79.0 ± 0.3 | 11.338 ± 0.007 | 4.816 ± 0.002 | 5.413 ± 0.003 | 24.309 ± 0.018 | 92.82 ± 0.07 | 91.09 ± 0.06 | 111.20 ± 0.02 |
| 600 | 614 | 162.4 ± 1.0 | 11.442 ± 0.006 | 4.833 ± 0.006 | 5.428 ± 0.003 | 24.389 ± 0.013 | 92.82 ± 0.11 | 91.23 ± 0.09 | 111.24 ± 0.06 |
| 900 | 890 | 237.5 ± 0.9 | 11.544 ± 0.027 | 4.843 ± 0.005 | 5.459 ± 0.023 | 24.430 ± 0.032 | 92.28 ± 0.14 | 91.45 ± 0.09 | 111.40 ± 0.14 |
| 1200 | 1205 | 325.7 ± 4.4 | 11.651 ± 0.023 | 4.869 ± 0.006 | 5.470 ± 0.019 | 24.487 ± 0.041 | 92.82 ± 0.16 | 91.26 ± 0.11 | 111.39 ± 0.09 |
| 1500 | 1488 | 408.9 ± 1.8 | 11.750 ± 0.012 | 4.893 ± 0.005 | 5.439 ± 0.007 | 24.690 ± 0.014 | 92.29 ± 0.11 | 91.86 ± 0.09 | 111.26 ± 0.07 |

A run that is still changing shows a drift. These are successive tenths of each measured stretch, as the enthalpy in meV per atom and V in Å³ per atom.

| Tenth | 300 K | 600 K | 900 K | 1200 K | 1500 K |
| --- | --- | --- | --- | --- | --- |
| 1 | 77.3, 11.346 | 161.2, 11.431 | 235.8, 11.597 | 321.2, 11.729 | 414.7, 11.749 |
| 2 | 79.1, 11.316 | 166.3, 11.495 | 235.6, 11.569 | 317.3, 11.726 | 407.7, 11.708 |
| 3 | 78.5, 11.312 | 165.9, 11.426 | 235.1, 11.605 | 325.3, 11.647 | 402.6, 11.725 |
| 4 | 80.3, 11.330 | 164.9, 11.463 | 238.2, 11.583 | 336.6, 11.667 | 409.0, 11.737 |
| 5 | 79.3, 11.372 | 163.7, 11.409 | 242.2, 11.573 | 333.8, 11.642 | 405.4, 11.768 |
| 6 | 80.3, 11.343 | 161.4, 11.444 | 237.5, 11.538 | 342.6, 11.689 | 408.7, 11.773 |
| 7 | 80.6, 11.338 | 159.8, 11.427 | 233.4, 11.498 | 334.4, 11.657 | 401.9, 11.695 |
| 8 | 78.2, 11.356 | 160.0, 11.451 | 238.3, 11.590 | 319.9, 11.556 | 409.8, 11.775 |
| 9 | 78.1, 11.332 | 162.9, 11.441 | 238.0, 11.451 | 314.1, 11.613 | 420.9, 11.797 |
| 10 | 78.4, 11.330 | 157.9, 11.433 | 240.8, 11.435 | 312.4, 11.585 | 408.4, 11.775 |

Straight lines were put through the runs at 300, 600, 900, 1200 and 1500 K. They take the two coldest runs, and further ones for as long as the framework stands, no element diffuses and the relaxed frame stays within 3 meV per atom of the coldest's (below). A line's slope is Σ (T − T̄) y / Σ (T − T̄)², where T is the temperature found and Σ (T − T̄)² = 878269 K². With y = ln V, the volume's expansion is 26.565/878269 = 30 ± 1 × 10⁻⁶/K. The same for a, b and c gives 13 ± 1, 6 ± 4 and 12 ± 2 × 10⁻⁶/K. With y the enthalpy in meV, the heat capacity is 243970/878269 = 0.2778 meV/K per atom, or 3.22 ± 0.03 k. The errors are from the blocks' errors, or from the points' scatter about the line where that is larger. These are means over that range with classical nuclei, and a classical harmonic crystal has exactly 3 k.

#### Whether it survives

The last frame of each run was relaxed at 0 K, cell and all. A crystal that only vibrated returns to its starting energy, one that gathered defects ends above it, and an end below it is a lower structure or distortion that this box can hold. The framework counts as standing if the order's mean over the atoms is over 0.2 and some element's is over 0.3.

| T (K) | O order | P order | Ca order | Cu order | Mean order | Relaxed energy (meV/atom) | Relaxed V (Å³/atom) | Atoms off their sites |
| --- | --- | --- | --- | --- | --- | --- | --- | --- |
| 300 | 0.97 | 0.99 | 0.99 | 0.97 | 0.97 | 0.0 | 11.236 | 0 |
| 600 | 0.95 | 0.98 | 0.98 | 0.95 | 0.95 | 0.0 | 11.237 | 0 |
| 900 | 0.92 | 0.97 | 0.97 | 0.93 | 0.93 | 0.0 | 11.236 | 0 |
| 1200 | 0.88 | 0.95 | 0.96 | 0.88 | 0.90 | 0.0 | 11.234 | 0 |
| 1500 | 0.84 | 0.93 | 0.94 | 0.83 | 0.86 | 0.0 | 11.235 | 0 |

The framework stood for 50 ps at 300, 600, 900, 1200 and 1500 K. Relaxed at 0 K, the last frame from 300, 600, 900, 1200 and 1500 K returned to the starting structure. No element's own diffusion was resolved while the framework stood.

#### Thermal motion

The atoms' paths were followed over the last 40 ps of each run.

The mean squared displacement of O, in Å²:

| Time (ps) | 300 K | 600 K | 900 K | 1200 K | 1500 K |
| --- | --- | --- | --- | --- | --- |
| 0.05 | 0.034 | 0.071 | 0.106 | 0.147 | 0.183 |
| 0.10 | 0.047 | 0.098 | 0.151 | 0.214 | 0.277 |
| 0.15 | 0.046 | 0.096 | 0.149 | 0.213 | 0.281 |
| 0.25 | 0.044 | 0.089 | 0.142 | 0.209 | 0.278 |
| 0.45 | 0.042 | 0.085 | 0.128 | 0.190 | 0.259 |
| 0.75 | 0.042 | 0.087 | 0.135 | 0.199 | 0.266 |
| 1.35 | 0.044 | 0.088 | 0.134 | 0.196 | 0.264 |
| 2.30 | 0.044 | 0.088 | 0.133 | 0.189 | 0.253 |
| 4.00 | 0.037 | 0.081 | 0.129 | 0.187 | 0.253 |
| 6.00 | 0.039 | 0.083 | 0.130 | 0.191 | 0.255 |
| 8.00 | 0.040 | 0.080 | 0.131 | 0.191 | 0.258 |
| 10.00 | 0.039 | 0.081 | 0.131 | 0.186 | 0.269 |
| 12.00 | 0.040 | 0.083 | 0.130 | 0.188 | 0.263 |
| 14.00 | 0.041 | 0.082 | 0.131 | 0.194 | 0.260 |
| 16.00 | 0.040 | 0.083 | 0.130 | 0.184 | 0.246 |

The mean squared displacement of P, in Å²:

| Time (ps) | 300 K | 600 K | 900 K | 1200 K | 1500 K |
| --- | --- | --- | --- | --- | --- |
| 0.05 | 0.015 | 0.032 | 0.047 | 0.064 | 0.080 |
| 0.10 | 0.025 | 0.051 | 0.078 | 0.110 | 0.140 |
| 0.15 | 0.029 | 0.058 | 0.089 | 0.126 | 0.163 |
| 0.25 | 0.028 | 0.054 | 0.085 | 0.126 | 0.163 |
| 0.45 | 0.026 | 0.048 | 0.071 | 0.109 | 0.146 |
| 0.75 | 0.025 | 0.049 | 0.076 | 0.113 | 0.150 |
| 1.35 | 0.026 | 0.052 | 0.077 | 0.112 | 0.149 |
| 2.30 | 0.026 | 0.051 | 0.075 | 0.106 | 0.139 |
| 4.00 | 0.021 | 0.044 | 0.071 | 0.105 | 0.138 |
| 6.00 | 0.021 | 0.046 | 0.072 | 0.110 | 0.144 |
| 8.00 | 0.022 | 0.044 | 0.072 | 0.110 | 0.142 |
| 10.00 | 0.022 | 0.045 | 0.074 | 0.104 | 0.150 |
| 12.00 | 0.023 | 0.047 | 0.073 | 0.110 | 0.150 |
| 14.00 | 0.022 | 0.046 | 0.074 | 0.109 | 0.149 |
| 16.00 | 0.022 | 0.046 | 0.073 | 0.108 | 0.136 |

The mean squared displacement of Ca, in Å²:

| Time (ps) | 300 K | 600 K | 900 K | 1200 K | 1500 K |
| --- | --- | --- | --- | --- | --- |
| 0.05 | 0.031 | 0.064 | 0.095 | 0.130 | 0.164 |
| 0.10 | 0.047 | 0.101 | 0.158 | 0.226 | 0.300 |
| 0.15 | 0.043 | 0.094 | 0.150 | 0.221 | 0.310 |
| 0.25 | 0.042 | 0.090 | 0.142 | 0.213 | 0.305 |
| 0.45 | 0.040 | 0.085 | 0.126 | 0.183 | 0.282 |
| 0.75 | 0.041 | 0.088 | 0.135 | 0.197 | 0.294 |
| 1.35 | 0.042 | 0.090 | 0.133 | 0.193 | 0.295 |
| 2.30 | 0.042 | 0.091 | 0.134 | 0.192 | 0.279 |
| 4.00 | 0.033 | 0.077 | 0.127 | 0.196 | 0.272 |
| 6.00 | 0.034 | 0.076 | 0.132 | 0.218 | 0.276 |
| 8.00 | 0.036 | 0.075 | 0.127 | 0.201 | 0.249 |
| 10.00 | 0.035 | 0.073 | 0.132 | 0.178 | 0.292 |
| 12.00 | 0.038 | 0.082 | 0.132 | 0.207 | 0.298 |
| 14.00 | 0.038 | 0.089 | 0.133 | 0.202 | 0.271 |
| 16.00 | 0.038 | 0.082 | 0.131 | 0.198 | 0.241 |

The mean squared displacement of Cu, in Å²:

| Time (ps) | 300 K | 600 K | 900 K | 1200 K | 1500 K |
| --- | --- | --- | --- | --- | --- |
| 0.05 | 0.021 | 0.044 | 0.066 | 0.089 | 0.112 |
| 0.10 | 0.048 | 0.099 | 0.151 | 0.209 | 0.271 |
| 0.15 | 0.059 | 0.122 | 0.192 | 0.271 | 0.362 |
| 0.25 | 0.051 | 0.105 | 0.173 | 0.258 | 0.368 |
| 0.45 | 0.040 | 0.079 | 0.123 | 0.194 | 0.288 |
| 0.75 | 0.042 | 0.091 | 0.147 | 0.224 | 0.321 |
| 1.35 | 0.046 | 0.092 | 0.145 | 0.215 | 0.311 |
| 2.30 | 0.045 | 0.091 | 0.141 | 0.205 | 0.302 |
| 4.00 | 0.037 | 0.080 | 0.135 | 0.210 | 0.301 |
| 6.00 | 0.041 | 0.085 | 0.139 | 0.213 | 0.314 |
| 8.00 | 0.041 | 0.079 | 0.135 | 0.205 | 0.298 |
| 10.00 | 0.041 | 0.084 | 0.138 | 0.208 | 0.313 |
| 12.00 | 0.042 | 0.085 | 0.137 | 0.208 | 0.328 |
| 14.00 | 0.041 | 0.084 | 0.141 | 0.200 | 0.309 |
| 16.00 | 0.042 | 0.084 | 0.130 | 0.204 | 0.302 |

U is the variance of an atom's position along one direction, for the atoms that kept to one site, with their mean position over each picosecond within 1 Å of it, and B = 8π²U is the thermal factor that diffraction would measure. Their errors are from the scatter among copies of one site, and from how far the run was off its temperature, and are doubled, since the copies don't move independently. The counts and the furthest move compare an atom's mean position in the last picosecond with that in the first, so they leave out vibration and fast turning. D is a sixth of the slope of the mean squared displacement, between a tenth and four tenths of the run. It is resolved if it's over three times its error, from resampling the atoms, and ten atoms went beyond 2 Å, or if it's over twice its error and five went beyond 6 Å. The element then diffuses if two went beyond 6 Å, and otherwise D is an upper limit. Short of that, it changes place if any atom went beyond 2 Å, and strays if over a quarter of its atoms didn't keep to one site. Otherwise it vibrates, off its site if half its atoms ended over 0.5 Å from any.

| T (K) | Element | Atoms | Kept one site | Median from a site (Å) | U (Å²) | B (Å²) | Over 2 Å | Over 6 Å | Furthest (Å) | D (cm²/s) | Verdict |
| --- | --- | --- | --- | --- | --- | --- | --- | --- | --- | --- | --- |
| 300 | O | 288 | 288 | 0.02 | 0.0069 ± 0.0001 | 0.55 ± 0.01 | 0 | 0 | 0.1 | not resolved | vibrates |
| 300 | P | 72 | 72 | 0.01 | 0.0041 ± 0.0001 | 0.32 ± 0.01 | 0 | 0 | 0.0 | not resolved | vibrates |
| 300 | Ca | 18 | 18 | 0.02 | 0.0066 ± 0.0001 | 0.52 ± 0.01 | 0 | 0 | 0.0 | not resolved | vibrates |
| 300 | Cu | 90 | 90 | 0.02 | 0.0071 ± 0.0001 | 0.56 ± 0.01 | 0 | 0 | 0.1 | not resolved | vibrates |
| 600 | O | 288 | 288 | 0.03 | 0.0141 ± 0.0007 | 1.12 ± 0.05 | 0 | 0 | 0.1 | not resolved | vibrates |
| 600 | P | 72 | 72 | 0.02 | 0.0080 ± 0.0004 | 0.63 ± 0.03 | 0 | 0 | 0.1 | not resolved | vibrates |
| 600 | Ca | 18 | 18 | 0.04 | 0.0141 ± 0.0007 | 1.12 ± 0.05 | 0 | 0 | 0.1 | not resolved | vibrates |
| 600 | Cu | 90 | 90 | 0.03 | 0.0146 ± 0.0007 | 1.15 ± 0.06 | 0 | 0 | 0.1 | not resolved | vibrates |
| 900 | O | 288 | 288 | 0.04 | 0.0219 ± 0.0005 | 1.73 ± 0.04 | 0 | 0 | 0.1 | not resolved | vibrates |
| 900 | P | 72 | 72 | 0.03 | 0.0123 ± 0.0003 | 0.97 ± 0.02 | 0 | 0 | 0.1 | not resolved | vibrates |
| 900 | Ca | 18 | 18 | 0.05 | 0.0220 ± 0.0005 | 1.74 ± 0.04 | 0 | 0 | 0.1 | not resolved | vibrates |
| 900 | Cu | 90 | 90 | 0.03 | 0.0232 ± 0.0006 | 1.83 ± 0.05 | 0 | 0 | 0.2 | not resolved | vibrates |
| 1200 | O | 288 | 288 | 0.06 | 0.0319 ± 0.0003 | 2.52 ± 0.03 | 0 | 0 | 0.2 | not resolved | vibrates |
| 1200 | P | 72 | 72 | 0.04 | 0.0180 ± 0.0002 | 1.42 ± 0.02 | 0 | 0 | 0.1 | not resolved | vibrates |
| 1200 | Ca | 18 | 18 | 0.09 | 0.0320 ± 0.0007 | 2.53 ± 0.06 | 0 | 0 | 0.1 | not resolved | vibrates |
| 1200 | Cu | 90 | 90 | 0.05 | 0.0349 ± 0.0006 | 2.75 ± 0.05 | 0 | 0 | 0.2 | not resolved | vibrates |
| 1500 | O | 288 | 288 | 0.08 | 0.0428 ± 0.0007 | 3.38 ± 0.06 | 0 | 0 | 0.3 | not resolved | vibrates |
| 1500 | P | 72 | 72 | 0.06 | 0.0238 ± 0.0004 | 1.88 ± 0.03 | 0 | 0 | 0.1 | not resolved | vibrates |
| 1500 | Ca | 18 | 17 | 0.10 | 0.0462 ± 0.0019 | 3.65 ± 0.15 | 0 | 0 | 0.2 | not resolved | vibrates |
| 1500 | Cu | 90 | 90 | 0.08 | 0.0506 ± 0.0013 | 3.99 ± 0.10 | 0 | 0 | 0.5 | not resolved | vibrates |

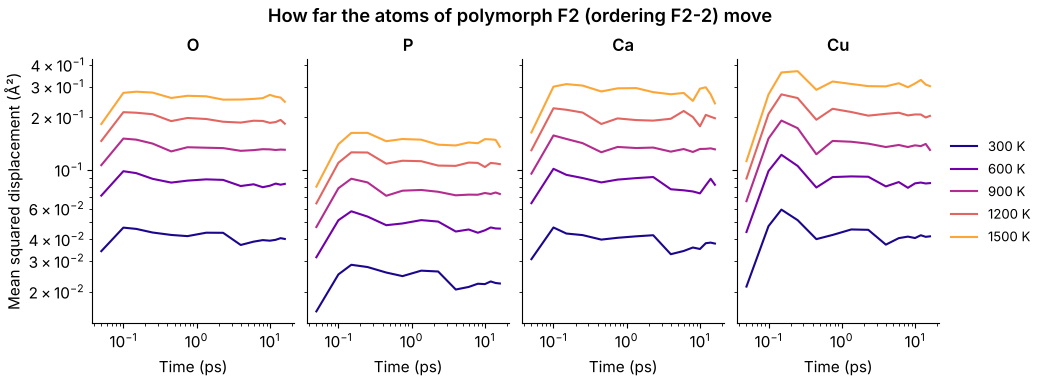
Each element's mean squared displacement against time in polymorph F2 (ordering F2-2), with no defects put in. A level line is bounded motion, such as vibration or a group's turning, and one that keeps rising is hopping, diffusion or the sliding of layers or chains.

#### Radial distributions

g(r) is the density of one element's atoms at a distance r from another's, over their mean density. It was gathered in the mean cell in steps of 0.05 Å, and is printed in steps of 0.1 Å from the first that isn't empty.

At 300 K:

| r (Å) | O–O | O–P | O–Ca | O–Cu | P–P | P–Ca | P–Cu | Ca–Ca | Ca–Cu | Cu–Cu |
| --- | --- | --- | --- | --- | --- | --- | --- | --- | --- | --- |
| 1.45 | 0 | 2.38 | 0 | 0 | 0 | 0 | 0 | 0 | 0 | 0 |
| 1.55 | 0 | 21.42 | 0 | 0 | 0 | 0 | 0 | 0 | 0 | 0 |
| 1.65 | 0 | 0.89 | 0 | 0 | 0 | 0 | 0 | 0 | 0 | 0 |
| 1.75 | 0 | 0 | 0 | 0.02 | 0 | 0 | 0 | 0 | 0 | 0 |
| 1.85 | 0 | 0 | 0 | 2.63 | 0 | 0 | 0 | 0 | 0 | 0 |
| 1.95 | 0 | 0 | 0 | 8.88 | 0 | 0 | 0 | 0 | 0 | 0 |
| 2.05 | 0 | 0 | 0 | 3.37 | 0 | 0 | 0 | 0 | 0 | 0 |
| 2.15 | 0 | 0 | 0.31 | 0.50 | 0 | 0 | 0 | 0 | 0 | 0 |
| 2.25 | 0 | 0 | 3.75 | 0.32 | 0 | 0 | 0 | 0 | 0 | 0 |
| 2.35 | 0.23 | 0 | 6.59 | 0.40 | 0 | 0 | 0 | 0 | 0 | 0 |
| 2.45 | 2.70 | 0 | 3.41 | 0.38 | 0 | 0 | 0 | 0 | 0 | 0 |
| 2.55 | 3.97 | 0 | 1.75 | 0.32 | 0 | 0 | 0 | 0 | 0 | 0 |
| 2.65 | 1.62 | 0 | 1.11 | 0.26 | 0 | 0 | 0.04 | 0 | 0 | 0 |
| 2.75 | 1.61 | 0.05 | 0.56 | 0.25 | 0 | 0 | 0.43 | 0 | 0 | 0 |
| 2.85 | 1.54 | 0.36 | 0.17 | 0.37 | 0 | 0.38 | 1.07 | 0 | 0 | 0.12 |
| 2.95 | 1.23 | 0.76 | 0.05 | 0.52 | 0 | 3.59 | 2.65 | 0 | 0 | 0.99 |
| 3.05 | 1.19 | 0.44 | 0.05 | 0.64 | 0 | 7.60 | 6.85 | 0 | 0 | 1.88 |
| 3.15 | 1.24 | 0.27 | 0.19 | 0.80 | 0 | 5.25 | 8.13 | 0 | 0.04 | 2.36 |
| 3.25 | 1.14 | 0.89 | 0.57 | 1.13 | 0 | 2.41 | 5.05 | 0 | 0.76 | 1.70 |
| 3.35 | 0.97 | 1.52 | 0.96 | 1.35 | 0.02 | 3.11 | 1.98 | 0 | 2.51 | 0.51 |
| 3.45 | 0.79 | 1.59 | 1.17 | 1.50 | 0.48 | 3.84 | 0.69 | 0 | 2.86 | 0.10 |
| 3.55 | 0.77 | 1.45 | 1.04 | 1.38 | 0.68 | 2.10 | 0.35 | 0 | 1.56 | 0.17 |
| 3.65 | 0.71 | 1.24 | 0.72 | 1.07 | 1.23 | 0.26 | 0.19 | 0 | 0.63 | 0.70 |
| 3.75 | 0.73 | 1.10 | 0.64 | 1.07 | 2.52 | 0 | 0.28 | 0 | 2.03 | 1.51 |
| 3.85 | 0.83 | 0.75 | 0.90 | 1.09 | 1.28 | 0 | 0.60 | 0 | 3.73 | 2.14 |
| 3.95 | 0.64 | 1.03 | 0.90 | 1.02 | 0.39 | 0 | 0.84 | 0 | 2.55 | 1.87 |
| 4.05 | 0.49 | 1.59 | 0.79 | 1.07 | 1.10 | 0 | 0.77 | 0 | 0.63 | 1.04 |
| 4.15 | 0.58 | 1.66 | 1.09 | 1.44 | 1.93 | 0 | 0.35 | 0 | 0.11 | 0.59 |
| 4.25 | 0.73 | 1.49 | 1.53 | 1.86 | 1.48 | 0 | 0.09 | 0 | 0.12 | 1.08 |
| 4.35 | 0.94 | 0.94 | 1.45 | 1.80 | 1.39 | 0 | 0.05 | 0 | 0.43 | 1.55 |
| 4.45 | 1.03 | 0.71 | 0.86 | 1.19 | 2.10 | 0 | 0.17 | 0.05 | 0.90 | 1.36 |
| 4.55 | 0.81 | 0.90 | 0.98 | 0.65 | 1.12 | 0 | 0.32 | 0.43 | 1.58 | 0.82 |
| 4.65 | 0.71 | 0.90 | 1.21 | 0.51 | 0.42 | 0 | 0.34 | 2.38 | 2.17 | 0.84 |
| 4.75 | 1.01 | 0.75 | 1.19 | 0.75 | 1.83 | 0 | 0.27 | 6.52 | 1.86 | 1.46 |
| 4.85 | 1.38 | 0.73 | 0.99 | 0.93 | 2.83 | 0.01 | 0.47 | 6.74 | 1.20 | 1.50 |
| 4.95 | 1.50 | 1.02 | 0.78 | 0.79 | 1.13 | 0.07 | 0.85 | 3.37 | 0.75 | 0.77 |
| 5.05 | 1.48 | 1.25 | 0.60 | 0.66 | 0.19 | 0.40 | 1.10 | 0.70 | 0.80 | 0.61 |
| 5.15 | 1.33 | 1.28 | 0.71 | 0.62 | 0.04 | 0.84 | 0.90 | 0.33 | 0.94 | 1.16 |
| 5.25 | 1.16 | 1.24 | 0.97 | 0.54 | 0.44 | 0.82 | 0.67 | 1.94 | 0.93 | 1.41 |
| 5.35 | 1.18 | 1.02 | 1.20 | 0.57 | 1.78 | 0.93 | 0.67 | 4.88 | 0.92 | 1.66 |
| 5.45 | 1.19 | 0.89 | 1.29 | 0.69 | 2.12 | 1.01 | 0.75 | 6.11 | 0.76 | 1.43 |
| 5.55 | 0.97 | 0.90 | 1.22 | 0.85 | 1.18 | 1.26 | 0.76 | 2.83 | 0.33 | 0.82 |
| 5.65 | 0.88 | 1.00 | 1.02 | 0.96 | 0.93 | 1.51 | 0.64 | 2.33 | 0.05 | 0.55 |
| 5.75 | 1.06 | 1.08 | 0.68 | 1.04 | 1.67 | 1.83 | 0.68 | 4.63 | 0.01 | 1.06 |
| 5.85 | 1.06 | 0.86 | 0.46 | 1.08 | 1.58 | 0.90 | 0.87 | 4.76 | 0.09 | 1.03 |
| 5.95 | 0.87 | 0.69 | 0.40 | 1.07 | 0.70 | 0.80 | 1.32 | 1.80 | 0.46 | 0.78 |

At 600 K:

| r (Å) | O–O | O–P | O–Ca | O–Cu | P–P | P–Ca | P–Cu | Ca–Ca | Ca–Cu | Cu–Cu |
| --- | --- | --- | --- | --- | --- | --- | --- | --- | --- | --- |
| 1.45 | 0 | 3.89 | 0 | 0 | 0 | 0 | 0 | 0 | 0 | 0 |
| 1.55 | 0 | 18.73 | 0 | 0 | 0 | 0 | 0 | 0 | 0 | 0 |
| 1.65 | 0 | 2.22 | 0 | 0 | 0 | 0 | 0 | 0 | 0 | 0 |
| 1.75 | 0 | 0.02 | 0 | 0.20 | 0 | 0 | 0 | 0 | 0 | 0 |
| 1.85 | 0 | 0 | 0 | 3.36 | 0 | 0 | 0 | 0 | 0 | 0 |
| 1.95 | 0 | 0 | 0 | 6.74 | 0 | 0 | 0 | 0 | 0 | 0 |
| 2.05 | 0 | 0 | 0.06 | 3.79 | 0 | 0 | 0 | 0 | 0 | 0 |
| 2.15 | 0 | 0 | 0.93 | 1.19 | 0 | 0 | 0 | 0 | 0 | 0 |
| 2.25 | 0.02 | 0 | 3.80 | 0.49 | 0 | 0 | 0 | 0 | 0 | 0 |
| 2.35 | 0.48 | 0 | 5.02 | 0.35 | 0 | 0 | 0 | 0 | 0 | 0 |
| 2.45 | 2.66 | 0 | 3.51 | 0.31 | 0 | 0 | 0 | 0 | 0 | 0 |
| 2.55 | 3.51 | 0 | 2.04 | 0.29 | 0 | 0 | 0 | 0 | 0 | 0 |
| 2.65 | 1.96 | 0.02 | 1.05 | 0.30 | 0 | 0 | 0.07 | 0 | 0 | 0 |
| 2.75 | 1.49 | 0.12 | 0.65 | 0.34 | 0 | 0.09 | 0.39 | 0 | 0 | 0.03 |
| 2.85 | 1.50 | 0.35 | 0.36 | 0.42 | 0 | 0.77 | 1.16 | 0 | 0 | 0.31 |
| 2.95 | 1.33 | 0.55 | 0.23 | 0.53 | 0 | 3.43 | 3.09 | 0 | 0.01 | 1.01 |
| 3.05 | 1.17 | 0.51 | 0.24 | 0.68 | 0 | 6.00 | 6.24 | 0 | 0.02 | 1.80 |
| 3.15 | 1.13 | 0.51 | 0.37 | 0.85 | 0 | 5.39 | 7.19 | 0 | 0.28 | 2.00 |
| 3.25 | 1.08 | 0.82 | 0.61 | 1.02 | 0 | 3.70 | 5.20 | 0 | 0.94 | 1.48 |
| 3.35 | 0.95 | 1.27 | 0.87 | 1.22 | 0.09 | 3.24 | 2.40 | 0 | 2.03 | 0.76 |
| 3.45 | 0.84 | 1.52 | 1.02 | 1.35 | 0.41 | 3.08 | 0.90 | 0 | 2.37 | 0.37 |
| 3.55 | 0.79 | 1.42 | 0.83 | 1.33 | 0.70 | 2.04 | 0.50 | 0 | 1.82 | 0.43 |
| 3.65 | 0.72 | 1.23 | 0.78 | 1.23 | 1.32 | 0.74 | 0.35 | 0 | 1.47 | 0.85 |
| 3.75 | 0.75 | 1.09 | 0.72 | 1.14 | 1.88 | 0.14 | 0.40 | 0 | 1.97 | 1.24 |
| 3.85 | 0.80 | 1.01 | 0.82 | 1.08 | 1.48 | 0.01 | 0.56 | 0 | 2.67 | 1.62 |
| 3.95 | 0.71 | 1.14 | 0.94 | 1.09 | 0.84 | 0 | 0.68 | 0 | 2.14 | 1.61 |
| 4.05 | 0.61 | 1.42 | 0.87 | 1.13 | 1.08 | 0 | 0.61 | 0 | 1.16 | 1.23 |
| 4.15 | 0.60 | 1.56 | 1.14 | 1.41 | 1.53 | 0 | 0.44 | 0 | 0.49 | 1.01 |
| 4.25 | 0.72 | 1.41 | 1.33 | 1.69 | 1.60 | 0 | 0.21 | 0.03 | 0.31 | 1.11 |
| 4.35 | 0.87 | 1.07 | 1.30 | 1.66 | 1.55 | 0 | 0.15 | 0.17 | 0.46 | 1.26 |
| 4.45 | 0.93 | 0.86 | 1.11 | 1.21 | 1.75 | 0 | 0.18 | 0.21 | 1.12 | 1.24 |
| 4.55 | 0.88 | 0.85 | 1.05 | 0.81 | 1.19 | 0 | 0.24 | 1.50 | 1.46 | 1.08 |
| 4.65 | 0.86 | 0.85 | 1.16 | 0.67 | 0.98 | 0.01 | 0.29 | 3.37 | 1.72 | 1.03 |
| 4.75 | 0.99 | 0.78 | 1.11 | 0.72 | 1.59 | 0.01 | 0.36 | 3.88 | 1.69 | 1.21 |
| 4.85 | 1.25 | 0.81 | 1.00 | 0.80 | 2.14 | 0.05 | 0.56 | 4.36 | 1.24 | 1.28 |
| 4.95 | 1.43 | 1.02 | 0.82 | 0.79 | 1.50 | 0.17 | 0.77 | 3.93 | 1.08 | 0.99 |
| 5.05 | 1.45 | 1.22 | 0.71 | 0.69 | 0.48 | 0.36 | 0.91 | 1.92 | 0.90 | 0.97 |
| 5.15 | 1.35 | 1.21 | 0.70 | 0.63 | 0.25 | 0.61 | 0.83 | 1.88 | 0.79 | 1.11 |
| 5.25 | 1.23 | 1.19 | 0.87 | 0.61 | 0.63 | 0.84 | 0.75 | 2.57 | 0.85 | 1.34 |
| 5.35 | 1.18 | 1.04 | 1.05 | 0.62 | 1.35 | 0.94 | 0.71 | 3.51 | 0.87 | 1.37 |
| 5.45 | 1.11 | 0.96 | 1.21 | 0.68 | 1.74 | 1.13 | 0.74 | 4.48 | 0.82 | 1.25 |
| 5.55 | 1.04 | 0.95 | 1.20 | 0.81 | 1.36 | 1.11 | 0.77 | 3.88 | 0.42 | 0.97 |
| 5.65 | 0.99 | 1.01 | 1.01 | 0.91 | 1.24 | 1.45 | 0.71 | 3.51 | 0.17 | 0.89 |
| 5.75 | 0.99 | 1.00 | 0.78 | 0.99 | 1.42 | 1.45 | 0.76 | 3.61 | 0.09 | 0.88 |
| 5.85 | 0.99 | 0.88 | 0.59 | 1.05 | 1.39 | 1.32 | 0.92 | 3.45 | 0.18 | 0.98 |
| 5.95 | 0.92 | 0.80 | 0.55 | 1.12 | 1.00 | 1.27 | 1.20 | 2.44 | 0.49 | 0.95 |

At 900 K:

| r (Å) | O–O | O–P | O–Ca | O–Cu | P–P | P–Ca | P–Cu | Ca–Ca | Ca–Cu | Cu–Cu |
| --- | --- | --- | --- | --- | --- | --- | --- | --- | --- | --- |
| 1.35 | 0 | 0.01 | 0 | 0 | 0 | 0 | 0 | 0 | 0 | 0 |
| 1.45 | 0 | 4.78 | 0 | 0 | 0 | 0 | 0 | 0 | 0 | 0 |
| 1.55 | 0 | 16.74 | 0 | 0 | 0 | 0 | 0 | 0 | 0 | 0 |
| 1.65 | 0 | 3.36 | 0 | 0.01 | 0 | 0 | 0 | 0 | 0 | 0 |
| 1.75 | 0 | 0.11 | 0 | 0.51 | 0 | 0 | 0 | 0 | 0 | 0 |
| 1.85 | 0 | 0 | 0 | 3.51 | 0 | 0 | 0 | 0 | 0 | 0 |
| 1.95 | 0 | 0 | 0 | 5.75 | 0 | 0 | 0 | 0 | 0 | 0 |
| 2.05 | 0 | 0 | 0.19 | 3.74 | 0 | 0 | 0 | 0 | 0 | 0 |
| 2.15 | 0 | 0 | 1.30 | 1.52 | 0 | 0 | 0 | 0 | 0 | 0 |
| 2.25 | 0.06 | 0 | 3.23 | 0.63 | 0 | 0 | 0 | 0 | 0 | 0 |
| 2.35 | 0.73 | 0 | 4.39 | 0.42 | 0 | 0 | 0 | 0 | 0 | 0 |
| 2.45 | 2.47 | 0 | 3.64 | 0.33 | 0 | 0 | 0 | 0 | 0 | 0 |
| 2.55 | 3.26 | 0.01 | 2.20 | 0.31 | 0 | 0 | 0.01 | 0 | 0 | 0 |
| 2.65 | 2.16 | 0.04 | 1.26 | 0.34 | 0 | 0 | 0.13 | 0 | 0 | 0 |
| 2.75 | 1.52 | 0.14 | 0.77 | 0.40 | 0 | 0.26 | 0.49 | 0 | 0 | 0.08 |
| 2.85 | 1.46 | 0.32 | 0.42 | 0.46 | 0 | 1.11 | 1.38 | 0 | 0 | 0.41 |
| 2.95 | 1.33 | 0.47 | 0.32 | 0.53 | 0 | 3.55 | 3.28 | 0 | 0.01 | 1.10 |
| 3.05 | 1.17 | 0.56 | 0.30 | 0.68 | 0 | 5.20 | 5.69 | 0 | 0.11 | 1.52 |
| 3.15 | 1.08 | 0.60 | 0.44 | 0.85 | 0 | 4.93 | 6.67 | 0 | 0.36 | 1.70 |
| 3.25 | 1.01 | 0.87 | 0.64 | 0.99 | 0.02 | 4.17 | 5.03 | 0 | 0.96 | 1.45 |
| 3.35 | 0.91 | 1.20 | 0.76 | 1.13 | 0.10 | 3.12 | 2.65 | 0 | 1.76 | 0.93 |
| 3.45 | 0.84 | 1.35 | 0.88 | 1.28 | 0.34 | 2.80 | 1.18 | 0 | 2.01 | 0.62 |
| 3.55 | 0.77 | 1.34 | 0.80 | 1.27 | 0.80 | 2.15 | 0.60 | 0 | 2.11 | 0.63 |
| 3.65 | 0.77 | 1.21 | 0.80 | 1.25 | 1.17 | 1.14 | 0.46 | 0 | 1.78 | 0.83 |
| 3.75 | 0.79 | 1.11 | 0.79 | 1.17 | 1.53 | 0.26 | 0.48 | 0 | 2.02 | 1.23 |
| 3.85 | 0.81 | 1.10 | 0.87 | 1.15 | 1.59 | 0.07 | 0.58 | 0 | 2.07 | 1.36 |
| 3.95 | 0.74 | 1.23 | 0.87 | 1.11 | 1.14 | 0.01 | 0.57 | 0 | 2.06 | 1.39 |
| 4.05 | 0.64 | 1.41 | 0.96 | 1.19 | 1.23 | 0 | 0.53 | 0 | 1.31 | 1.33 |
| 4.15 | 0.63 | 1.45 | 1.01 | 1.40 | 1.26 | 0 | 0.45 | 0 | 0.74 | 1.16 |
| 4.25 | 0.71 | 1.35 | 1.15 | 1.60 | 1.54 | 0 | 0.29 | 0.03 | 0.51 | 1.12 |
| 4.35 | 0.82 | 1.11 | 1.19 | 1.53 | 1.66 | 0 | 0.20 | 0.20 | 0.58 | 1.16 |
| 4.45 | 0.91 | 0.93 | 1.19 | 1.21 | 1.74 | 0 | 0.18 | 0.69 | 0.85 | 1.13 |
| 4.55 | 0.91 | 0.83 | 1.16 | 0.91 | 1.36 | 0 | 0.19 | 1.58 | 1.29 | 1.17 |
| 4.65 | 0.95 | 0.82 | 1.16 | 0.74 | 1.14 | 0 | 0.27 | 2.65 | 1.55 | 1.12 |
| 4.75 | 1.03 | 0.79 | 1.07 | 0.74 | 1.50 | 0.02 | 0.39 | 4.12 | 1.57 | 1.18 |
| 4.85 | 1.22 | 0.86 | 0.96 | 0.76 | 1.76 | 0.08 | 0.54 | 3.77 | 1.45 | 1.17 |
| 4.95 | 1.35 | 1.04 | 0.88 | 0.77 | 1.44 | 0.18 | 0.73 | 3.56 | 1.12 | 1.15 |
| 5.05 | 1.37 | 1.20 | 0.77 | 0.68 | 0.81 | 0.30 | 0.82 | 2.43 | 0.90 | 1.06 |
| 5.15 | 1.32 | 1.23 | 0.76 | 0.65 | 0.44 | 0.55 | 0.78 | 2.42 | 0.90 | 1.16 |
| 5.25 | 1.25 | 1.16 | 0.92 | 0.62 | 0.63 | 0.64 | 0.76 | 2.60 | 0.97 | 1.24 |
| 5.35 | 1.16 | 1.06 | 0.98 | 0.65 | 1.10 | 0.80 | 0.77 | 3.32 | 0.85 | 1.22 |
| 5.45 | 1.11 | 0.98 | 1.07 | 0.71 | 1.47 | 1.03 | 0.77 | 3.40 | 0.71 | 1.16 |
| 5.55 | 1.05 | 0.96 | 1.09 | 0.79 | 1.47 | 1.13 | 0.77 | 3.71 | 0.47 | 0.99 |
| 5.65 | 1.00 | 0.99 | 1.05 | 0.89 | 1.44 | 1.37 | 0.76 | 4.07 | 0.24 | 0.93 |
| 5.75 | 0.99 | 0.96 | 0.86 | 0.99 | 1.38 | 1.47 | 0.84 | 3.39 | 0.18 | 0.95 |
| 5.85 | 0.97 | 0.89 | 0.71 | 1.04 | 1.27 | 1.56 | 1.03 | 3.63 | 0.27 | 1.00 |
| 5.95 | 0.94 | 0.85 | 0.63 | 1.11 | 1.11 | 1.55 | 1.18 | 2.21 | 0.42 | 1.09 |

At 1200 K:

| r (Å) | O–O | O–P | O–Ca | O–Cu | P–P | P–Ca | P–Cu | Ca–Ca | Ca–Cu | Cu–Cu |
| --- | --- | --- | --- | --- | --- | --- | --- | --- | --- | --- |
| 1.35 | 0 | 0.04 | 0 | 0 | 0 | 0 | 0 | 0 | 0 | 0 |
| 1.45 | 0 | 5.17 | 0 | 0 | 0 | 0 | 0 | 0 | 0 | 0 |
| 1.55 | 0 | 15.54 | 0 | 0 | 0 | 0 | 0 | 0 | 0 | 0 |
| 1.65 | 0 | 4.14 | 0 | 0.02 | 0 | 0 | 0 | 0 | 0 | 0 |
| 1.75 | 0 | 0.23 | 0 | 0.73 | 0 | 0 | 0 | 0 | 0 | 0 |
| 1.85 | 0 | 0.01 | 0 | 3.54 | 0 | 0 | 0 | 0 | 0 | 0 |
| 1.95 | 0 | 0 | 0.02 | 4.94 | 0 | 0 | 0 | 0 | 0 | 0 |
| 2.05 | 0 | 0 | 0.38 | 3.54 | 0 | 0 | 0 | 0 | 0 | 0 |
| 2.15 | 0.01 | 0 | 1.54 | 1.84 | 0 | 0 | 0 | 0 | 0 | 0 |
| 2.25 | 0.11 | 0 | 3.16 | 0.90 | 0 | 0 | 0 | 0 | 0 | 0 |
| 2.35 | 0.83 | 0 | 3.88 | 0.49 | 0 | 0 | 0 | 0 | 0 | 0 |
| 2.45 | 2.43 | 0 | 3.24 | 0.37 | 0 | 0 | 0 | 0 | 0 | 0 |
| 2.55 | 3.04 | 0.01 | 2.21 | 0.35 | 0 | 0 | 0.04 | 0 | 0 | 0 |
| 2.65 | 2.22 | 0.06 | 1.30 | 0.37 | 0 | 0.05 | 0.17 | 0 | 0 | 0.03 |
| 2.75 | 1.59 | 0.16 | 0.81 | 0.41 | 0 | 0.29 | 0.59 | 0 | 0 | 0.16 |
| 2.85 | 1.38 | 0.30 | 0.64 | 0.44 | 0 | 1.43 | 1.39 | 0 | 0.01 | 0.48 |
| 2.95 | 1.33 | 0.47 | 0.48 | 0.57 | 0 | 3.26 | 3.23 | 0 | 0.05 | 0.99 |
| 3.05 | 1.21 | 0.54 | 0.44 | 0.68 | 0 | 4.55 | 5.38 | 0 | 0.18 | 1.32 |
| 3.15 | 1.09 | 0.63 | 0.50 | 0.83 | 0.01 | 4.71 | 6.08 | 0 | 0.44 | 1.43 |
| 3.25 | 0.97 | 0.87 | 0.67 | 0.97 | 0.01 | 4.17 | 4.89 | 0 | 1.06 | 1.40 |
| 3.35 | 0.90 | 1.11 | 0.69 | 1.09 | 0.13 | 3.47 | 2.95 | 0 | 1.59 | 1.13 |
| 3.45 | 0.84 | 1.32 | 0.77 | 1.17 | 0.39 | 2.87 | 1.54 | 0 | 1.87 | 0.87 |
| 3.55 | 0.81 | 1.30 | 0.74 | 1.27 | 0.76 | 2.14 | 0.76 | 0 | 2.04 | 0.83 |
| 3.65 | 0.76 | 1.21 | 0.83 | 1.26 | 1.11 | 1.16 | 0.53 | 0 | 1.90 | 0.97 |
| 3.75 | 0.77 | 1.19 | 0.78 | 1.18 | 1.54 | 0.54 | 0.53 | 0 | 1.82 | 1.11 |
| 3.85 | 0.80 | 1.17 | 0.91 | 1.17 | 1.53 | 0.14 | 0.53 | 0 | 1.94 | 1.30 |
| 3.95 | 0.75 | 1.21 | 0.90 | 1.14 | 1.22 | 0.03 | 0.56 | 0 | 1.81 | 1.25 |
| 4.05 | 0.70 | 1.33 | 1.00 | 1.23 | 1.16 | 0.01 | 0.54 | 0 | 1.39 | 1.23 |
| 4.15 | 0.66 | 1.39 | 1.08 | 1.38 | 1.33 | 0.01 | 0.44 | 0.09 | 0.99 | 1.19 |
| 4.25 | 0.72 | 1.31 | 1.14 | 1.50 | 1.42 | 0 | 0.33 | 0.12 | 0.87 | 1.16 |
| 4.35 | 0.79 | 1.14 | 1.16 | 1.47 | 1.64 | 0 | 0.23 | 0.48 | 0.80 | 1.09 |
| 4.45 | 0.88 | 0.98 | 1.14 | 1.23 | 1.56 | 0 | 0.22 | 0.62 | 1.02 | 1.11 |
| 4.55 | 0.91 | 0.86 | 1.12 | 0.98 | 1.39 | 0 | 0.24 | 1.50 | 1.16 | 1.15 |
| 4.65 | 0.95 | 0.81 | 1.13 | 0.80 | 1.27 | 0.01 | 0.31 | 2.58 | 1.32 | 1.12 |
| 4.75 | 1.06 | 0.82 | 1.09 | 0.76 | 1.35 | 0.09 | 0.42 | 3.02 | 1.39 | 1.12 |
| 4.85 | 1.19 | 0.93 | 0.99 | 0.77 | 1.64 | 0.12 | 0.52 | 3.51 | 1.21 | 1.19 |
| 4.95 | 1.30 | 1.01 | 0.92 | 0.73 | 1.49 | 0.22 | 0.67 | 3.54 | 1.12 | 1.19 |
| 5.05 | 1.34 | 1.14 | 0.82 | 0.71 | 1.00 | 0.40 | 0.71 | 3.03 | 1.03 | 1.16 |
| 5.15 | 1.32 | 1.19 | 0.79 | 0.69 | 0.66 | 0.51 | 0.74 | 2.79 | 0.90 | 1.18 |
| 5.25 | 1.26 | 1.14 | 0.82 | 0.65 | 0.72 | 0.80 | 0.71 | 2.76 | 0.93 | 1.19 |
| 5.35 | 1.18 | 1.07 | 0.96 | 0.69 | 0.94 | 0.81 | 0.78 | 3.28 | 0.80 | 1.15 |
| 5.45 | 1.11 | 1.01 | 1.01 | 0.71 | 1.30 | 0.90 | 0.77 | 3.42 | 0.71 | 1.10 |
| 5.55 | 1.07 | 0.98 | 1.02 | 0.79 | 1.39 | 1.01 | 0.80 | 3.48 | 0.56 | 1.08 |
| 5.65 | 1.02 | 1.00 | 0.98 | 0.87 | 1.44 | 1.29 | 0.86 | 3.57 | 0.36 | 0.98 |
| 5.75 | 1.00 | 0.96 | 0.89 | 0.93 | 1.38 | 1.47 | 0.91 | 3.48 | 0.27 | 0.95 |
| 5.85 | 0.98 | 0.90 | 0.75 | 1.03 | 1.32 | 1.44 | 0.99 | 2.96 | 0.29 | 0.98 |
| 5.95 | 0.94 | 0.90 | 0.75 | 1.09 | 1.21 | 1.55 | 1.15 | 2.44 | 0.43 | 1.11 |

At 1500 K:

| r (Å) | O–O | O–P | O–Ca | O–Cu | P–P | P–Ca | P–Cu | Ca–Ca | Ca–Cu | Cu–Cu |
| --- | --- | --- | --- | --- | --- | --- | --- | --- | --- | --- |
| 1.35 | 0 | 0.09 | 0 | 0 | 0 | 0 | 0 | 0 | 0 | 0 |
| 1.45 | 0 | 5.65 | 0 | 0 | 0 | 0 | 0 | 0 | 0 | 0 |
| 1.55 | 0 | 14.21 | 0 | 0 | 0 | 0 | 0 | 0 | 0 | 0 |
| 1.65 | 0 | 4.87 | 0 | 0.06 | 0 | 0 | 0 | 0 | 0 | 0 |
| 1.75 | 0 | 0.41 | 0 | 0.97 | 0 | 0 | 0 | 0 | 0 | 0 |
| 1.85 | 0 | 0.02 | 0 | 3.43 | 0 | 0 | 0 | 0 | 0 | 0 |
| 1.95 | 0 | 0 | 0.04 | 4.45 | 0 | 0 | 0 | 0 | 0 | 0 |
| 2.05 | 0 | 0 | 0.53 | 3.39 | 0 | 0 | 0 | 0 | 0 | 0 |
| 2.15 | 0.02 | 0 | 1.63 | 1.95 | 0 | 0 | 0 | 0 | 0 | 0 |
| 2.25 | 0.19 | 0 | 3.04 | 1.07 | 0 | 0 | 0 | 0 | 0 | 0 |
| 2.35 | 0.97 | 0 | 3.54 | 0.62 | 0 | 0 | 0 | 0 | 0 | 0 |
| 2.45 | 2.32 | 0.01 | 2.80 | 0.45 | 0 | 0 | 0.02 | 0 | 0 | 0 |
| 2.55 | 2.85 | 0.02 | 2.18 | 0.40 | 0 | 0.01 | 0.06 | 0 | 0 | 0.01 |
| 2.65 | 2.23 | 0.09 | 1.44 | 0.41 | 0 | 0.07 | 0.24 | 0 | 0 | 0.07 |
| 2.75 | 1.63 | 0.18 | 0.97 | 0.41 | 0 | 0.56 | 0.66 | 0 | 0.01 | 0.23 |
| 2.85 | 1.39 | 0.32 | 0.72 | 0.51 | 0 | 1.48 | 1.60 | 0 | 0.01 | 0.58 |
| 2.95 | 1.36 | 0.42 | 0.62 | 0.60 | 0 | 2.95 | 3.33 | 0 | 0.09 | 0.93 |
| 3.05 | 1.17 | 0.52 | 0.57 | 0.69 | 0 | 4.27 | 4.98 | 0 | 0.20 | 1.27 |
| 3.15 | 1.06 | 0.61 | 0.63 | 0.77 | 0.01 | 4.61 | 5.53 | 0 | 0.64 | 1.31 |
| 3.25 | 0.96 | 0.82 | 0.69 | 0.94 | 0.05 | 4.30 | 4.68 | 0 | 1.02 | 1.38 |
| 3.35 | 0.89 | 1.02 | 0.68 | 1.04 | 0.12 | 3.36 | 3.14 | 0 | 1.68 | 1.13 |
| 3.45 | 0.82 | 1.20 | 0.77 | 1.13 | 0.29 | 2.84 | 1.87 | 0 | 1.76 | 0.98 |
| 3.55 | 0.78 | 1.23 | 0.76 | 1.22 | 0.66 | 1.95 | 0.98 | 0 | 1.98 | 0.90 |
| 3.65 | 0.79 | 1.26 | 0.79 | 1.24 | 1.15 | 1.39 | 0.69 | 0 | 1.76 | 0.98 |
| 3.75 | 0.80 | 1.24 | 0.79 | 1.19 | 1.34 | 0.65 | 0.57 | 0 | 1.86 | 1.12 |
| 3.85 | 0.80 | 1.22 | 0.84 | 1.20 | 1.51 | 0.25 | 0.54 | 0 | 1.75 | 1.19 |
| 3.95 | 0.78 | 1.29 | 0.84 | 1.18 | 1.30 | 0.14 | 0.47 | 0 | 1.65 | 1.14 |
| 4.05 | 0.72 | 1.40 | 0.97 | 1.22 | 1.38 | 0.03 | 0.50 | 0.03 | 1.34 | 1.14 |
| 4.15 | 0.70 | 1.37 | 1.06 | 1.33 | 1.36 | 0.01 | 0.40 | 0.12 | 1.02 | 1.19 |
| 4.25 | 0.75 | 1.29 | 1.07 | 1.44 | 1.34 | 0 | 0.33 | 0.06 | 0.94 | 1.09 |
| 4.35 | 0.80 | 1.16 | 1.16 | 1.41 | 1.48 | 0.01 | 0.27 | 0.29 | 0.95 | 1.01 |
| 4.45 | 0.84 | 1.00 | 1.19 | 1.22 | 1.49 | 0.01 | 0.22 | 1.00 | 0.94 | 1.10 |
| 4.55 | 0.89 | 0.89 | 1.15 | 1.03 | 1.48 | 0.01 | 0.24 | 1.85 | 1.20 | 1.10 |
| 4.65 | 0.96 | 0.82 | 1.03 | 0.88 | 1.24 | 0.03 | 0.29 | 2.32 | 1.25 | 1.18 |
| 4.75 | 1.07 | 0.83 | 1.08 | 0.79 | 1.44 | 0.06 | 0.36 | 3.25 | 1.26 | 1.25 |
| 4.85 | 1.18 | 0.90 | 1.01 | 0.74 | 1.47 | 0.13 | 0.49 | 2.87 | 1.24 | 1.22 |
| 4.95 | 1.27 | 1.02 | 0.95 | 0.72 | 1.44 | 0.20 | 0.59 | 3.53 | 1.17 | 1.28 |
| 5.05 | 1.32 | 1.11 | 0.91 | 0.70 | 1.18 | 0.35 | 0.70 | 3.31 | 0.96 | 1.25 |
| 5.15 | 1.32 | 1.17 | 0.85 | 0.68 | 0.97 | 0.64 | 0.68 | 3.26 | 1.01 | 1.28 |
| 5.25 | 1.28 | 1.11 | 0.85 | 0.71 | 0.95 | 0.64 | 0.76 | 3.33 | 0.86 | 1.27 |
| 5.35 | 1.18 | 1.07 | 0.87 | 0.71 | 1.08 | 0.80 | 0.74 | 2.98 | 0.81 | 1.18 |
| 5.45 | 1.11 | 1.01 | 0.95 | 0.72 | 1.21 | 0.98 | 0.80 | 3.66 | 0.74 | 1.07 |
| 5.55 | 1.08 | 1.00 | 0.91 | 0.79 | 1.29 | 1.10 | 0.85 | 3.16 | 0.58 | 1.01 |
| 5.65 | 1.02 | 1.00 | 0.94 | 0.86 | 1.31 | 1.22 | 0.90 | 3.34 | 0.43 | 0.98 |
| 5.75 | 0.98 | 0.96 | 0.87 | 0.93 | 1.29 | 1.29 | 1.02 | 3.22 | 0.39 | 0.99 |
| 5.85 | 0.95 | 0.92 | 0.86 | 1.00 | 1.22 | 1.39 | 1.09 | 2.61 | 0.37 | 0.99 |
| 5.95 | 0.93 | 0.91 | 0.82 | 1.09 | 1.13 | 1.45 | 1.22 | 2.37 | 0.46 | 1.01 |

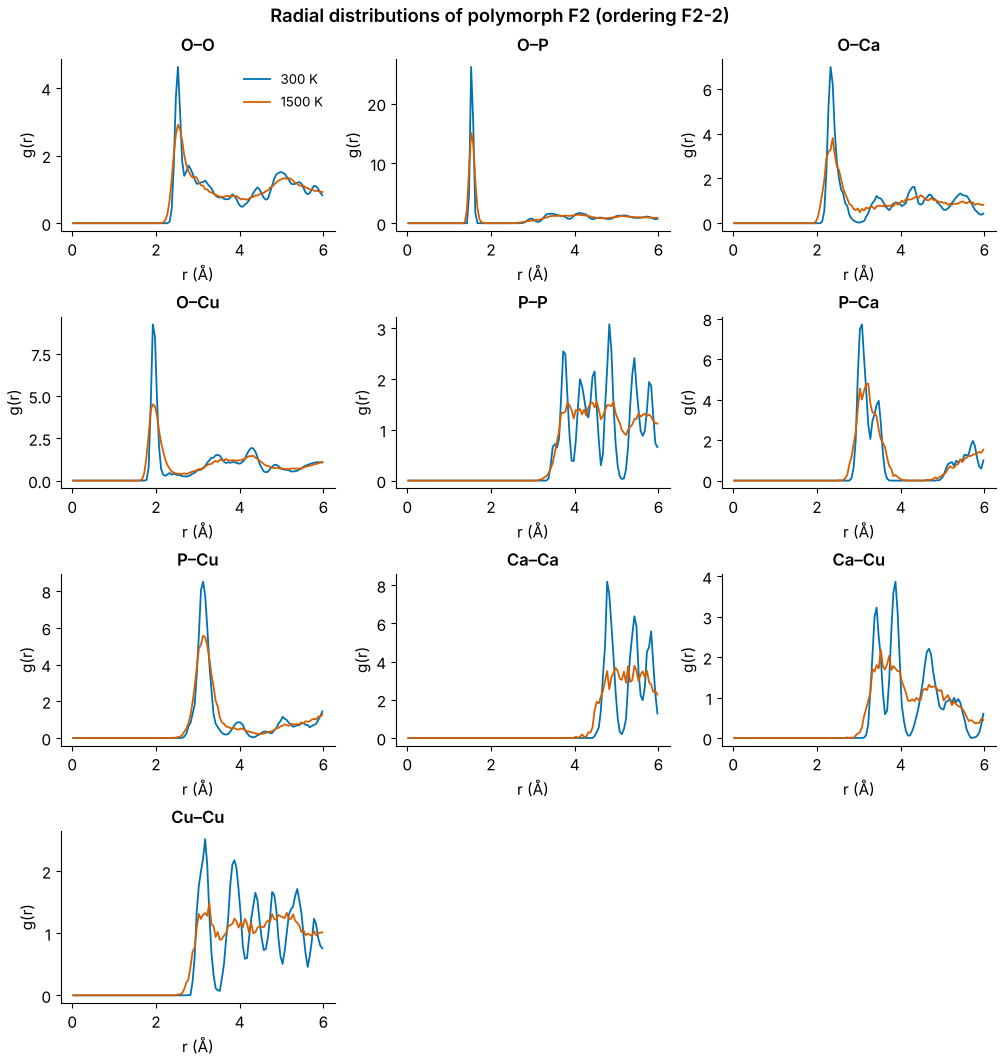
The radial distribution of each pair of elements in polymorph F2 (ordering F2-2), at 300 and 1500 K.

The number of neighbours is the integral of 4πr²ρ g(r) out to the minimum after the first peak, on the finer steps. A peak under 0.8 doesn't count, and a pair is left out unless g(r), smoothed, then falls to under 1 and under 0.6 of the peak within the range gathered.

| T (K) | Pair | Peak (Å) | Height | Minimum (Å) | Of the second round the first | Of the first round the second |
| --- | --- | --- | --- | --- | --- | --- |
| 300 | O–O | 2.53 | 4.6 | 4.10 | 14.03 | 14.03 |
| 600 | O–O | 2.53 | 3.8 | 4.10 | 14.03 | 14.03 |
| 900 | O–O | 2.53 | 3.4 | 4.15 | 14.30 | 14.30 |
| 1200 | O–O | 2.53 | 3.1 | 4.15 | 14.21 | 14.21 |
| 1500 | O–O | 2.53 | 2.9 | 4.15 | 14.14 | 14.14 |
| 300 | O–P | 1.53 | 26.1 | 1.85 | 1.00 | 4.00 |
| 600 | O–P | 1.53 | 21.2 | 1.95 | 1.00 | 4.00 |
| 900 | O–P | 1.53 | 18.6 | 2.00 | 1.00 | 4.00 |
| 1200 | O–P | 1.53 | 16.6 | 2.10 | 1.00 | 4.00 |
| 1500 | O–P | 1.53 | 15.1 | 2.15 | 1.00 | 4.00 |
| 300 | O–Ca | 2.33 | 7.0 | 3.05 | 0.44 | 7.01 |
| 600 | O–Ca | 2.33 | 5.3 | 3.00 | 0.44 | 6.96 |
| 900 | O–Ca | 2.33 | 4.7 | 3.05 | 0.44 | 7.09 |
| 1200 | O–Ca | 2.33 | 4.0 | 3.05 | 0.44 | 7.08 |
| 1500 | O–Ca | 2.38 | 3.8 | 3.05 | 0.44 | 7.03 |
| 300 | O–Cu | 1.93 | 9.2 | 2.75 | 1.50 | 4.79 |
| 600 | O–Cu | 1.93 | 6.9 | 2.60 | 1.42 | 4.55 |
| 900 | O–Cu | 1.93 | 5.9 | 2.55 | 1.40 | 4.47 |
| 1200 | O–Cu | 1.93 | 5.0 | 2.60 | 1.42 | 4.54 |
| 1500 | O–Cu | 1.93 | 4.5 | 2.65 | 1.45 | 4.64 |
| 300 | P–P | 3.73 | 2.5 | 4.00 | 1.56 | 1.56 |
| 600 | P–P | 3.78 | 1.9 | 4.00 | 1.58 | 1.58 |
| 600 | P–Ca | 3.03 | 6.0 | 4.00 | 1.25 | 5.00 |
| 900 | P–Ca | 3.08 | 5.3 | 4.15 | 1.25 | 5.00 |
| 1200 | P–Ca | 3.18 | 4.8 | 4.35 | 1.25 | 5.00 |
| 1500 | P–Ca | 3.23 | 4.8 | 4.30 | 1.25 | 5.00 |
| 300 | P–Cu | 3.12 | 8.5 | 4.35 | 6.76 | 5.41 |
| 600 | P–Cu | 3.12 | 7.3 | 4.40 | 6.79 | 5.43 |
| 900 | P–Cu | 3.12 | 6.9 | 4.50 | 6.85 | 5.48 |
| 1200 | P–Cu | 3.18 | 6.1 | 4.45 | 6.81 | 5.45 |
| 1500 | P–Cu | 3.12 | 5.6 | 4.50 | 6.84 | 5.47 |
| 300 | Ca–Ca | 4.78 | 8.2 | 5.15 | 2.00 | 2.00 |
| 300 | Ca–Cu | 3.43 | 3.2 | 3.65 | 2.01 | 0.40 |
| 900 | Ca–Cu | 3.58 | 2.2 | 4.30 | 5.10 | 1.02 |
| 1200 | Ca–Cu | 3.58 | 2.3 | 4.35 | 5.27 | 1.05 |
| 1500 | Ca–Cu | 3.53 | 2.2 | 4.30 | 4.98 | 1.00 |
| 300 | Cu–Cu | 3.18 | 2.5 | 3.50 | 1.61 | 1.61 |
| 600 | Cu–Cu | 3.12 | 2.0 | 3.50 | 1.62 | 1.62 |
| 900 | Cu–Cu | 3.12 | 1.8 | 3.50 | 1.63 | 1.63 |

#### Vibrational spectra

Each element's spectrum is the power of the Fourier transform of its velocities, in overlapping windows of 4 ps, with the frequencies corrected for the time step. For comparison the 1404 harmonic modes of the same box were found at 0 K by finite displacements, up to 35.6 THz, and none is imaginary beyond 0.3i THz. The difference between the two is from expansion and anharmonic motion.

The spectrum of O in 1/THz, smoothed by a Gaussian of σ = 0.45 THz, up to 40.9 THz and without the empty rows:

| THz | Harmonic | 300 K | 600 K | 900 K | 1200 K | 1500 K |
| --- | --- | --- | --- | --- | --- | --- |
| 0.38 | 0.001 | 0.001 | 0.000 | 0.000 | 0.001 | 0.001 |
| 1.12 | 0.002 | 0.003 | 0.003 | 0.003 | 0.004 | 0.005 |
| 1.88 | 0.010 | 0.010 | 0.011 | 0.011 | 0.014 | 0.015 |
| 2.62 | 0.017 | 0.019 | 0.019 | 0.020 | 0.022 | 0.025 |
| 3.38 | 0.025 | 0.028 | 0.029 | 0.030 | 0.032 | 0.034 |
| 4.12 | 0.036 | 0.036 | 0.037 | 0.039 | 0.041 | 0.042 |
| 4.88 | 0.043 | 0.043 | 0.044 | 0.046 | 0.050 | 0.049 |
| 5.62 | 0.048 | 0.051 | 0.050 | 0.051 | 0.054 | 0.053 |
| 6.38 | 0.047 | 0.050 | 0.054 | 0.056 | 0.060 | 0.059 |
| 7.12 | 0.058 | 0.061 | 0.064 | 0.063 | 0.064 | 0.062 |
| 7.88 | 0.066 | 0.064 | 0.061 | 0.056 | 0.054 | 0.053 |
| 8.62 | 0.044 | 0.041 | 0.041 | 0.040 | 0.040 | 0.040 |
| 9.38 | 0.025 | 0.027 | 0.032 | 0.034 | 0.035 | 0.034 |
| 10.12 | 0.029 | 0.031 | 0.035 | 0.034 | 0.034 | 0.031 |
| 10.88 | 0.041 | 0.041 | 0.040 | 0.036 | 0.034 | 0.032 |
| 11.62 | 0.055 | 0.049 | 0.045 | 0.040 | 0.039 | 0.040 |
| 12.38 | 0.054 | 0.047 | 0.046 | 0.043 | 0.044 | 0.045 |
| 13.12 | 0.046 | 0.041 | 0.041 | 0.039 | 0.040 | 0.039 |
| 13.88 | 0.018 | 0.020 | 0.024 | 0.026 | 0.030 | 0.031 |
| 14.62 | 0.010 | 0.019 | 0.026 | 0.029 | 0.031 | 0.032 |
| 15.38 | 0.043 | 0.041 | 0.039 | 0.037 | 0.035 | 0.036 |
| 16.12 | 0.040 | 0.039 | 0.037 | 0.038 | 0.039 | 0.043 |
| 16.88 | 0.042 | 0.048 | 0.047 | 0.050 | 0.049 | 0.052 |
| 17.62 | 0.048 | 0.049 | 0.049 | 0.050 | 0.051 | 0.049 |
| 18.38 | 0.045 | 0.045 | 0.050 | 0.049 | 0.049 | 0.045 |
| 19.12 | 0.055 | 0.053 | 0.050 | 0.044 | 0.039 | 0.034 |
| 19.88 | 0.053 | 0.044 | 0.033 | 0.027 | 0.023 | 0.019 |
| 20.62 | 0.023 | 0.016 | 0.013 | 0.012 | 0.011 | 0.010 |
| 21.38 | 0.002 | 0.004 | 0.005 | 0.006 | 0.006 | 0.007 |
| 22.12 | 0.000 | 0.002 | 0.003 | 0.004 | 0.005 | 0.005 |
| 22.88 | 0.000 | 0.001 | 0.002 | 0.003 | 0.004 | 0.005 |
| 23.62 | 0.000 | 0.001 | 0.002 | 0.003 | 0.004 | 0.005 |
| 24.38 | 0.000 | 0.001 | 0.002 | 0.003 | 0.004 | 0.005 |
| 25.12 | 0.000 | 0.001 | 0.002 | 0.003 | 0.005 | 0.007 |
| 25.88 | 0.000 | 0.001 | 0.003 | 0.005 | 0.007 | 0.010 |
| 26.62 | 0.000 | 0.002 | 0.005 | 0.009 | 0.013 | 0.017 |
| 27.38 | 0.004 | 0.009 | 0.016 | 0.023 | 0.026 | 0.030 |
| 28.12 | 0.024 | 0.034 | 0.040 | 0.045 | 0.042 | 0.041 |
| 28.88 | 0.063 | 0.060 | 0.050 | 0.049 | 0.042 | 0.040 |
| 29.62 | 0.050 | 0.046 | 0.039 | 0.040 | 0.034 | 0.032 |
| 30.38 | 0.036 | 0.036 | 0.033 | 0.032 | 0.027 | 0.026 |
| 31.12 | 0.032 | 0.028 | 0.026 | 0.024 | 0.022 | 0.022 |
| 31.88 | 0.024 | 0.022 | 0.020 | 0.021 | 0.020 | 0.020 |
| 32.62 | 0.020 | 0.019 | 0.020 | 0.022 | 0.019 | 0.016 |
| 33.38 | 0.021 | 0.020 | 0.020 | 0.016 | 0.014 | 0.011 |
| 34.12 | 0.021 | 0.015 | 0.012 | 0.009 | 0.007 | 0.007 |
| 34.88 | 0.010 | 0.007 | 0.005 | 0.004 | 0.004 | 0.004 |
| 35.62 | 0.003 | 0.002 | 0.002 | 0.002 | 0.002 | 0.002 |
| 36.38 | 0.000 | 0.001 | 0.001 | 0.001 | 0.001 | 0.002 |
| 37.12 | 0.000 | 0.000 | 0.001 | 0.001 | 0.001 | 0.001 |
| 37.88 | 0.000 | 0.000 | 0.000 | 0.001 | 0.001 | 0.001 |
| 38.62 | 0.000 | 0.000 | 0.000 | 0.000 | 0.001 | 0.001 |
| 39.38 | 0.000 | 0.000 | 0.000 | 0.000 | 0.000 | 0.001 |

The spectrum of P in 1/THz, smoothed by a Gaussian of σ = 0.45 THz, up to 40.9 THz and without the empty rows:

| THz | Harmonic | 300 K | 600 K | 900 K | 1200 K | 1500 K |
| --- | --- | --- | --- | --- | --- | --- |
| 0.38 | 0.002 | 0.001 | 0.000 | 0.001 | 0.001 | 0.001 |
| 1.12 | 0.004 | 0.006 | 0.004 | 0.005 | 0.007 | 0.007 |
| 1.88 | 0.016 | 0.016 | 0.017 | 0.017 | 0.020 | 0.020 |
| 2.62 | 0.024 | 0.026 | 0.026 | 0.026 | 0.029 | 0.030 |
| 3.38 | 0.030 | 0.034 | 0.034 | 0.035 | 0.037 | 0.036 |
| 4.12 | 0.040 | 0.040 | 0.040 | 0.041 | 0.042 | 0.040 |
| 4.88 | 0.042 | 0.041 | 0.042 | 0.043 | 0.045 | 0.043 |
| 5.62 | 0.041 | 0.043 | 0.041 | 0.040 | 0.042 | 0.041 |
| 6.38 | 0.032 | 0.035 | 0.036 | 0.037 | 0.039 | 0.040 |
| 7.12 | 0.035 | 0.037 | 0.040 | 0.040 | 0.041 | 0.042 |
| 7.88 | 0.041 | 0.041 | 0.041 | 0.037 | 0.037 | 0.038 |
| 8.62 | 0.030 | 0.029 | 0.031 | 0.029 | 0.029 | 0.030 |
| 9.38 | 0.022 | 0.023 | 0.026 | 0.026 | 0.026 | 0.026 |
| 10.12 | 0.025 | 0.025 | 0.027 | 0.026 | 0.026 | 0.023 |
| 10.88 | 0.032 | 0.032 | 0.031 | 0.027 | 0.024 | 0.020 |
| 11.62 | 0.041 | 0.035 | 0.028 | 0.023 | 0.020 | 0.017 |
| 12.38 | 0.030 | 0.024 | 0.020 | 0.017 | 0.017 | 0.016 |
| 13.12 | 0.016 | 0.015 | 0.015 | 0.014 | 0.015 | 0.015 |
| 13.88 | 0.005 | 0.007 | 0.010 | 0.011 | 0.013 | 0.013 |
| 14.62 | 0.004 | 0.009 | 0.012 | 0.014 | 0.015 | 0.017 |
| 15.38 | 0.026 | 0.025 | 0.024 | 0.024 | 0.024 | 0.026 |
| 16.12 | 0.032 | 0.033 | 0.033 | 0.035 | 0.038 | 0.043 |
| 16.88 | 0.038 | 0.046 | 0.047 | 0.050 | 0.051 | 0.055 |
| 17.62 | 0.042 | 0.044 | 0.045 | 0.046 | 0.048 | 0.048 |
| 18.38 | 0.037 | 0.038 | 0.043 | 0.042 | 0.043 | 0.040 |
| 19.12 | 0.043 | 0.042 | 0.041 | 0.037 | 0.034 | 0.029 |
| 19.88 | 0.041 | 0.035 | 0.026 | 0.022 | 0.019 | 0.017 |
| 20.62 | 0.017 | 0.013 | 0.010 | 0.010 | 0.010 | 0.010 |
| 21.38 | 0.001 | 0.003 | 0.004 | 0.005 | 0.006 | 0.007 |
| 22.12 | 0.000 | 0.001 | 0.003 | 0.004 | 0.005 | 0.006 |
| 22.88 | 0.000 | 0.001 | 0.002 | 0.004 | 0.005 | 0.006 |
| 23.62 | 0.000 | 0.001 | 0.002 | 0.004 | 0.005 | 0.007 |
| 24.38 | 0.000 | 0.001 | 0.003 | 0.004 | 0.006 | 0.008 |
| 25.12 | 0.000 | 0.001 | 0.003 | 0.005 | 0.008 | 0.010 |
| 25.88 | 0.000 | 0.002 | 0.005 | 0.007 | 0.011 | 0.015 |
| 26.62 | 0.000 | 0.003 | 0.008 | 0.014 | 0.020 | 0.024 |
| 27.38 | 0.006 | 0.014 | 0.021 | 0.030 | 0.033 | 0.035 |
| 28.12 | 0.028 | 0.035 | 0.039 | 0.045 | 0.043 | 0.044 |
| 28.88 | 0.047 | 0.046 | 0.044 | 0.047 | 0.046 | 0.050 |
| 29.62 | 0.045 | 0.049 | 0.052 | 0.057 | 0.054 | 0.055 |
| 30.38 | 0.062 | 0.068 | 0.066 | 0.064 | 0.056 | 0.055 |
| 31.12 | 0.074 | 0.067 | 0.062 | 0.058 | 0.053 | 0.053 |
| 31.88 | 0.063 | 0.059 | 0.054 | 0.056 | 0.053 | 0.052 |
| 32.62 | 0.056 | 0.055 | 0.056 | 0.058 | 0.051 | 0.043 |
| 33.38 | 0.061 | 0.058 | 0.055 | 0.045 | 0.037 | 0.029 |
| 34.12 | 0.061 | 0.044 | 0.034 | 0.024 | 0.020 | 0.017 |
| 34.88 | 0.028 | 0.019 | 0.015 | 0.011 | 0.009 | 0.009 |
| 35.62 | 0.009 | 0.006 | 0.005 | 0.005 | 0.004 | 0.005 |
| 36.38 | 0.001 | 0.001 | 0.002 | 0.002 | 0.003 | 0.003 |
| 37.12 | 0.000 | 0.001 | 0.001 | 0.002 | 0.002 | 0.002 |
| 37.88 | 0.000 | 0.000 | 0.001 | 0.001 | 0.001 | 0.001 |
| 38.62 | 0.000 | 0.000 | 0.001 | 0.001 | 0.001 | 0.001 |
| 39.38 | 0.000 | 0.000 | 0.000 | 0.001 | 0.001 | 0.001 |
| 40.12 | 0.000 | 0.000 | 0.000 | 0.000 | 0.001 | 0.001 |
| 40.88 | 0.000 | 0.000 | 0.000 | 0.000 | 0.000 | 0.001 |

The spectrum of Ca in 1/THz, smoothed by a Gaussian of σ = 0.45 THz, up to 40.9 THz and without the empty rows:

| THz | Harmonic | 300 K | 600 K | 900 K | 1200 K | 1500 K |
| --- | --- | --- | --- | --- | --- | --- |
| 0.38 | 0.003 | 0.002 | 0.001 | 0.001 | 0.001 | 0.003 |
| 1.12 | 0.006 | 0.008 | 0.007 | 0.009 | 0.012 | 0.016 |
| 1.88 | 0.024 | 0.026 | 0.028 | 0.032 | 0.040 | 0.045 |
| 2.62 | 0.043 | 0.047 | 0.047 | 0.054 | 0.061 | 0.073 |
| 3.38 | 0.063 | 0.069 | 0.075 | 0.085 | 0.094 | 0.105 |
| 4.12 | 0.098 | 0.100 | 0.109 | 0.118 | 0.126 | 0.130 |
| 4.88 | 0.124 | 0.129 | 0.128 | 0.140 | 0.148 | 0.140 |
| 5.62 | 0.136 | 0.151 | 0.146 | 0.149 | 0.158 | 0.148 |
| 6.38 | 0.143 | 0.148 | 0.157 | 0.155 | 0.155 | 0.153 |
| 7.12 | 0.152 | 0.147 | 0.164 | 0.149 | 0.139 | 0.137 |
| 7.88 | 0.162 | 0.157 | 0.147 | 0.128 | 0.109 | 0.104 |
| 8.62 | 0.134 | 0.113 | 0.099 | 0.090 | 0.077 | 0.073 |
| 9.38 | 0.065 | 0.060 | 0.059 | 0.061 | 0.055 | 0.052 |
| 10.12 | 0.046 | 0.046 | 0.044 | 0.044 | 0.041 | 0.038 |
| 10.88 | 0.039 | 0.040 | 0.036 | 0.033 | 0.030 | 0.026 |
| 11.62 | 0.040 | 0.036 | 0.028 | 0.022 | 0.020 | 0.019 |
| 12.38 | 0.022 | 0.017 | 0.014 | 0.013 | 0.013 | 0.013 |
| 13.12 | 0.007 | 0.007 | 0.008 | 0.009 | 0.009 | 0.010 |
| 13.88 | 0.002 | 0.003 | 0.005 | 0.006 | 0.007 | 0.007 |
| 14.62 | 0.001 | 0.003 | 0.004 | 0.005 | 0.006 | 0.006 |
| 15.38 | 0.005 | 0.005 | 0.005 | 0.006 | 0.005 | 0.006 |
| 16.12 | 0.004 | 0.004 | 0.004 | 0.004 | 0.004 | 0.005 |
| 16.88 | 0.002 | 0.003 | 0.003 | 0.004 | 0.004 | 0.005 |
| 17.62 | 0.003 | 0.003 | 0.003 | 0.004 | 0.004 | 0.004 |
| 18.38 | 0.002 | 0.002 | 0.002 | 0.002 | 0.003 | 0.003 |
| 19.12 | 0.002 | 0.002 | 0.002 | 0.002 | 0.002 | 0.002 |
| 19.88 | 0.002 | 0.002 | 0.002 | 0.002 | 0.002 | 0.002 |
| 20.62 | 0.001 | 0.001 | 0.001 | 0.001 | 0.001 | 0.001 |
| 21.38 | 0.000 | 0.000 | 0.000 | 0.001 | 0.001 | 0.001 |
| 22.12 | 0.000 | 0.000 | 0.000 | 0.000 | 0.001 | 0.001 |
| 22.88 | 0.000 | 0.000 | 0.000 | 0.000 | 0.000 | 0.001 |
| 23.62 | 0.000 | 0.000 | 0.000 | 0.000 | 0.000 | 0.001 |
| 28.12 | 0.000 | 0.000 | 0.000 | 0.001 | 0.000 | 0.000 |
| 28.88 | 0.001 | 0.001 | 0.000 | 0.000 | 0.000 | 0.000 |

The spectrum of Cu in 1/THz, smoothed by a Gaussian of σ = 0.45 THz, up to 40.9 THz and without the empty rows:

| THz | Harmonic | 300 K | 600 K | 900 K | 1200 K | 1500 K |
| --- | --- | --- | --- | --- | --- | --- |
| 0.38 | 0.004 | 0.003 | 0.001 | 0.002 | 0.003 | 0.006 |
| 1.12 | 0.013 | 0.018 | 0.017 | 0.021 | 0.029 | 0.039 |
| 1.88 | 0.079 | 0.079 | 0.088 | 0.094 | 0.109 | 0.123 |
| 2.62 | 0.156 | 0.158 | 0.155 | 0.160 | 0.166 | 0.175 |
| 3.38 | 0.162 | 0.174 | 0.172 | 0.177 | 0.180 | 0.178 |
| 4.12 | 0.147 | 0.148 | 0.151 | 0.155 | 0.154 | 0.149 |
| 4.88 | 0.122 | 0.128 | 0.130 | 0.132 | 0.133 | 0.125 |
| 5.62 | 0.115 | 0.121 | 0.118 | 0.115 | 0.108 | 0.102 |
| 6.38 | 0.088 | 0.088 | 0.087 | 0.086 | 0.082 | 0.081 |
| 7.12 | 0.067 | 0.067 | 0.069 | 0.070 | 0.069 | 0.067 |
| 7.88 | 0.067 | 0.066 | 0.065 | 0.061 | 0.058 | 0.057 |
| 8.62 | 0.059 | 0.054 | 0.055 | 0.052 | 0.048 | 0.048 |
| 9.38 | 0.045 | 0.040 | 0.044 | 0.042 | 0.040 | 0.038 |
| 10.12 | 0.035 | 0.034 | 0.037 | 0.036 | 0.034 | 0.030 |
| 10.88 | 0.037 | 0.037 | 0.036 | 0.032 | 0.027 | 0.023 |
| 11.62 | 0.046 | 0.037 | 0.029 | 0.023 | 0.019 | 0.016 |
| 12.38 | 0.029 | 0.021 | 0.016 | 0.013 | 0.012 | 0.011 |
| 13.12 | 0.010 | 0.009 | 0.008 | 0.008 | 0.008 | 0.008 |
| 13.88 | 0.002 | 0.004 | 0.005 | 0.006 | 0.006 | 0.006 |
| 14.62 | 0.001 | 0.003 | 0.005 | 0.005 | 0.005 | 0.005 |
| 15.38 | 0.006 | 0.005 | 0.005 | 0.005 | 0.005 | 0.005 |
| 16.12 | 0.005 | 0.005 | 0.004 | 0.004 | 0.004 | 0.004 |
| 16.88 | 0.004 | 0.004 | 0.005 | 0.005 | 0.005 | 0.005 |
| 17.62 | 0.005 | 0.005 | 0.005 | 0.005 | 0.005 | 0.005 |
| 18.38 | 0.005 | 0.005 | 0.006 | 0.005 | 0.005 | 0.005 |
| 19.12 | 0.007 | 0.007 | 0.006 | 0.006 | 0.005 | 0.005 |
| 19.88 | 0.007 | 0.006 | 0.005 | 0.004 | 0.004 | 0.003 |
| 20.62 | 0.003 | 0.003 | 0.002 | 0.002 | 0.002 | 0.002 |
| 21.38 | 0.000 | 0.001 | 0.001 | 0.001 | 0.001 | 0.001 |
| 22.12 | 0.000 | 0.000 | 0.001 | 0.001 | 0.001 | 0.001 |
| 22.88 | 0.000 | 0.000 | 0.000 | 0.001 | 0.001 | 0.001 |
| 23.62 | 0.000 | 0.000 | 0.000 | 0.000 | 0.001 | 0.001 |
| 24.38 | 0.000 | 0.000 | 0.000 | 0.000 | 0.000 | 0.001 |
| 27.38 | 0.000 | 0.000 | 0.000 | 0.000 | 0.000 | 0.001 |
| 28.12 | 0.000 | 0.000 | 0.001 | 0.001 | 0.001 | 0.001 |
| 28.88 | 0.001 | 0.001 | 0.001 | 0.001 | 0.001 | 0.001 |
| 29.62 | 0.001 | 0.000 | 0.000 | 0.000 | 0.000 | 0.000 |

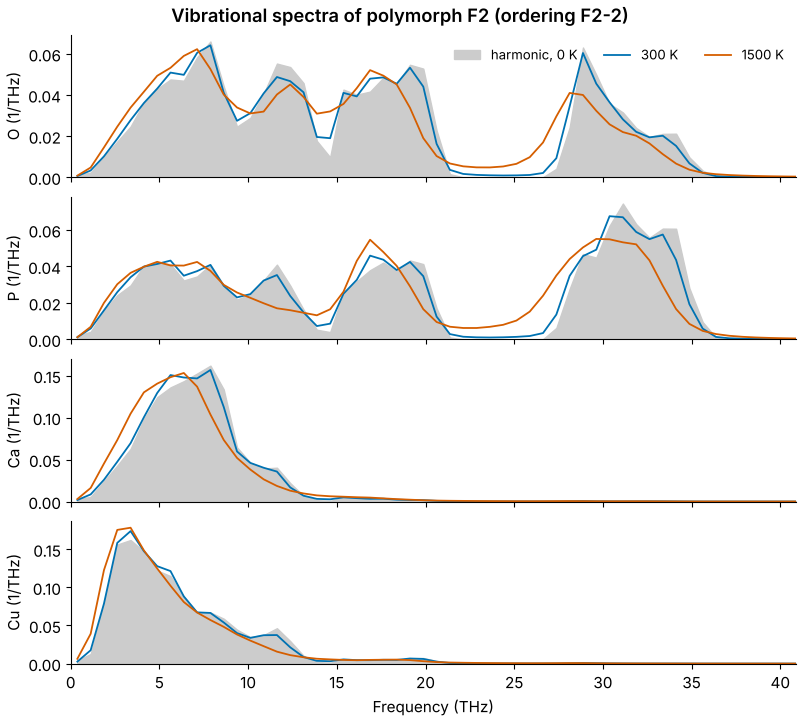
Each element's vibrational spectrum in polymorph F2 (ordering F2-2), from its velocities at 300 and 1500 K, over the harmonic spectrum of the same box at 0 K (grey). Each curve has an area of 1.

Each element's mean frequency is the first moment of its spectrum before smoothing, from 0.2 THz to a quarter above the highest harmonic mode. Broad tails count in it, so it can rise while the peaks fall. The table has it in THz, with the error from the scatter between parts of the run, and its change from the harmonic one.

| Element | Harmonic | 300 K | 600 K | 900 K | 1200 K | 1500 K |
| --- | --- | --- | --- | --- | --- | --- |
| O | 16.07 | 15.91 ± 0.11 (−1.0%) | 15.66 ± 0.13 (−2.5%) | 15.73 ± 0.06 (−2.1%) | 15.29 ± 0.04 (−4.8%) | 15.26 ± 0.02 (−5.0%) |
| P | 19.47 | 19.13 ± 0.13 (−1.8%) | 19.02 ± 0.20 (−2.3%) | 19.05 ± 0.12 (−2.2%) | 18.57 ± 0.07 (−4.6%) | 18.55 ± 0.10 (−4.8%) |
| Ca | 7.02 | 6.93 ± 0.04 (−1.3%) | 6.87 ± 0.07 (−2.2%) | 6.74 ± 0.04 (−4.0%) | 6.57 ± 0.04 (−6.4%) | 6.47 ± 0.07 (−7.9%) |
| Cu | 6.10 | 5.99 ± 0.05 (−1.9%) | 5.95 ± 0.05 (−2.6%) | 5.83 ± 0.07 (−4.4%) | 5.67 ± 0.05 (−7.2%) | 5.53 ± 0.02 (−9.4%) |

In the runs beside the melt the potential warned, for 2% of the configurations, that its answers are less reliable.

### Over the orderings

Averaged over these orderings, with their spread and their mean error in quadrature, the volume at 300 K is 11.344 ± 0.008 Å³ per atom, the volume's expansion is 30 ± 1 × 10⁻⁶/K and the heat capacity is 3.22 ± 0.04 k per atom.

## Field gradients and hyperfine fields at the nuclei of CaCu5P4O16, polymorph F2

A nucleus with a spin above 1/2 isn't spherical, so its energy depends on its direction in the gradient of the electric field at its site. That gradient is a traceless tensor, zero at a cubic site, and comes mostly from the atom's own p and d electrons close to the nucleus. It is therefore a sensitive mark of how a site is bonded. Its principal values are ordered so that |Vxx| ≤ |Vyy| ≤ |Vzz|, and it is described by Vzz and the asymmetry η = |Vxx − Vyy|/|Vzz|. The sign of Vzz means little where η is near 1.

VASP finds the tensor from the all-electron density that the PAW method rebuilds inside each atom. The structures are held as they were relaxed in r²SCAN+rVV10, and the dispersion term, which hardly touches the density, is left out here. Each run is made in r²SCAN+U and again in LAK, a meta-GGA of another design, and the difference is the error bar. Each functional has its own zero of total energy, so the two energies can't be compared. The bar shows how far a value hangs on the functional, and leaves out the error of the structure, vibrations and spin–orbit coupling. Like atoms' values are averaged. A gradient under 0.005×10²¹ V/m² is within the numerical noise, and gets no η or coupling.

The coupling C_Q = eQVzz/h sets the levels of H = h C_Q [3Iz² − I(I + 1) + η(Ix² − Iy²)]/(4I(2I − 1)), whose transitions in no magnetic field are the lines of quadrupole resonance. Nuclear constants, which are inputs: ¹⁷O, spin 5/2, Q = -25.6 mb; ⁴³Ca, spin 7/2, Q = -40.8 mb; ⁶³Cu, spin 3/2, Q = -220 mb. The usual NMR nuclei of P have no quadrupole moment, so their gradients split no NMR line.

In a magnet, the spin density at and around a nucleus gives it a field. The contact part has a share from the valence electrons and one from the core, which their exchange polarises. VASP estimates the core's share afterwards, and in PBE whatever the valence's functional. The field at an ion with a large moment also hangs strongly on how exchange is treated, so it is far less sure than the change between two meta-GGAs says. The core here is only what the PAW file freezes, so a semicore s shell that the file treats as valence counts in the valence share. The two shares have opposite signs at an ion with a large moment. The dipolar part, from the spin density round the nucleus, is a traceless tensor, of which the principal value of largest size is given. The orbital part is left out.

Orderings of polymorph F2: F2-1, P-1, 52 atoms, standing for orderings with 53% of the polymorph's weight at 300 K; F2-2, P-1, 52 atoms, standing for orderings with 45% of the polymorph's weight at 300 K.

Spins in F2-1 are collinear and opposed, the lowest order found in this cell; in F2-2 are collinear and opposed, as relaxed, which need not be the lowest order; in Cu3P2O8 are parallel (ferromagnetic), as relaxed, which need not be the lowest order; in Ca3Cu3P4O16 are parallel (ferromagnetic), as relaxed, which need not be the lowest order. The atoms of F2-1 stay where they were relaxed with parallel spins, and ± leaves out relaxing them again. U − J is 3.3 eV on Cu (set by HSE06's moment), in r²SCAN and LAK alike. The orbitals' filling isn't controlled, so a shell that can be filled in several ways need not be in the lowest, or in the same one in every run.

For reference, Cu3P2O8 and Ca3Cu3P4O16 are relaxed in the same way and put through the same calculation. They made up the lowest mixture of competing phases at 0 K in the learned potential of the structure search. DFT may favour another mixture, so a sample that split could hold other phases, with other spectra.

### CaCu5P4O16, polymorph F2, ordering F2-1

Within 0.02 Å its space group is P-1, and its cell of 52 atoms has these vectors in Å, which fix x, y and z: a₁ = (4.7999, 0.0086, -0.0017); a₂ = (-1.9199, 5.0520, 0.0105); a₃ = (-0.7013, -1.7521, 24.0377). Each atom's number in VASP's tables for this cell (a supercell has its own), its site and its fractional coordinates are:

```
  1 O1    0.32153 0.77318 0.53694
  2 O2    0.76851 0.70890 0.49466
  3 O3    0.83252 0.01698 0.58091
  4 O4    0.62554 0.80818 0.34150
  5 O1    0.67994 0.47891 0.21347
  6 O5    0.78164 0.99848 0.25215
  7 O6    0.15599 0.94410 0.41231
  8 O3    0.16868 0.23486 0.16958
  9 O5    0.21975 0.25360 0.49830
 10 O6    0.84544 0.30796 0.33816
 11 O7    0.66735 0.18984 0.45586
 12 O4    0.37576 0.44388 0.40895
 13 O8    0.61123 0.51721 0.58386
 14 O7    0.33418 0.06240 0.29457
 15 O8    0.38988 0.73459 0.16655
 16 O2    0.23300 0.54322 0.25579
 17 O9    0.35244 0.36070 0.05287
 18 O10   0.79226 0.29860 0.00952
 19 O11   0.86143 0.59813 0.09732
 20 O12   0.63975 0.23694 0.82908
 21 O9    0.64832 0.89050 0.69751
 22 O13   0.76493 0.42580 0.73838
 23 O14   0.22984 0.53303 0.92240
 24 O11   0.13938 0.65326 0.65304
 25 O13   0.23589 0.82529 0.01202
 26 O14   0.77093 0.71814 0.82797
 27 O15   0.70778 0.80934 0.96888
 28 O12   0.36103 0.01424 0.92132
 29 O16   0.63676 0.09729 0.09886
 30 O15   0.29300 0.44175 0.78151
 31 O16   0.36406 0.15418 0.65160
 32 O10   0.20845 0.95242 0.74089
 33 P1    0.64429 0.05221 0.30754
 34 P1    0.35716 0.19987 0.44292
 35 P2    0.37035 0.48986 0.20038
 36 P2    0.63098 0.76208 0.55005
 37 P3    0.61487 0.45357 0.79352
 38 P3    0.38592 0.79756 0.95686
 39 P4    0.33851 0.90638 0.68499
 40 P4    0.66228 0.34488 0.06542
 41 Ca1   0.70640 0.42319 0.92132
 42 Ca1   0.29440 0.82794 0.82908
 43 Cu1   0.73910 0.07959 0.17632
 44 Cu2   0.00731 0.77076 0.25399
 45 Cu3   0.72626 0.79006 0.41886
 46 Cu3   0.27511 0.46195 0.33158
 47 Cu2   0.99458 0.48167 0.49637
 48 Cu1   0.26170 0.17295 0.57422
 49 Cu4   0.71366 0.49785 0.66121
 50 Cu5   0.97152 0.17194 0.73809
 51 Cu5   0.02918 0.07908 0.01232
 52 Cu4   0.28731 0.75315 0.08915
```

| Site | Atoms in the cell | Neighbours (within 1.2 times either atom's nearest, as they are or scaled by covalent radii, with no atom but hydrogen between; a cation among anions lists only those) |
| --- | --- | --- |
| O1 | 2 | 1 P at 1.53 Å; 1 Cu at 1.97 Å |
| O2 | 2 | 1 P at 1.56 Å; 2 Cu at 1.91–1.92 Å |
| O3 | 2 | 1 P at 1.51 Å; 1 Cu at 1.95 Å |
| O4 | 2 | 1 P at 1.57 Å; 2 Cu at 1.93–2.02 Å |
| O5 | 2 | 1 P at 1.56 Å; 2 Cu at 1.91–1.93 Å |
| O6 | 2 | 1 P at 1.51 Å; 1 Cu at 1.95 Å |
| O7 | 2 | 1 P at 1.53 Å; 1 Cu at 1.97 Å |
| O8 | 2 | 1 P at 1.57 Å; 2 Cu at 1.93–2.01 Å |
| O9 | 2 | 1 P at 1.54 Å; 1 Cu at 1.94 Å |
| O10 | 2 | 1 P at 1.55 Å; 1 Cu at 1.91 Å; 1 Ca at 2.33 Å |
| O11 | 2 | 1 P at 1.51 Å; 1 Cu at 1.94 Å |
| O12 | 2 | 1 P at 1.52 Å; 2 Ca at 2.25–2.35 Å |
| O13 | 2 | 1 P at 1.56 Å; 2 Cu at 1.95–1.96 Å |
| O14 | 2 | 1 P at 1.54 Å; 2 Ca at 2.37–2.56 Å |
| O15 | 2 | 1 P at 1.54 Å; 1 Cu at 1.94 Å; 1 Ca at 2.32 Å |
| O16 | 2 | 1 P at 1.57 Å; 2 Cu at 1.93–2.01 Å |
| P1 | 2 | 4 O at 1.51–1.57 Å |
| P2 | 2 | 4 O at 1.51–1.57 Å |
| P3 | 2 | 4 O at 1.52–1.56 Å |
| P4 | 2 | 4 O at 1.51–1.57 Å |
| Ca1 | 2 | 6 O at 2.25–2.56 Å |
| Cu1 | 2 | 4 O at 1.93–2.01 Å |
| Cu2 | 2 | 4 O at 1.91–1.97 Å |
| Cu3 | 2 | 4 O at 1.92–2.02 Å |
| Cu4 | 2 | 4 O at 1.93–2.01 Å |
| Cu5 | 2 | 4 O at 1.91–1.96 Å |

The main run is in r²SCAN+U, on a 5×5×1 mesh of k-points. Its settings, its last cycles and its gradients are:

```
ENCUT = 600
LASPH = True
EDIFF = 1.0399999999999999e-05
ISMEAR = 0
SIGMA = 0.03
ISPIN = 2
LDAU = True
LDAUL = -1 -1 -1 2
LDAUU = 0.0 0.0 0.0 3.3
METAGGA = R2SCAN
LEFG = True

       N       E                     dE             d eps       ncg     rms          rms(c)
DAV:  24    -0.487355123640E+03    0.34934E-04   -0.15520E-04 16568   0.211E-01    0.198E-02
DAV:  25    -0.487355138793E+03   -0.15153E-04   -0.23398E-04 20544   0.131E-01    0.134E-02
DAV:  26    -0.487355148741E+03   -0.99477E-05   -0.64350E-06 10424   0.902E-02
   1 F= -.48735515E+03 E0= -.48735515E+03  d E =-.120313E-12  mag=    -0.0001

Electric field gradients (V/A^2)
---------------------------------------------------------------------
 ion       V_xx      V_yy      V_zz      V_xy      V_xz      V_yz
---------------------------------------------------------------------
   1      74.978   -24.821   -50.157     6.053    39.971    31.116
   2      -5.318   -63.237    68.555   -56.060   -52.495    -8.667
   3       6.419    36.198   -42.616    49.773    13.507    50.130
   4     -63.975    53.619    10.356    -9.072    36.364   -52.110
   5      75.062   -24.669   -50.393     6.058    39.859    31.184
   6      -5.135   -63.176    68.312   -56.310   -52.570    -8.626
   7       6.585    36.800   -43.385    49.326    13.483    49.746
   8       6.489    36.178   -42.667    49.712    13.579    49.999
   9      -5.219   -63.068    68.287   -56.291   -52.739    -8.594
  10       6.617    36.788   -43.405    49.309    13.410    49.756
  11      75.366   -24.997   -50.368     6.550    39.053    31.268
  12     -63.990    53.581    10.409    -9.100    36.357   -52.082
  13     -64.109    54.394     9.715    -8.852    36.381   -52.667
  14      75.264   -25.049   -50.215     6.412    39.161    31.330
  15     -64.201    54.233     9.968    -9.042    36.446   -52.354
  16      -5.431   -63.064    68.495   -56.178   -52.477    -8.655
  17      73.164   -22.332   -50.832     4.537    42.072    30.954
  18      11.139   -55.660    44.521   -45.694   -52.570     2.055
  19       7.016    36.104   -43.120    48.951    12.007    49.578
  20     -18.163    18.168    -0.006   -31.094    22.557   -51.724
  21      73.196   -22.422   -50.774     4.525    42.090    30.898
  22      -9.546   -56.611    66.156   -46.865   -55.708    -3.738
  23     -29.783    24.141     5.642    12.662     4.346    58.246
  24       6.940    36.095   -43.035    48.995    11.972    49.646
  25      -9.538   -56.643    66.180   -46.857   -55.631    -3.730
  26     -29.786    24.168     5.618    12.642     4.349    58.227
  27      78.264   -38.797   -39.468    18.219    30.755    19.537
  28     -18.115    18.203    -0.088   -31.123    22.555   -51.728
  29     -63.753    56.465     7.289    -6.888    37.170   -50.067
  30      78.274   -38.776   -39.498    18.244    30.718    19.543
  31     -63.561    56.658     6.903    -6.907    37.161   -50.311
  32      11.164   -55.713    44.549   -45.625   -52.565     1.992
  33      -9.637    -5.413    15.050   -13.563   -15.835   -14.987
  34      -9.753    -5.324    15.077   -13.605   -15.800   -15.020
  35      -9.984    -4.823    14.806   -13.579   -16.014   -15.237
  36     -10.080    -4.684    14.765   -13.567   -16.023   -15.294
  37       3.560    -6.431     2.872     7.078   -10.581    -2.019
  38       3.582    -6.446     2.863     7.100   -10.593    -2.017
  39      -3.735    -1.375     5.110   -11.825    -6.315   -17.480
  40      -3.636    -1.500     5.135   -11.814    -6.343   -17.395
  41      13.305    -6.229    -7.076   -15.034    -1.429   -17.840
  42      13.287    -6.209    -7.078   -15.009    -1.456   -17.809
  43     -66.678   -60.495   127.173    85.617    58.846   -61.171
  44      44.611    27.740   -72.350   -22.276    43.114    61.452
  45     -65.609   -61.779   127.389    85.044    58.137   -61.436
  46     -65.535   -61.802   127.336    84.990    58.306   -61.586
  47      44.566    27.701   -72.267   -22.243    43.073    61.363
  48     -66.036   -59.771   125.807    86.152    58.802   -60.801
  49     -65.426   -65.057   130.483    90.218    61.618   -62.897
  50      43.570    27.577   -71.147   -29.506    43.509    62.449
  51      43.625    27.584   -71.210   -29.477    43.553    62.521
  52     -65.770   -65.387   131.157    89.982    61.610   -63.109
```

For an error bar it is repeated in LAK+U, on a 5×5×1 mesh of k-points. Its settings, its last cycles and its gradients are:

```
ENCUT = 600
LASPH = True
EDIFF = 1.0399999999999999e-05
ISMEAR = 0
SIGMA = 0.03
ISPIN = 2
LDAU = True
LDAUL = -1 -1 -1 2
LDAUU = 0.0 0.0 0.0 3.3
METAGGA = LAK
LEFG = True

       N       E                     dE             d eps       ncg     rms          rms(c)
DAV:  28    -0.169956823817E+03    0.31839E-04   -0.82573E-05 13760   0.130E-01    0.117E-02
DAV:  29    -0.169956834820E+03   -0.11003E-04   -0.11911E-04 17144   0.963E-02    0.125E-02
DAV:  30    -0.169956835751E+03   -0.93113E-06   -0.12915E-05 10624   0.486E-02
   1 F= -.16995684E+03 E0= -.16995684E+03  d E =-.815346E-14  mag=    -0.0000

Electric field gradients (V/A^2)
---------------------------------------------------------------------
 ion       V_xx      V_yy      V_zz      V_xy      V_xz      V_yz
---------------------------------------------------------------------
   1      77.193   -27.554   -49.639     4.827    39.467    28.003
   2      -5.262   -63.348    68.610   -53.305   -54.593    -6.874
   3       1.938    38.480   -40.418    48.581    14.246    51.633
   4     -61.970    54.350     7.620   -11.752    34.904   -53.645
   5      77.273   -27.413   -49.860     4.847    39.364    28.070
   6      -5.059   -63.264    68.324   -53.545   -54.693    -6.836
   7       2.043    39.134   -41.177    48.142    14.217    51.239
   8       2.022    38.480   -40.502    48.536    14.330    51.509
   9      -5.136   -63.167    68.302   -53.532   -54.851    -6.799
  10       2.064    39.103   -41.168    48.117    14.151    51.244
  11      77.581   -27.732   -49.849     5.338    38.524    28.119
  12     -61.967    54.317     7.650   -11.784    34.880   -53.646
  13     -62.106    55.231     6.875   -11.552    34.790   -54.209
  14      77.489   -27.782   -49.707     5.212    38.638    28.176
  15     -62.186    55.050     7.136   -11.764    34.883   -53.931
  16      -5.365   -63.171    68.536   -53.418   -54.584    -6.848
  17      75.246   -24.833   -50.413     3.183    41.450    27.653
  18       9.233   -56.600    47.367   -43.080   -54.280     2.482
  19       2.237    38.500   -40.738    47.632    12.837    51.149
  20     -17.042    18.428    -1.386   -32.693    23.710   -53.252
  21      75.270   -24.906   -50.363     3.173    41.455    27.598
  22      -8.986   -57.188    66.174   -44.108   -57.805    -2.774
  23     -32.516    26.646     5.870    12.727     4.601    59.467
  24       2.155    38.489   -40.644    47.660    12.805    51.212
  25      -8.978   -57.205    66.183   -44.086   -57.739    -2.742
  26     -32.530    26.677     5.854    12.706     4.608    59.456
  27      80.197   -40.890   -39.307    17.059    30.093    16.349
  28     -17.014    18.441    -1.427   -32.718    23.712   -53.248
  29     -61.882    57.116     4.767    -9.497    35.422   -51.702
  30      80.196   -40.867   -39.329    17.088    30.045    16.361
  31     -61.675    57.323     4.352    -9.506    35.391   -51.919
  32       9.272   -56.654    47.381   -43.013   -54.263     2.418
  33      -9.937    -5.434    15.371   -13.720   -16.003   -15.476
  34     -10.057    -5.347    15.404   -13.760   -15.967   -15.512
  35     -10.295    -4.833    15.128   -13.725   -16.175   -15.718
  36     -10.402    -4.682    15.084   -13.715   -16.182   -15.781
  37       3.365    -6.154     2.789     7.340   -10.613    -2.111
  38       3.375    -6.148     2.773     7.362   -10.612    -2.112
  39      -4.013    -1.281     5.295   -12.033    -6.325   -18.007
  40      -3.922    -1.397     5.318   -12.022    -6.353   -17.926
  41      14.006    -6.714    -7.292   -15.299    -1.311   -18.705
  42      14.004    -6.691    -7.313   -15.274    -1.336   -18.678
  43     -68.048   -62.323   130.371    89.898    61.340   -63.008
  44      48.345    29.348   -77.693   -24.198    46.441    65.674
  45     -67.040   -63.647   130.686    89.187    60.635   -63.421
  46     -66.801   -63.632   130.432    89.456    60.671   -63.315
  47      48.362    29.333   -77.695   -24.336    46.427    65.437
  48     -67.289   -61.481   128.770    90.786    61.153   -62.566
  49     -66.301   -67.044   133.345    94.860    63.846   -64.720
  50      46.602    29.292   -75.894   -30.941    47.250    67.378
  51      46.555    29.284   -75.838   -30.821    47.305    67.423
  52     -66.539   -67.500   134.039    94.770    63.634   -64.782
```

VASP's hyperfine couplings need a net moment, so for those the cell is run in r²SCAN with its spins parallel, as a strong field would leave them.

```
       N       E                     dE             d eps       ncg     rms          rms(c)
DAV:  23    -0.487312200755E+03   -0.15320E-04   -0.17371E-04 20880   0.128E-01    0.154E-02
DAV:  24    -0.487312189559E+03    0.11196E-04   -0.77929E-06 11512   0.905E-02    0.112E-02
DAV:  25    -0.487312187294E+03    0.22643E-05   -0.13098E-05 12048   0.263E-01
   1 F= -.48731219E+03 E0= -.48731219E+03  d E =-.542572E-31  mag=     9.9998
```

In r²SCAN, every nucleus was given a gyromagnetic ratio of 1 MHz/T, so a coupling in MHz, times half of the cell's moment of 10.000 μB, is a field in tesla.

```
Fermi contact (isotropic) hyperfine coupling parameter (MHz)
 -------------------------------------------------------------
  ion      A_pw      A_1PS     A_1AE     A_1c      A_tot
 -------------------------------------------------------------
   1       0.194     0.194     1.083    -0.150     1.084
   2       0.296     0.296     2.024    -0.205     2.025
   3       0.168     0.167     0.746    -0.140     0.746
   4       0.275     0.275     1.758    -0.198     1.759
   5       0.194     0.194     1.084    -0.149     1.084
   6       0.297     0.296     2.027    -0.205     2.028
   7       0.169     0.169     0.752    -0.142     0.753
   8       0.167     0.167     0.743    -0.140     0.743
   9       0.297     0.296     2.029    -0.205     2.030
  10       0.169     0.169     0.753    -0.142     0.753
  11       0.194     0.194     1.086    -0.149     1.087
  12       0.275     0.275     1.758    -0.198     1.758
  13       0.285     0.285     1.816    -0.206     1.817
  14       0.194     0.194     1.087    -0.149     1.087
  15       0.285     0.284     1.814    -0.205     1.814
  16       0.296     0.296     2.024    -0.205     2.024
  17       0.190     0.190     1.040    -0.148     1.041
  18       0.188     0.188     0.964    -0.150     0.965
  19       0.169     0.169     0.739    -0.142     0.739
  20       0.014     0.014     0.028    -0.013     0.028
  21       0.190     0.190     1.040    -0.148     1.040
  22       0.273     0.272     1.936    -0.184     1.936
  23       0.025     0.025     0.069    -0.023     0.069
  24       0.169     0.169     0.740    -0.143     0.740
  25       0.273     0.272     1.932    -0.184     1.933
  26       0.025     0.025     0.069    -0.023     0.069
  27       0.161     0.161     1.077    -0.113     1.077
  28       0.014     0.014     0.028    -0.013     0.028
  29       0.254     0.253     1.666    -0.180     1.666
  30       0.161     0.161     1.077    -0.113     1.077
  31       0.254     0.253     1.669    -0.180     1.669
  32       0.188     0.188     0.964    -0.150     0.964
  33      -0.001    -0.001     0.199    -0.000     0.199
  34      -0.001    -0.001     0.200    -0.000     0.200
  35      -0.001    -0.001     0.203    -0.000     0.203
  36      -0.001    -0.001     0.205    -0.000     0.205
  37      -0.000    -0.000     0.139    -0.000     0.139
  38      -0.000    -0.000     0.138    -0.000     0.138
  39      -0.000    -0.000     0.065    -0.001     0.065
  40      -0.000    -0.000     0.064    -0.001     0.064
  41       0.001     0.001     0.024    -0.001     0.024
  42       0.001     0.001     0.024    -0.001     0.024
  43       2.871     2.870     2.917    -5.665     2.918
  44       2.808     2.807     2.366    -5.557     2.367
  45       2.871     2.870     2.941    -5.665     2.942
  46       2.871     2.870     2.943    -5.665     2.944
  47       2.808     2.807     2.366    -5.557     2.367
  48       2.870     2.869     2.898    -5.665     2.899
  49       2.873     2.873     2.852    -5.671     2.853
  50       2.807     2.806     2.277    -5.558     2.278
  51       2.807     2.806     2.277    -5.557     2.278
  52       2.874     2.873     2.857    -5.671     2.858

Dipolar hyperfine coupling parameters (MHz)
 ---------------------------------------------------------------------
  ion      A_xx      A_yy      A_zz      A_xy      A_xz      A_yz
 ---------------------------------------------------------------------
   1      -0.095     0.148    -0.053     0.139     0.083     0.207
   2       0.027    -0.047     0.020    -0.258     0.108    -0.167
   3       0.282    -0.122    -0.161     0.060    -0.041    -0.029
   4      -0.149     0.006     0.143     0.168     0.152     0.100
   5      -0.095     0.149    -0.054     0.139     0.083     0.206
   6       0.025    -0.047     0.022    -0.258     0.109    -0.168
   7       0.287    -0.124    -0.162     0.061    -0.040    -0.028
   8       0.281    -0.121    -0.160     0.060    -0.041    -0.029
   9       0.024    -0.046     0.023    -0.258     0.109    -0.167
  10       0.287    -0.124    -0.163     0.061    -0.041    -0.029
  11      -0.095     0.149    -0.054     0.139     0.083     0.208
  12      -0.150     0.007     0.143     0.169     0.152     0.101
  13      -0.153     0.000     0.153     0.171     0.162     0.101
  14      -0.096     0.149    -0.054     0.139     0.083     0.209
  15      -0.153    -0.000     0.154     0.171     0.162     0.102
  16       0.026    -0.046     0.020    -0.258     0.108    -0.168
  17      -0.084     0.130    -0.047     0.143     0.079     0.199
  18       0.193    -0.001    -0.191    -0.259     0.049    -0.048
  19       0.296    -0.129    -0.166     0.066    -0.047    -0.036
  20      -0.018    -0.026     0.043     0.008    -0.025    -0.015
  21      -0.084     0.130    -0.046     0.143     0.080     0.199
  22      -0.020    -0.009     0.029    -0.265     0.099    -0.126
  23       0.013    -0.028     0.016     0.016     0.016     0.012
  24       0.296    -0.129    -0.166     0.066    -0.048    -0.036
  25      -0.020    -0.008     0.029    -0.265     0.099    -0.126
  26       0.013    -0.028     0.016     0.016     0.016     0.012
  27      -0.088     0.078     0.011     0.139     0.092     0.186
  28      -0.018    -0.026     0.043     0.008    -0.025    -0.015
  29      -0.149     0.010     0.139     0.150     0.170     0.106
  30      -0.088     0.078     0.010     0.139     0.092     0.186
  31      -0.148     0.010     0.138     0.150     0.171     0.104
  32       0.193    -0.001    -0.191    -0.258     0.049    -0.048
  33       0.001     0.012    -0.013    -0.036    -0.026     0.004
  34       0.001     0.012    -0.013    -0.036    -0.026     0.004
  35       0.000     0.013    -0.013    -0.037    -0.026     0.003
  36       0.000     0.013    -0.013    -0.037    -0.026     0.003
  37       0.018    -0.035     0.017    -0.013    -0.027    -0.004
  38       0.018    -0.035     0.017    -0.013    -0.027    -0.004
  39      -0.006     0.022    -0.016    -0.025    -0.004    -0.008
  40      -0.006     0.022    -0.016    -0.025    -0.004    -0.008
  41      -0.012    -0.009     0.021    -0.002    -0.001     0.002
  42      -0.012    -0.009     0.021    -0.002    -0.001     0.002
  43      -1.677    -1.751     3.427     2.797     1.688    -1.789
  44       2.091     1.380    -3.471    -1.223     1.920     2.582
  45      -1.655    -1.807     3.462     2.775     1.674    -1.804
  46      -1.652    -1.807     3.459     2.773     1.676    -1.808
  47       2.091     1.380    -3.471    -1.221     1.920     2.582
  48      -1.658    -1.736     3.394     2.823     1.687    -1.787
  49      -1.548    -1.791     3.339     2.891     1.672    -1.752
  50       1.920     1.290    -3.210    -1.095     2.072     2.764
  51       1.921     1.289    -3.210    -1.095     2.071     2.765
  52      -1.556    -1.799     3.355     2.881     1.670    -1.751
```

VASP's hyperfine couplings need a net moment, so for those the cell is run in LAK with its spins parallel, as a strong field would leave them.

```
       N       E                     dE             d eps       ncg     rms          rms(c)
DAV:  27    -0.169927971361E+03    0.35955E-04   -0.55648E-06 11776   0.224E-01    0.102E-02
DAV:  28    -0.169927953580E+03    0.17781E-04   -0.20744E-05 12224   0.994E-02    0.565E-03
DAV:  29    -0.169927962936E+03   -0.93559E-05   -0.70793E-05 15096   0.692E-02
   1 F= -.16992796E+03 E0= -.16992796E+03  d E =-.233740E-32  mag=     9.9999
```

In LAK, every nucleus was given a gyromagnetic ratio of 1 MHz/T, so a coupling in MHz, times half of the cell's moment of 10.000 μB, is a field in tesla.

```
Fermi contact (isotropic) hyperfine coupling parameter (MHz)
 -------------------------------------------------------------
  ion      A_pw      A_1PS     A_1AE     A_1c      A_tot
 -------------------------------------------------------------
   1       0.182     0.181     1.091    -0.136     1.092
   2       0.279     0.277     2.021    -0.185     2.023
   3       0.155     0.155     0.755    -0.126     0.755
   4       0.260     0.259     1.766    -0.181     1.767
   5       0.182     0.181     1.092    -0.135     1.093
   6       0.280     0.278     2.025    -0.186     2.027
   7       0.156     0.156     0.760    -0.127     0.761
   8       0.155     0.154     0.752    -0.126     0.753
   9       0.280     0.278     2.029    -0.186     2.030
  10       0.157     0.156     0.761    -0.127     0.762
  11       0.182     0.181     1.094    -0.135     1.095
  12       0.260     0.259     1.767    -0.181     1.768
  13       0.269     0.268     1.823    -0.187     1.824
  14       0.182     0.181     1.094    -0.136     1.095
  15       0.269     0.268     1.822    -0.187     1.823
  16       0.279     0.278     2.021    -0.186     2.023
  17       0.177     0.177     1.043    -0.133     1.044
  18       0.176     0.175     0.977    -0.135     0.977
  19       0.157     0.156     0.749    -0.128     0.749
  20       0.011     0.011     0.020    -0.011     0.020
  21       0.177     0.177     1.043    -0.133     1.043
  22       0.261     0.259     1.947    -0.170     1.948
  23       0.022     0.022     0.067    -0.020     0.067
  24       0.157     0.156     0.749    -0.128     0.749
  25       0.260     0.259     1.942    -0.170     1.944
  26       0.022     0.022     0.067    -0.020     0.067
  27       0.154     0.153     1.085    -0.105     1.086
  28       0.011     0.011     0.020    -0.011     0.020
  29       0.240     0.239     1.673    -0.164     1.675
  30       0.154     0.153     1.085    -0.105     1.086
  31       0.240     0.239     1.677    -0.164     1.679
  32       0.176     0.175     0.976    -0.135     0.977
  33      -0.001    -0.000     0.185    -0.000     0.185
  34      -0.001    -0.000     0.186    -0.000     0.186
  35      -0.001    -0.000     0.189    -0.000     0.189
  36      -0.001    -0.000     0.191    -0.000     0.191
  37      -0.000    -0.000     0.136     0.000     0.136
  38      -0.000    -0.000     0.136     0.000     0.136
  39      -0.000    -0.000     0.050    -0.001     0.050
  40      -0.000    -0.000     0.049    -0.001     0.049
  41       0.001     0.001     0.022    -0.001     0.022
  42       0.001     0.001     0.022    -0.001     0.022
  43       2.972     2.971     2.075    -5.895     2.076
  44       2.924     2.923     1.479    -5.817     1.480
  45       2.972     2.971     2.119    -5.894     2.120
  46       2.973     2.972     2.121    -5.895     2.122
  47       2.924     2.923     1.478    -5.817     1.479
  48       2.972     2.971     2.051    -5.895     2.052
  49       2.975     2.975     2.007    -5.902     2.008
  50       2.926     2.925     1.386    -5.822     1.387
  51       2.926     2.925     1.386    -5.822     1.387
  52       2.975     2.975     2.013    -5.902     2.014

Dipolar hyperfine coupling parameters (MHz)
 ---------------------------------------------------------------------
  ion      A_xx      A_yy      A_zz      A_xy      A_xz      A_yz
 ---------------------------------------------------------------------
   1      -0.085     0.135    -0.050     0.128     0.077     0.189
   2       0.026    -0.042     0.017    -0.237     0.099    -0.155
   3       0.258    -0.111    -0.147     0.056    -0.038    -0.024
   4      -0.140     0.010     0.130     0.154     0.141     0.094
   5      -0.085     0.135    -0.051     0.127     0.077     0.189
   6       0.024    -0.042     0.018    -0.238     0.100    -0.155
   7       0.262    -0.113    -0.148     0.056    -0.037    -0.024
   8       0.257    -0.111    -0.146     0.055    -0.038    -0.024
   9       0.022    -0.042     0.019    -0.238     0.100    -0.155
  10       0.262    -0.113    -0.149     0.056    -0.037    -0.024
  11      -0.085     0.136    -0.051     0.128     0.077     0.190
  12      -0.140     0.010     0.130     0.154     0.141     0.094
  13      -0.143     0.005     0.138     0.156     0.150     0.094
  14      -0.085     0.136    -0.050     0.128     0.077     0.191
  15      -0.143     0.004     0.139     0.156     0.150     0.095
  16       0.025    -0.041     0.016    -0.237     0.099    -0.155
  17      -0.075     0.119    -0.044     0.131     0.074     0.181
  18       0.176    -0.003    -0.174    -0.234     0.046    -0.044
  19       0.269    -0.118    -0.151     0.061    -0.044    -0.030
  20      -0.017    -0.023     0.040     0.008    -0.020    -0.014
  21      -0.075     0.119    -0.044     0.131     0.075     0.181
  22      -0.018    -0.007     0.025    -0.244     0.091    -0.117
  23       0.009    -0.025     0.017     0.014     0.014     0.011
  24       0.269    -0.118    -0.152     0.061    -0.044    -0.030
  25      -0.018    -0.007     0.025    -0.244     0.091    -0.117
  26       0.009    -0.025     0.017     0.014     0.014     0.011
  27      -0.080     0.070     0.010     0.128     0.085     0.170
  28      -0.017    -0.023     0.040     0.008    -0.020    -0.014
  29      -0.139     0.013     0.127     0.137     0.157     0.099
  30      -0.080     0.070     0.010     0.128     0.085     0.170
  31      -0.138     0.013     0.126     0.137     0.158     0.097
  32       0.176    -0.003    -0.173    -0.234     0.046    -0.044
  33       0.001     0.012    -0.013    -0.039    -0.026     0.004
  34       0.002     0.012    -0.014    -0.039    -0.026     0.004
  35       0.001     0.013    -0.014    -0.039    -0.026     0.003
  36       0.001     0.013    -0.014    -0.039    -0.026     0.003
  37       0.018    -0.034     0.016    -0.015    -0.027    -0.004
  38       0.018    -0.034     0.016    -0.015    -0.027    -0.004
  39      -0.007     0.022    -0.016    -0.027    -0.003    -0.008
  40      -0.007     0.022    -0.016    -0.027    -0.003    -0.008
  41      -0.012    -0.009     0.021    -0.002    -0.001     0.002
  42      -0.012    -0.009     0.021    -0.002    -0.001     0.002
  43      -1.641    -1.711     3.352     2.779     1.656    -1.752
  44       2.061     1.360    -3.421    -1.190     1.895     2.559
  45      -1.620    -1.766     3.386     2.755     1.642    -1.768
  46      -1.615    -1.765     3.380     2.759     1.642    -1.768
  47       2.061     1.362    -3.422    -1.192     1.895     2.557
  48      -1.621    -1.694     3.315     2.809     1.652    -1.747
  49      -1.507    -1.754     3.261     2.874     1.640    -1.717
  50       1.890     1.273    -3.163    -1.074     2.049     2.732
  51       1.891     1.273    -3.164    -1.072     2.049     2.732
  52      -1.512    -1.764     3.277     2.866     1.636    -1.715
```

At Cu4, atom 49 of the table, the tensor's principal values are 24.68, 155.77 and -180.45 V/Å². As 1 V/Å² is 10²⁰ V/m², Vzz = -18.045×10²¹ V/m², and η = |2.468 − (15.577)|/18.045 = 0.73. Its coupling is C_Q = eQVzz/h = 0.02418 × (-220) × (-18.045) = 95.994 MHz.

| Site | Atoms | Vzz (10²¹ V/m²) | η |
| --- | --- | --- | --- |
| O1 | 2 | +8.861 ± 0.121 | 0.75 ± 0.08 |
| O2 | 2 | -10.486 ± 0.254 | 0.87 ± 0.08 |
| O3 | 2 | +9.104 ± 0.074 | 0.51 ± 0.04 |
| O4 | 2 | +9.346 ± 0.153 | 0.71 ± 0.08 |
| O5 | 2 | -10.497 ± 0.255 | 0.87 ± 0.08 |
| O6 | 2 | +9.082 ± 0.074 | 0.51 ± 0.04 |
| O7 | 2 | +8.853 ± 0.120 | 0.74 ± 0.08 |
| O8 | 2 | +9.408 ± 0.156 | 0.71 ± 0.08 |
| O9 | 2 | +8.783 ± 0.098 | 0.78 ± 0.07 |
| O10 | 2 | +8.910 ± 0.196 | 0.87 ± 0.06 |
| O11 | 2 | +8.966 ± 0.071 | 0.54 ± 0.04 |
| O12 | 2 | +7.704 ± 0.248 | 0.14 ± 0.02 |
| O13 | 2 | +9.809 ± 0.180 | 0.90 ± 0.08 |
| O14 | 2 | +7.534 ± 0.275 | 0.21 ± 0.04 |
| O15 | 2 | +8.975 ± 0.078 | 0.32 ± 0.06 |
| O16 | 2 | +9.214 ± 0.158 | 0.76 ± 0.09 |
| P1 | 2 | -3.148 ± 0.056 | 0.61 ± 0.01 |
| P2 | 2 | -3.171 ± 0.055 | 0.60 ± 0.01 |
| P3 | 2 | +1.576 ± 0.005 | 0.43 ± 0.01 |
| P4 | 2 | -2.433 ± 0.051 | 0.64 ± 0.02 |
| Ca1 | 2 | -2.790 ± 0.114 | 0.70 ± 0.01 |
| Cu1 | 2 | -17.312 ± 0.689 | 0.74 ± 0.02 |
| Cu2 | 2 | -11.612 ± 0.853 | 0.03 ± 0.01 |
| Cu3 | 2 | -17.260 ± 0.682 | 0.75 ± 0.02 |
| Cu4 | 2 | -18.045 ± 0.692 | 0.73 ± 0.02 |
| Cu5 | 2 | -11.821 ± 0.869 | 0.12 ± 0.02 |

| Site | Nucleus | C_Q (MHz) | Lines with no applied or hyperfine field (MHz) |
| --- | --- | --- | --- |
| O1 | ¹⁷O | -5.48 ± 0.08 | 1.22, 1.51 |
| O2 | ¹⁷O | +6.49 ± 0.16 | 1.58, 1.75 |
| O3 | ¹⁷O | -5.64 ± 0.05 | 1.05, 1.62 |
| O4 | ¹⁷O | -5.78 ± 0.09 | 1.25, 1.61 |
| O5 | ¹⁷O | +6.50 ± 0.16 | 1.58, 1.76 |
| O6 | ¹⁷O | -5.62 ± 0.05 | 1.06, 1.61 |
| O7 | ¹⁷O | -5.48 ± 0.07 | 1.22, 1.51 |
| O8 | ¹⁷O | -5.82 ± 0.10 | 1.26, 1.62 |
| O9 | ¹⁷O | -5.44 ± 0.06 | 1.24, 1.49 |
| O10 | ¹⁷O | -5.52 ± 0.12 | 1.34, 1.49 |
| O11 | ¹⁷O | -5.55 ± 0.04 | 1.06, 1.58 |
| O12 | ¹⁷O | -4.77 ± 0.15 | 0.73, 1.42 |
| O13 | ¹⁷O | -6.07 ± 0.11 | 1.50, 1.63 |
| O14 | ¹⁷O | -4.66 ± 0.17 | 0.73, 1.39 |
| O15 | ¹⁷O | -5.56 ± 0.05 | 0.92, 1.63 |
| O16 | ¹⁷O | -5.70 ± 0.10 | 1.28, 1.57 |
| Ca1 | ⁴³Ca | +2.75 ± 0.11 | 0.40, 0.36, 0.56 |
| Cu1 | ⁶³Cu | +92.1 ± 3.7 | 50.1 |
| Cu2 | ⁶³Cu | +61.8 ± 4.5 | 30.9 |
| Cu3 | ⁶³Cu | +91.8 ± 3.6 | 50.1 |
| Cu4 | ⁶³Cu | +96.0 ± 3.7 | 52.0 |
| Cu5 | ⁶³Cu | +62.9 ± 4.6 | 31.5 |

A contact field is the valence coupling A_tot and the core's A_1c together. The table's values are r²SCAN's, but for its last column. At Cu4 the field is (2.856 + (-5.671)) × 5.000 = -14.08 T. A negative field opposes the cell's net magnetic moment. Moments are those inside a sphere round each atom.

| Site | Moment (μB) | Valence part (T) | Core part (T) | Contact field (T) | Largest dipolar part (T) | Contact field in LAK (T) |
| --- | --- | --- | --- | --- | --- | --- |
| O1 | +0.055 | +5.42 | -0.75 | +4.67 ± 0.11 | +1.69 | +4.78 |
| O2 | +0.081 | +10.12 | -1.02 | +9.10 ± 0.09 | +1.80 | +9.19 |
| O3 | +0.048 | +3.72 | -0.70 | +3.02 ± 0.12 | +1.47 | +3.14 |
| O4 | +0.076 | +8.79 | -0.99 | +7.80 ± 0.13 | +1.51 | +7.93 |
| O5 | +0.082 | +10.14 | -1.02 | +9.12 ± 0.09 | +1.80 | +9.21 |
| O6 | +0.049 | +3.76 | -0.71 | +3.05 ± 0.12 | +1.50 | +3.17 |
| O7 | +0.055 | +5.43 | -0.74 | +4.69 ± 0.11 | +1.70 | +4.80 |
| O8 | +0.079 | +9.08 | -1.03 | +8.05 ± 0.13 | +1.57 | +8.18 |
| O9 | +0.054 | +5.20 | -0.74 | +4.46 ± 0.09 | +1.62 | +4.55 |
| O10 | +0.053 | +4.82 | -0.75 | +4.07 ± 0.14 | +1.90 | +4.21 |
| O11 | +0.049 | +3.70 | -0.71 | +2.98 ± 0.12 | +1.56 | +3.10 |
| O12 | +0.004 | +0.14 | -0.06 | +0.07 ± 0.03 | +0.28 | +0.04 |
| O13 | +0.075 | +9.67 | -0.92 | +8.75 ± 0.13 | +1.67 | +8.88 |
| O14 | +0.007 | +0.34 | -0.11 | +0.23 ± 0.01 | +0.18 | +0.23 |
| O15 | +0.045 | +5.38 | -0.56 | +4.82 ± 0.09 | +1.52 | +4.90 |
| O16 | +0.070 | +8.34 | -0.90 | +7.44 ± 0.13 | +1.54 | +7.56 |
| P1 | +0.004 | +1.00 | +0.00 | +1.00 ± 0.07 | +0.25 | +0.93 |
| P2 | +0.004 | +1.02 | +0.00 | +1.02 ± 0.07 | +0.25 | +0.95 |
| P3 | +0.002 | +0.69 | +0.00 | +0.69 ± 0.01 | +0.23 | +0.68 |
| P4 | +0.002 | +0.32 | +0.00 | +0.32 ± 0.07 | +0.19 | +0.24 |
| Ca1 | +0.001 | +0.12 | +0.00 | +0.11 ± 0.01 | +0.11 | +0.10 |
| Cu1 | +0.791 | +14.54 | -28.32 | -13.78 ± 5.37 | -26.08 | -19.15 |
| Cu2 | +0.764 | +11.83 | -27.78 | -15.95 ± 5.74 | -26.38 | -21.69 |
| Cu3 | +0.791 | +14.71 | -28.32 | -13.61 ± 5.26 | -26.02 | -18.87 |
| Cu4 | +0.792 | +14.28 | -28.35 | -14.08 ± 5.38 | -26.22 | -19.45 |
| Cu5 | +0.764 | +11.39 | -27.79 | -16.40 ± 5.78 | -26.43 | -22.17 |

### CaCu5P4O16, polymorph F2, ordering F2-2

Within 0.02 Å its space group is P-1, and its cell of 52 atoms has these vectors in Å, which fix x, y and z: a₁ = (4.7855, 0.0085, -0.0071); a₂ = (-1.9272, 5.0335, 0.0102); a₃ = (-0.3690, -1.4622, 24.1700). Each atom's number in VASP's tables for this cell (a supercell has its own), its site and its fractional coordinates are:

```
  1 O1    0.36342 0.85460 0.55019
  2 O2    0.80295 0.78597 0.50712
  3 O3    0.87344 0.09224 0.59283
  4 O4    0.63206 0.75165 0.32847
  5 O5    0.66041 0.46943 0.20834
  6 O6    0.79900 0.99941 0.24490
  7 O7    0.25790 0.98955 0.42689
  8 O8    0.15234 0.26426 0.15942
  9 O9    0.26476 0.32598 0.50653
 10 O8    0.84622 0.23607 0.34070
 11 O10   0.73882 0.30514 0.46399
 12 O11   0.37916 0.47470 0.41184
 13 O12   0.64195 0.58942 0.59661
 14 O5    0.33815 0.03152 0.29175
 15 O4    0.36620 0.74891 0.17152
 16 O6    0.19898 0.49974 0.25506
 17 O10   0.25985 0.19500 0.03602
 18 O9    0.73331 0.17354 0.99335
 19 O7    0.74096 0.51094 0.07294
 20 O13   0.60780 0.28399 0.83804
 21 O14   0.67764 0.95830 0.70912
 22 O15   0.77133 0.47574 0.74861
 23 O3    0.12543 0.40791 0.90713
 24 O16   0.16744 0.71383 0.66618
 25 O2    0.19561 0.71379 0.99290
 26 O16   0.83140 0.78565 0.83364
 27 O1    0.63539 0.64571 0.94972
 28 O12   0.35597 0.91069 0.90343
 29 O11   0.62085 0.02613 0.08809
 30 O14   0.32149 0.54075 0.79070
 31 O13   0.39130 0.21537 0.66189
 32 O15   0.22797 0.02313 0.75130
 33 P1    0.64561 0.01087 0.30078
 34 P2    0.40981 0.27153 0.45217
 35 P1    0.35287 0.48993 0.19922
 36 P3    0.67279 0.83673 0.56265
 37 P4    0.63142 0.52917 0.80381
 38 P3    0.32591 0.66338 0.93736
 39 P4    0.36772 0.96999 0.69607
 40 P2    0.58898 0.22880 0.04776
 41 Ca1   0.74191 0.90910 0.42056
 42 Ca1   0.25716 0.59138 0.07948
 43 Cu1   0.72791 0.05920 0.16742
 44 Cu2   0.99918 0.74989 0.25036
 45 Cu1   0.26942 0.44264 0.33263
 46 Cu3   0.05065 0.57435 0.50797
 47 Cu4   0.30205 0.24223 0.58425
 48 Cu5   0.73454 0.56506 0.67351
 49 Cu6   0.99964 0.24942 0.74995
 50 Cu4   0.69717 0.25722 0.91567
 51 Cu5   0.26448 0.93403 0.82645
 52 Cu3   0.94792 0.92551 0.99207
```

| Site | Atoms in the cell | Neighbours (within 1.2 times either atom's nearest, as they are or scaled by covalent radii, with no atom but hydrogen between; a cation among anions lists only those) |
| --- | --- | --- |
| O1 | 2 | 1 P at 1.54 Å; 1 Cu at 1.94 Å |
| O2 | 2 | 1 P at 1.54 Å; 1 Cu at 1.92 Å; 1 Ca at 2.27 Å |
| O3 | 2 | 1 P at 1.51 Å; 1 Cu at 1.94 Å |
| O4 | 2 | 1 P at 1.56 Å; 1 Cu at 1.94 Å; 1 Ca at 2.33 Å |
| O5 | 2 | 1 P at 1.53 Å; 1 Cu at 2.00 Å |
| O6 | 2 | 1 P at 1.56 Å; 2 Cu at 1.92–1.96 Å |
| O7 | 2 | 1 P at 1.52 Å; 2 Ca at 2.35–2.51 Å |
| O8 | 2 | 1 P at 1.53 Å; 1 Cu at 1.95 Å; 1 Ca at 2.62 Å |
| O9 | 2 | 1 P at 1.56 Å; 2 Cu at 1.95–1.98 Å |
| O10 | 2 | 1 P at 1.54 Å; 1 Cu at 1.93 Å; 1 Ca at 2.34 Å |
| O11 | 2 | 1 P at 1.55 Å; 1 Cu at 1.96 Å; 1 Ca at 2.36 Å |
| O12 | 2 | 1 P at 1.56 Å; 2 Cu at 1.93–2.00 Å |
| O13 | 2 | 1 P at 1.57 Å; 2 Cu at 1.94–2.02 Å |
| O14 | 2 | 1 P at 1.53 Å; 1 Cu at 1.97 Å |
| O15 | 2 | 1 P at 1.56 Å; 2 Cu at 1.91–1.93 Å |
| O16 | 2 | 1 P at 1.51 Å; 1 Cu at 1.95 Å |
| P1 | 2 | 4 O at 1.53–1.56 Å |
| P2 | 2 | 4 O at 1.52–1.56 Å |
| P3 | 2 | 4 O at 1.51–1.56 Å |
| P4 | 2 | 4 O at 1.51–1.57 Å |
| Ca1 | 2 | 7 O at 2.27–2.61 Å |
| Cu1 | 2 | 4 O at 1.94–1.96 Å |
| Cu2 | 1 | 4 O at 1.92–2.00 Å |
| Cu3 | 2 | 4 O at 1.92–1.95 Å |
| Cu4 | 2 | 4 O at 1.94–2.00 Å |
| Cu5 | 2 | 4 O at 1.93–2.01 Å |
| Cu6 | 1 | 4 O at 1.91–1.97 Å |

The main run is in r²SCAN+U, on a 5×5×1 mesh of k-points. Its settings, its last cycles and its gradients are:

```
ENCUT = 600
LASPH = True
EDIFF = 1.0399999999999999e-05
ISMEAR = 0
SIGMA = 0.03
ISPIN = 2
LDAU = True
LDAUL = -1 -1 -1 2
LDAUU = 0.0 0.0 0.0 3.3
METAGGA = R2SCAN
LEFG = True
LHYPERFINE = True
NGYROMAG = 1 1 1 1

       N       E                     dE             d eps       ncg     rms          rms(c)
DAV:  22    -0.487266408025E+03   -0.40861E-04   -0.19688E-04 21928   0.288E-01    0.253E-02
DAV:  23    -0.487266419390E+03   -0.11364E-04   -0.19656E-04 22456   0.249E-01    0.187E-02
DAV:  24    -0.487266417115E+03    0.22749E-05   -0.49882E-05 14248   0.146E-01
   1 F= -.48726642E+03 E0= -.48726642E+03  d E =-.252892E-14  mag=     8.0008

Electric field gradients (V/A^2)
---------------------------------------------------------------------
 ion       V_xx      V_yy      V_zz      V_xy      V_xz      V_yz
---------------------------------------------------------------------
   1      72.225   -20.691   -51.534     1.834    41.304    32.554
   2      11.885   -56.624    44.739   -45.899   -50.458     7.739
   3       5.717    39.665   -45.381    49.101     9.789    45.822
   4     -22.104    64.908   -42.804   -12.283     7.490   -52.913
   5      80.207   -29.899   -50.308     8.294    29.427    27.224
   6      -4.148   -63.892    68.040   -50.761   -51.662   -14.984
   7     -26.313    54.348   -28.036     7.115     1.161    50.011
   8      -1.298     5.318    -4.020    57.916    25.357    50.003
   9     -11.743   -54.874    66.616   -52.762   -57.075     1.968
  10      -2.803     5.542    -2.740    58.376    25.375    49.925
  11      76.258   -35.431   -40.828    24.521    33.650    23.007
  12     -48.094     3.681    44.412   -26.842    44.999   -48.258
  13     -66.814    58.220     8.594    -6.554    37.121   -49.491
  14      80.454   -29.282   -51.172     8.762    28.643    26.455
  15     -23.002    65.268   -42.266   -12.445     7.790   -52.908
  16      -4.843   -63.655    68.498   -49.439   -53.336   -14.206
  17      76.298   -35.337   -40.961    24.541    33.501    22.987
  18     -12.212   -54.728    66.940   -53.033   -57.104     1.839
  19     -26.398    54.415   -28.018     7.189     1.058    49.886
  20     -66.162    54.244    11.918    -9.681    34.800   -53.284
  21      74.668   -24.205   -50.463     4.293    39.009    31.828
  22      -5.946   -63.134    69.081   -56.343   -52.769    -6.813
  23       5.672    39.554   -45.226    49.278     9.675    45.919
  24       5.466    37.940   -43.407    48.450    12.213    48.526
  25      11.896   -56.620    44.725   -45.841   -50.550     7.688
  26       5.473    38.227   -43.700    48.174    12.123    48.489
  27      72.351   -20.967   -51.383     1.943    41.163    32.437
  28     -66.640    57.862     8.778    -6.726    36.990   -49.413
  29     -48.300     3.106    45.194   -27.344    44.596   -47.972
  30      74.562   -24.178   -50.383     4.334    38.999    31.866
  31     -66.199    54.208    11.990    -9.737    34.801   -53.242
  32      -5.989   -63.163    69.152   -56.243   -52.720    -6.930
  33     -14.811     6.025     8.786    -5.397   -13.276    -9.609
  34       2.005   -11.046     9.042    -1.972    -9.555    -9.859
  35     -14.389     5.542     8.847    -5.529   -13.457    -9.478
  36      -2.060    -4.666     6.725   -11.356    -6.322   -16.148
  37      -7.752    -7.348    15.100   -13.612   -15.837   -14.330
  38      -2.292    -4.436     6.728   -11.310    -6.304   -16.160
  39      -7.893    -7.115    15.008   -13.680   -15.830   -14.418
  40       1.895   -11.180     9.286    -1.834    -9.717    -9.912
  41      10.580     8.077   -18.657    -8.504    -9.949    -9.258
  42      10.615     8.474   -19.089    -8.467    -9.956    -9.337
  43     -48.321   -41.115    89.436   104.995    40.959   -36.006
  44      42.715    45.590   -88.305   -33.151    62.344    57.565
  45     -46.970   -40.438    87.408   104.254    41.849   -37.242
  46      45.977    20.353   -66.330   -29.988    41.202    67.274
  47     -80.070   -68.622   148.692    87.441    69.075   -71.630
  48     -75.071   -63.920   138.991    78.744    65.078   -68.553
  49      44.467    26.119   -70.586   -24.138    44.404    61.153
  50     -78.714   -68.229   146.942    87.895    68.289   -70.708
  51     -75.174   -64.204   139.377    78.786    64.386   -68.160
  52      45.989    20.470   -66.460   -30.245    41.372    67.441
```

For an error bar it is repeated in LAK+U, on a 5×5×1 mesh of k-points. Its settings, its last cycles and its gradients are:

```
ENCUT = 600
LASPH = True
EDIFF = 1.0399999999999999e-05
ISMEAR = 0
SIGMA = 0.03
ISPIN = 2
LDAU = True
LDAUL = -1 -1 -1 2
LDAUU = 0.0 0.0 0.0 3.3
METAGGA = LAK
LEFG = True
LHYPERFINE = True
NGYROMAG = 1 1 1 1

       N       E                     dE             d eps       ncg     rms          rms(c)
DAV:  27    -0.169891285984E+03    0.11147E-03   -0.24916E-04 20048   0.678E-01    0.251E-02
DAV:  28    -0.169891320068E+03   -0.34085E-04   -0.49469E-04 24024   0.212E-01    0.201E-02
DAV:  29    -0.169891318189E+03    0.18797E-05   -0.34675E-05 13456   0.795E-02
   1 F= -.16989132E+03 E0= -.16989132E+03  d E =-.203290E-30  mag=     7.9969

Electric field gradients (V/A^2)
---------------------------------------------------------------------
 ion       V_xx      V_yy      V_zz      V_xy      V_xz      V_yz
---------------------------------------------------------------------
   1      74.410   -23.157   -51.253     0.834    40.743    29.283
   2       9.805   -57.151    47.346   -43.408   -51.885     8.323
   3       1.103    42.055   -43.158    47.865    10.721    47.379
   4     -21.751    64.634   -42.883   -16.183     8.742   -54.120
   5      81.985   -31.876   -50.108     6.449    28.528    24.209
   6      -4.065   -64.232    68.298   -47.606   -54.408   -14.243
   7     -29.223    56.644   -27.421     7.188     1.621    51.073
   8      -4.493     7.057    -2.563    56.193    26.252    51.786
   9     -11.220   -55.475    66.695   -50.306   -58.852     3.390
  10      -5.864     7.180    -1.317    56.569    26.315    51.738
  11      78.347   -37.583   -40.764    23.829    32.933    19.941
  12     -45.984     5.018    40.967   -28.300    44.329   -49.833
  13     -64.751    58.677     6.073    -8.873    35.550   -50.924
  14      82.179   -31.222   -50.957     6.922    27.796    23.570
  15     -22.566    64.924   -42.357   -16.307     8.997   -54.125
  16      -4.639   -63.937    68.576   -46.388   -55.847   -13.740
  17      78.366   -37.479   -40.888    23.858    32.799    19.926
  18     -11.612   -55.325    66.937   -50.570   -58.868     3.362
  19     -29.294    56.706   -27.411     7.263     1.522    50.961
  20     -64.061    54.880     9.181   -12.167    33.470   -54.635
  21      76.906   -26.955   -49.951     3.367    38.581    28.708
  22      -5.950   -63.218    69.168   -53.742   -54.649    -5.110
  23       1.035    41.946   -42.982    48.010    10.623    47.480
  24       0.999    40.262   -41.261    47.314    13.087    50.023
  25       9.823   -57.138    47.315   -43.350   -51.973     8.276
  26       0.990    40.574   -41.564    47.038    12.976    49.964
  27      74.544   -23.412   -51.133     0.943    40.585    29.172
  28     -64.543    58.352     6.191    -9.076    35.432   -50.854
  29     -46.118     4.500    41.618   -28.784    44.014   -49.545
  30      76.805   -26.959   -49.846     3.382    38.580    28.718
  31     -64.100    54.866     9.233   -12.230    33.458   -54.615
  32      -6.006   -63.246    69.253   -53.641   -54.563    -5.247
  33     -15.074     6.259     8.815    -5.611   -13.436   -10.002
  34       1.588   -10.732     9.144    -1.854    -9.533   -10.150
  35     -14.661     5.795     8.866    -5.721   -13.608    -9.862
  36      -2.234    -4.730     6.964   -11.531    -6.359   -16.595
  37      -7.997    -7.404    15.401   -13.715   -15.945   -14.781
  38      -2.463    -4.501     6.963   -11.482    -6.338   -16.607
  39      -8.119    -7.221    15.340   -13.791   -15.977   -14.853
  40       1.505   -10.887     9.381    -1.720    -9.707   -10.183
  41      11.211     8.313   -19.525    -8.422   -10.197    -9.880
  42      11.285     8.725   -20.010    -8.372   -10.209    -9.954
  43     -49.119   -43.224    92.343   110.990    42.631   -37.774
  44      45.625    47.775   -93.400   -35.064    66.315    61.493
  45     -47.535   -42.691    90.227   110.164    43.150   -38.678
  46      49.133    21.887   -71.021   -31.089    44.824    72.548
  47     -80.645   -69.558   150.203    92.546    70.856   -72.820
  48     -76.493   -65.544   142.037    83.149    67.168   -70.024
  49      48.054    27.691   -75.745   -25.747    47.623    65.589
  50     -79.413   -69.060   148.473    93.063    70.136   -72.000
  51     -76.734   -65.881   142.615    83.167    66.459   -69.617
  52      49.048    21.949   -70.997   -31.148    45.035    72.791
```

In r²SCAN, every nucleus was given a gyromagnetic ratio of 1 MHz/T, so a coupling in MHz, times half of the cell's moment of 8.001 μB, is a field in tesla.

```
Fermi contact (isotropic) hyperfine coupling parameter (MHz)
 -------------------------------------------------------------
  ion      A_pw      A_1PS     A_1AE     A_1c      A_tot
 -------------------------------------------------------------
   1       0.239     0.239     1.290    -0.186     1.290
   2       0.232     0.231     1.235    -0.181     1.235
   3       0.199     0.198     0.846    -0.169     0.846
   4       0.179     0.179     1.128    -0.130     1.129
   5       0.200     0.200     1.228    -0.148     1.228
   6       0.025     0.025    -0.378    -0.050    -0.379
   7       0.030     0.030     0.057    -0.029     0.057
   8      -0.138    -0.138    -0.837     0.102    -0.837
   9       0.351     0.350     2.459    -0.239     2.460
  10       0.187     0.187     1.012    -0.146     1.012
  11       0.206     0.206     1.378    -0.145     1.378
  12       0.192     0.192     1.246    -0.138     1.246
  13       0.311     0.311     2.080    -0.218     2.081
  14       0.214     0.214     1.213    -0.164     1.213
  15      -0.181    -0.181    -1.193     0.128    -1.193
  16       0.366     0.365     2.460    -0.255     2.461
  17       0.194     0.193     1.358    -0.132     1.358
  18       0.324     0.323     2.370    -0.214     2.371
  19       0.031     0.031     0.073    -0.029     0.073
  20       0.356     0.355     2.284    -0.256     2.285
  21       0.246     0.246     1.374    -0.189     1.374
  22       0.372     0.371     2.541    -0.257     2.542
  23       0.199     0.199     0.849    -0.169     0.849
  24       0.202     0.202     0.884    -0.170     0.884
  25       0.229     0.229     1.228    -0.179     1.228
  26       0.202     0.202     0.885    -0.170     0.885
  27       0.239     0.238     1.286    -0.186     1.287
  28       0.312     0.312     2.080    -0.220     2.080
  29      -0.158    -0.157    -1.130     0.106    -1.131
  30       0.246     0.246     1.375    -0.190     1.376
  31       0.357     0.356     2.286    -0.257     2.286
  32       0.372     0.371     2.538    -0.257     2.538
  33      -0.000     0.000    -0.022    -0.001    -0.022
  34      -0.001    -0.001     0.283     0.000     0.283
  35      -0.000    -0.000     0.053    -0.000     0.053
  36      -0.000    -0.000     0.077    -0.001     0.077
  37      -0.001    -0.001     0.245    -0.000     0.244
  38      -0.000    -0.000     0.076    -0.001     0.076
  39      -0.001    -0.001     0.244    -0.000     0.244
  40      -0.000    -0.000     0.116    -0.000     0.116
  41       0.001     0.001    -0.002    -0.002    -0.002
  42       0.001     0.001     0.046    -0.001     0.046
  43      -3.547    -3.546    -3.191     7.009    -3.192
  44       3.488     3.486     3.221    -6.895     3.222
  45       3.572     3.570     3.314    -7.057     3.315
  46       3.516     3.515     2.837    -6.961     2.839
  47       3.599     3.598     3.646    -7.100     3.647
  48       3.595     3.594     3.786    -7.091     3.787
  49       3.510     3.509     2.920    -6.949     2.922
  50       3.595     3.594     3.588    -7.092     3.589
  51       3.593     3.592     3.767    -7.088     3.768
  52       3.515     3.514     2.845    -6.960     2.847

Dipolar hyperfine coupling parameters (MHz)
 ---------------------------------------------------------------------
  ion      A_xx      A_yy      A_zz      A_xy      A_xz      A_yz
 ---------------------------------------------------------------------
   1      -0.109     0.161    -0.053     0.166     0.097     0.263
   2       0.259    -0.018    -0.241    -0.303     0.055    -0.050
   3       0.358    -0.156    -0.202     0.068    -0.059    -0.043
   4       0.026     0.188    -0.214     0.282     0.025     0.052
   5      -0.098     0.097     0.002     0.197     0.102     0.207
   6       0.241     0.206    -0.448    -0.276    -0.101     0.076
   7       0.014    -0.015     0.001     0.027     0.010     0.010
   8      -0.231     0.016     0.215    -0.142     0.100     0.035
   9      -0.032    -0.005     0.037    -0.314     0.110    -0.192
  10       0.278    -0.082    -0.195     0.133    -0.043    -0.044
  11      -0.110     0.106     0.004     0.149     0.111     0.228
  12      -0.166    -0.185     0.350     0.033     0.087     0.099
  13      -0.200     0.019     0.181     0.166     0.205     0.139
  14      -0.105     0.131    -0.026     0.191     0.125     0.244
  15      -0.039    -0.223     0.262    -0.272    -0.045    -0.052
  16       0.030    -0.067     0.037    -0.365     0.187    -0.140
  17      -0.119     0.099     0.020     0.172     0.101     0.239
  18      -0.005    -0.021     0.026    -0.330     0.125    -0.148
  19       0.016    -0.028     0.013     0.032     0.011     0.016
  20      -0.207     0.001     0.206     0.198     0.194     0.132
  21      -0.118     0.193    -0.074     0.167     0.101     0.264
  22       0.040    -0.056     0.015    -0.322     0.134    -0.215
  23       0.360    -0.157    -0.203     0.069    -0.058    -0.043
  24       0.349    -0.149    -0.201     0.068    -0.052    -0.036
  25       0.258    -0.019    -0.239    -0.307     0.051    -0.055
  26       0.351    -0.149    -0.201     0.068    -0.050    -0.035
  27      -0.109     0.158    -0.050     0.167     0.098     0.263
  28      -0.201     0.019     0.182     0.169     0.204     0.140
  29       0.139     0.125    -0.264    -0.019    -0.139    -0.125
  30      -0.119     0.194    -0.075     0.168     0.100     0.264
  31      -0.208     0.000     0.208     0.198     0.194     0.133
  32       0.041    -0.055     0.014    -0.322     0.134    -0.215
  33      -0.003     0.028    -0.025    -0.037     0.023    -0.001
  34       0.014    -0.014     0.000    -0.031    -0.028    -0.011
  35       0.025    -0.050     0.025    -0.006    -0.040    -0.005
  36      -0.007     0.031    -0.024    -0.027    -0.005    -0.010
  37       0.002     0.021    -0.023    -0.044    -0.031     0.002
  38      -0.007     0.031    -0.023    -0.027    -0.005    -0.010
  39       0.002     0.021    -0.023    -0.044    -0.031     0.002
  40       0.038    -0.070     0.032    -0.004    -0.039     0.016
  41      -0.009     0.000     0.008     0.002    -0.001     0.002
  42      -0.011    -0.016     0.027    -0.008    -0.000    -0.000
  43       1.617     1.509    -3.126    -4.685    -1.539     1.468
  44       2.228     2.171    -4.399    -1.802     2.855     2.630
  45      -1.614    -1.523     3.137     4.689     1.554    -1.494
  46       2.489     1.326    -3.815    -1.347     2.435     3.727
  47      -2.182    -2.137     4.319     3.467     2.122    -2.230
  48      -2.274    -2.230     4.505     3.213     2.192    -2.339
  49       2.643     1.641    -4.284    -1.526     2.357     3.313
  50      -2.144    -2.140     4.284     3.498     2.103    -2.218
  51      -2.280    -2.249     4.529     3.216     2.172    -2.324
  52       2.484     1.327    -3.811    -1.350     2.442     3.727
```

In LAK, every nucleus was given a gyromagnetic ratio of 1 MHz/T, so a coupling in MHz, times half of the cell's moment of 7.997 μB, is a field in tesla.

```
Fermi contact (isotropic) hyperfine coupling parameter (MHz)
 -------------------------------------------------------------
  ion      A_pw      A_1PS     A_1AE     A_1c      A_tot
 -------------------------------------------------------------
   1       0.223     0.222     1.295    -0.169     1.295
   2       0.217     0.216     1.249    -0.164     1.250
   3       0.183     0.183     0.853    -0.151     0.854
   4       0.165     0.164     1.126    -0.114     1.127
   5       0.195     0.194     1.283    -0.139     1.284
   6       0.021     0.021    -0.373    -0.044    -0.373
   7       0.024     0.024     0.046    -0.024     0.046
   8      -0.132    -0.132    -0.857     0.094    -0.858
   9       0.335     0.333     2.478    -0.220     2.480
  10       0.176     0.175     1.033    -0.132     1.033
  11       0.195     0.194     1.387    -0.132     1.388
  12       0.181     0.180     1.250    -0.125     1.251
  13       0.294     0.292     2.081    -0.199     2.083
  14       0.202     0.201     1.229    -0.149     1.230
  15      -0.174    -0.173    -1.224     0.118    -1.225
  16       0.347     0.346     2.474    -0.234     2.476
  17       0.185     0.184     1.370    -0.122     1.371
  18       0.310     0.308     2.387    -0.198     2.389
  19       0.027     0.027     0.070    -0.025     0.070
  20       0.337     0.335     2.293    -0.234     2.295
  21       0.231     0.230     1.383    -0.172     1.384
  22       0.351     0.349     2.541    -0.233     2.542
  23       0.183     0.183     0.857    -0.151     0.857
  24       0.187     0.186     0.891    -0.153     0.891
  25       0.215     0.214     1.243    -0.162     1.244
  26       0.187     0.186     0.891    -0.153     0.891
  27       0.223     0.222     1.292    -0.168     1.292
  28       0.295     0.293     2.081    -0.200     2.083
  29      -0.153    -0.152    -1.153     0.100    -1.154
  30       0.231     0.230     1.384    -0.172     1.385
  31       0.337     0.336     2.294    -0.234     2.296
  32       0.351     0.349     2.537    -0.233     2.539
  33       0.000     0.000    -0.037    -0.001    -0.037
  34      -0.001    -0.001     0.280     0.000     0.280
  35      -0.000    -0.000     0.052    -0.000     0.052
  36      -0.000    -0.000     0.059    -0.001     0.059
  37      -0.001    -0.001     0.227    -0.000     0.227
  38      -0.000    -0.000     0.058    -0.001     0.058
  39      -0.001    -0.001     0.226    -0.000     0.226
  40      -0.000    -0.000     0.120     0.000     0.120
  41       0.000     0.000    -0.005    -0.001    -0.005
  42       0.002     0.002     0.049    -0.001     0.049
  43      -3.696    -3.695    -2.095     7.344    -2.096
  44       3.637     3.635     2.178    -7.226     2.179
  45       3.714     3.713     2.209    -7.378     2.210
  46       3.667     3.665     1.753    -7.295     1.755
  47       3.725     3.724     2.632    -7.386     2.633
  48       3.720     3.719     2.739    -7.376     2.740
  49       3.657     3.656     1.831    -7.276     1.832
  50       3.723     3.722     2.566    -7.382     2.567
  51       3.719     3.718     2.746    -7.374     2.748
  52       3.666     3.665     1.759    -7.294     1.761

Dipolar hyperfine coupling parameters (MHz)
 ---------------------------------------------------------------------
  ion      A_xx      A_yy      A_zz      A_xy      A_xz      A_yz
 ---------------------------------------------------------------------
   1      -0.098     0.148    -0.050     0.152     0.091     0.240
   2       0.238    -0.018    -0.220    -0.275     0.051    -0.046
   3       0.326    -0.141    -0.185     0.062    -0.055    -0.036
   4       0.019     0.173    -0.192     0.253     0.023     0.044
   5      -0.091     0.088     0.003     0.181     0.096     0.191
   6       0.222     0.186    -0.408    -0.249    -0.088     0.071
   7       0.010    -0.012     0.002     0.023     0.008     0.010
   8      -0.219     0.020     0.199    -0.131     0.090     0.032
   9      -0.028    -0.004     0.032    -0.291     0.102    -0.178
  10       0.256    -0.079    -0.177     0.124    -0.041    -0.038
  11      -0.099     0.095     0.003     0.137     0.101     0.209
  12      -0.152    -0.169     0.321     0.030     0.083     0.089
  13      -0.186     0.022     0.164     0.152     0.190     0.130
  14      -0.094     0.120    -0.026     0.176     0.117     0.223
  15      -0.034    -0.205     0.239    -0.244    -0.036    -0.046
  16       0.027    -0.061     0.033    -0.334     0.171    -0.135
  17      -0.108     0.090     0.018     0.156     0.093     0.218
  18      -0.005    -0.017     0.022    -0.304     0.115    -0.139
  19       0.011    -0.026     0.015     0.027     0.009     0.015
  20      -0.193     0.007     0.186     0.180     0.179     0.123
  21      -0.106     0.176    -0.070     0.153     0.093     0.242
  22       0.038    -0.050     0.011    -0.297     0.124    -0.199
  23       0.328    -0.142    -0.186     0.063    -0.054    -0.036
  24       0.320    -0.136    -0.184     0.063    -0.048    -0.030
  25       0.237    -0.019    -0.218    -0.278     0.047    -0.050
  26       0.321    -0.136    -0.185     0.062    -0.047    -0.029
  27      -0.098     0.146    -0.048     0.153     0.092     0.240
  28      -0.187     0.022     0.165     0.155     0.188     0.131
  29       0.126     0.115    -0.241    -0.017    -0.124    -0.114
  30      -0.106     0.177    -0.071     0.154     0.093     0.242
  31      -0.194     0.007     0.187     0.180     0.180     0.124
  32       0.038    -0.049     0.011    -0.297     0.124    -0.199
  33      -0.004     0.027    -0.023    -0.041     0.023    -0.002
  34       0.014    -0.013    -0.002    -0.033    -0.029    -0.012
  35       0.024    -0.046     0.022    -0.006    -0.040    -0.005
  36      -0.008     0.031    -0.023    -0.029    -0.005    -0.009
  37       0.003     0.021    -0.024    -0.047    -0.031     0.003
  38      -0.008     0.031    -0.023    -0.030    -0.005    -0.010
  39       0.003     0.021    -0.024    -0.047    -0.031     0.003
  40       0.039    -0.072     0.032    -0.007    -0.039     0.014
  41      -0.008     0.000     0.008     0.001    -0.002     0.002
  42      -0.011    -0.016     0.027    -0.008    -0.001    -0.000
  43       1.585     1.505    -3.089    -4.621    -1.515     1.449
  44       2.192     2.147    -4.339    -1.752     2.838     2.616
  45      -1.574    -1.524     3.098     4.628     1.522    -1.469
  46       2.454     1.312    -3.766    -1.320     2.408     3.683
  47      -2.125    -2.083     4.208     3.464     2.081    -2.181
  48      -2.223    -2.181     4.404     3.212     2.148    -2.288
  49       2.601     1.621    -4.222    -1.480     2.330     3.283
  50      -2.090    -2.082     4.172     3.493     2.064    -2.170
  51      -2.232    -2.197     4.429     3.214     2.127    -2.272
  52       2.448     1.312    -3.760    -1.320     2.415     3.684
```

At Cu4, atom 47 of the table, the tensor's principal values are 13.81, 176.79 and -190.60 V/Å². As 1 V/Å² is 10²⁰ V/m², Vzz = -19.060×10²¹ V/m², and η = |1.381 − (17.679)|/19.060 = 0.86. Its coupling is C_Q = eQVzz/h = 0.02418 × (-220) × (-19.060) = 101.389 MHz.

| Site | Atoms | Vzz (10²¹ V/m²) | η |
| --- | --- | --- | --- |
| O1 | 2 | +8.602 ± 0.126 | 0.86 ± 0.08 |
| O2 | 2 | +8.947 ± 0.149 | 0.83 ± 0.06 |
| O3 | 2 | +8.878 ± 0.076 | 0.52 ± 0.04 |
| O4 | 2 | +8.859 ± 0.174 | 0.45 ± 0.01 |
| O5 | 2 | +8.818 ± 0.073 | 0.62 ± 0.06 |
| O6 | 2 | -10.180 ± 0.201 | 0.90 ± 0.08 |
| O7 | 2 | +7.839 ± 0.282 | 0.32 ± 0.05 |
| O8 | 2 | +9.113 ± 0.067 | 0.39 ± 0.03 |
| O9 | 2 | +10.162 ± 0.167 | 0.91 ± 0.07 |
| O10 | 2 | +9.219 ± 0.072 | 0.35 ± 0.06 |
| O11 | 2 | +9.553 ± 0.004 | 0.41 ± 0.03 |
| O12 | 2 | +9.277 ± 0.125 | 0.79 ± 0.08 |
| O13 | 2 | +9.524 ± 0.125 | 0.69 ± 0.08 |
| O14 | 2 | +8.736 ± 0.140 | 0.79 ± 0.08 |
| O15 | 2 | -10.465 ± 0.242 | 0.89 ± 0.08 |
| O16 | 2 | +8.939 ± 0.089 | 0.52 ± 0.04 |
| P1 | 2 | -2.348 ± 0.049 | 0.59 ± <0.01 |
| P2 | 2 | +1.771 ± 0.014 | 0.91 ± 0.02 |
| P3 | 2 | -2.375 ± 0.047 | 0.54 ± 0.02 |
| P4 | 2 | -3.108 ± 0.047 | 0.61 ± 0.01 |
| Ca1 | 2 | -2.580 ± 0.110 | 0.40 ± 0.03 |
| Cu1 | 2 | -16.112 ± 0.780 | 0.25 ± 0.02 |
| Cu2 | 1 | -13.697 ± 0.849 | 0.13 ± <0.01 |
| Cu3 | 2 | -11.873 ± 0.881 | 0.11 ± 0.02 |
| Cu4 | 2 | -19.060 ± 0.647 | 0.86 ± 0.04 |
| Cu5 | 2 | -17.653 ± 0.659 | 0.90 ± 0.03 |
| Cu6 | 1 | -11.607 ± 0.844 | 0.06 ± <0.01 |

| Site | Nucleus | C_Q (MHz) | Lines with no applied or hyperfine field (MHz) |
| --- | --- | --- | --- |
| O1 | ¹⁷O | -5.32 ± 0.08 | 1.28, 1.44 |
| O2 | ¹⁷O | -5.54 ± 0.09 | 1.31, 1.51 |
| O3 | ¹⁷O | -5.50 ± 0.05 | 1.04, 1.57 |
| O4 | ¹⁷O | -5.48 ± 0.11 | 0.99, 1.59 |
| O5 | ¹⁷O | -5.46 ± 0.05 | 1.11, 1.54 |
| O6 | ¹⁷O | +6.30 ± 0.12 | 1.56, 1.70 |
| O7 | ¹⁷O | -4.85 ± 0.17 | 0.80, 1.43 |
| O8 | ¹⁷O | -5.64 ± 0.04 | 0.98, 1.65 |
| O9 | ¹⁷O | -6.29 ± 0.10 | 1.56, 1.69 |
| O10 | ¹⁷O | -5.71 ± 0.04 | 0.96, 1.67 |
| O11 | ¹⁷O | -5.91 ± <0.01 | 1.04, 1.72 |
| O12 | ¹⁷O | -5.74 ± 0.08 | 1.32, 1.57 |
| O13 | ¹⁷O | -5.90 ± 0.08 | 1.26, 1.64 |
| O14 | ¹⁷O | -5.41 ± 0.09 | 1.24, 1.48 |
| O15 | ¹⁷O | +6.48 ± 0.15 | 1.60, 1.74 |
| O16 | ¹⁷O | -5.53 ± 0.05 | 1.04, 1.59 |
| Ca1 | ⁴³Ca | +2.55 ± 0.11 | 0.27, 0.34, 0.54 |
| Cu1 | ⁶³Cu | +85.7 ± 4.1 | 43.3 |
| Cu2 | ⁶³Cu | +72.9 ± 4.5 | 36.5 |
| Cu3 | ⁶³Cu | +63.2 ± 4.7 | 31.6 |
| Cu4 | ⁶³Cu | +101.4 ± 3.4 | 56.5 |
| Cu5 | ⁶³Cu | +93.9 ± 3.5 | 52.9 |
| Cu6 | ⁶³Cu | +61.7 ± 4.5 | 30.9 |

A contact field is the valence coupling A_tot and the core's A_1c together. The table's values are r²SCAN's, but for its last column. At Cu4 (atom 47) the field is (3.647 + (-7.100)) × 4.000 = -13.81 T. A negative field opposes the cell's net magnetic moment. Moments are those inside a sphere round each atom. Some like atoms ended with unlike spins, so each atom has its own row.

| Site | Moment (μB) | Valence part (T) | Core part (T) | Contact field (T) | Largest dipolar part (T) | Contact field in LAK (T) |
| --- | --- | --- | --- | --- | --- | --- |
| O1 (atom 1) | +0.054 | +5.16 | -0.74 | +4.42 ± 0.09 | +1.64 | +4.50 |
| O1 (atom 27) | +0.054 | +5.15 | -0.74 | +4.40 ± 0.09 | +1.64 | +4.49 |
| O2 (atom 2) | +0.052 | +4.94 | -0.72 | +4.22 ± 0.13 | +1.85 | +4.34 |
| O2 (atom 25) | +0.052 | +4.91 | -0.72 | +4.20 ± 0.13 | +1.86 | +4.33 |
| O3 (atom 3) | +0.046 | +3.38 | -0.68 | +2.71 ± 0.10 | +1.50 | +2.81 |
| O3 (atom 23) | +0.046 | +3.40 | -0.68 | +2.72 ± 0.10 | +1.50 | +2.82 |
| O4 (atom 4) | +0.040 | +4.52 | -0.52 | +4.00 ± 0.05 | +1.62 | +4.05 |
| O4 (atom 15) | -0.040 | -4.77 | +0.51 | -4.26 ± 0.17 | -1.70 | -4.43 |
| O5 (atom 5) | +0.045 | +4.91 | -0.59 | +4.32 ± 0.26 | +1.46 | +4.58 |
| O5 (atom 14) | +0.048 | +4.85 | -0.66 | +4.20 ± 0.13 | +1.64 | +4.32 |
| O6 (atom 6) | +0.007 | -1.52 | -0.20 | -1.72 ± 0.05 | +2.07 | -1.67 |
| O6 (atom 16) | +0.080 | +9.84 | -1.02 | +8.82 ± 0.14 | +1.90 | +8.96 |
| O7 (atom 7) | +0.007 | +0.23 | -0.12 | +0.11 ± 0.02 | +0.14 | +0.09 |
| O7 (atom 19) | +0.007 | +0.29 | -0.12 | +0.18 ± <0.01 | -0.19 | +0.18 |
| O8 (atom 8) | -0.031 | -3.35 | +0.41 | -2.94 ± 0.11 | -1.27 | -3.05 |
| O8 (atom 10) | +0.042 | +4.05 | -0.58 | +3.46 ± 0.14 | +1.31 | +3.60 |
| O9 (atom 9) | +0.077 | +9.84 | -0.96 | +8.88 ± 0.15 | +1.67 | +9.04 |
| O9 (atom 18) | +0.071 | +9.48 | -0.86 | +8.63 ± 0.13 | +1.65 | +8.76 |
| O10 (atom 11) | +0.046 | +5.51 | -0.58 | +4.93 ± 0.09 | +1.45 | +5.02 |
| O10 (atom 17) | +0.043 | +5.43 | -0.53 | +4.90 ± 0.09 | +1.52 | +4.99 |
| O11 (atom 12) | +0.043 | +4.98 | -0.55 | +4.43 ± 0.07 | +1.53 | +4.50 |
| O11 (atom 29) | -0.035 | -4.52 | +0.42 | -4.10 ± 0.11 | -1.36 | -4.21 |
| O12 (atom 13) | +0.069 | +8.32 | -0.87 | +7.45 ± 0.08 | +1.52 | +7.53 |
| O12 (atom 28) | +0.069 | +8.32 | -0.88 | +7.44 ± 0.09 | +1.52 | +7.53 |
| O13 (atom 20) | +0.079 | +9.14 | -1.02 | +8.12 ± 0.12 | +1.56 | +8.24 |
| O13 (atom 31) | +0.079 | +9.14 | -1.03 | +8.12 ± 0.13 | +1.56 | +8.24 |
| O14 (atom 21) | +0.056 | +5.50 | -0.76 | +4.74 ± 0.11 | +1.70 | +4.85 |
| O14 (atom 30) | +0.056 | +5.50 | -0.76 | +4.74 ± 0.11 | +1.70 | +4.85 |
| O15 (atom 22) | +0.082 | +10.17 | -1.03 | +9.14 ± 0.09 | +1.81 | +9.23 |
| O15 (atom 32) | +0.082 | +10.15 | -1.03 | +9.12 ± 0.10 | +1.82 | +9.22 |
| O16 (atom 24) | +0.047 | +3.54 | -0.68 | +2.86 ± 0.09 | +1.46 | +2.95 |
| O16 (atom 26) | +0.047 | +3.54 | -0.68 | +2.86 ± 0.09 | +1.46 | +2.95 |
| P1 (atom 33) | +0.001 | -0.09 | +0.00 | -0.09 ± 0.06 | +0.22 | -0.15 |
| P1 (atom 35) | +0.001 | +0.21 | +0.00 | +0.21 ± <0.01 | +0.26 | +0.21 |
| P2 (atom 34) | +0.003 | +1.13 | +0.00 | +1.13 ± 0.01 | -0.19 | +1.12 |
| P2 (atom 40) | +0.001 | +0.46 | +0.00 | +0.46 ± 0.02 | +0.30 | +0.48 |
| P3 (atom 36) | +0.002 | +0.31 | +0.00 | +0.30 ± 0.07 | +0.18 | +0.23 |
| P3 (atom 38) | +0.002 | +0.30 | +0.00 | +0.30 ± 0.07 | +0.18 | +0.23 |
| P4 (atom 37) | +0.004 | +0.98 | +0.00 | +0.98 ± 0.07 | +0.25 | +0.91 |
| P4 (atom 39) | +0.004 | +0.98 | +0.00 | +0.98 ± 0.07 | +0.25 | +0.90 |
| Ca1 (atom 41) | +0.001 | -0.01 | -0.01 | -0.02 ± 0.01 | -0.04 | -0.02 |
| Ca1 (atom 42) | +0.001 | +0.18 | +0.00 | +0.18 ± 0.01 | +0.11 | +0.19 |
| Cu1 (atom 43) | -0.779 | -12.77 | +28.04 | +15.27 ± 5.71 | +26.84 | +20.98 |
| Cu1 (atom 45) | +0.784 | +13.26 | -28.23 | -14.97 ± 5.69 | -26.92 | -20.66 |
| Cu2 (atom 44) | +0.762 | +12.89 | -27.58 | -14.69 ± 5.49 | -26.25 | -20.18 |
| Cu3 (atom 46) | +0.765 | +11.36 | -27.85 | -16.49 ± 5.66 | -26.49 | -22.15 |
| Cu3 (atom 52) | +0.765 | +11.39 | -27.84 | -16.45 ± 5.67 | -26.50 | -22.12 |
| Cu4 (atom 47) | +0.795 | +14.59 | -28.40 | -13.81 ± 5.19 | -26.01 | -19.00 |
| Cu4 (atom 50) | +0.794 | +14.36 | -28.37 | -14.01 ± 5.24 | -26.02 | -19.25 |
| Cu5 (atom 48) | +0.793 | +15.15 | -28.37 | -13.22 ± 5.32 | -25.63 | -18.54 |
| Cu5 (atom 51) | +0.793 | +15.07 | -28.35 | -13.28 ± 5.22 | -25.62 | -18.50 |
| Cu6 (atom 49) | +0.764 | +11.69 | -27.80 | -16.11 ± 5.66 | -26.40 | -21.77 |

### Cu3P2O8, a competing phase

Within 0.02 Å its space group is P-1, and its cell of 13 atoms has these vectors in Å, which fix x, y and z: a₁ = (4.8289, -0.0088, 0.0019); a₂ = (1.9129, 4.9091, 0.0009); a₃ = (0.3379, 1.8874, 5.8467). Each atom's number in VASP's tables for this cell (a supercell has its own), its site and its fractional coordinates are:

```
  1 O1    0.62582 0.85387 0.36228
  2 O1    0.37419 0.14613 0.63772
  3 O2    0.77158 0.77236 0.99364
  4 O2    0.22842 0.22764 0.00636
  5 O3    0.66972 0.34654 0.82883
  6 O4    0.84408 0.34602 0.34601
  7 O4    0.15592 0.65398 0.65399
  8 O3    0.33028 0.65346 0.17117
  9 P1    0.64077 0.64771 0.22197
 10 P1    0.35923 0.35229 0.77803
 11 Cu1   0.72623 0.78065 0.68099
 12 Cu1   0.27377 0.21935 0.31901
 13 Cu2   0.00000 0.00000 0.00000
```

| Site | Atoms in the cell | Neighbours (within 1.2 times either atom's nearest, as they are or scaled by covalent radii, with no atom but hydrogen between; a cation among anions lists only those) |
| --- | --- | --- |
| O1 | 2 | 1 P at 1.56 Å; 2 Cu at 1.93–2.01 Å |
| O2 | 2 | 1 P at 1.56 Å; 2 Cu at 1.91–1.93 Å |
| O3 | 2 | 1 P at 1.54 Å; 2 Cu at 1.97–2.30 Å |
| O4 | 2 | 1 P at 1.51 Å; 1 Cu at 1.95 Å |
| P1 | 2 | 4 O at 1.51–1.56 Å |
| Cu1 | 2 | 5 O at 1.93–2.30 Å |
| Cu2 | 1 | 4 O at 1.91–1.97 Å |

The main run is in r²SCAN+U, on a 5×5×4 mesh of k-points. Its settings, its last cycles and its gradients are:

```
ENCUT = 600
LASPH = True
EDIFF = 2.5999999999999997e-06
ISMEAR = 0
SIGMA = 0.03
ISPIN = 2
LDAU = True
LDAUL = -1 -1 2
LDAUU = 0.0 0.0 3.3
METAGGA = R2SCAN
LEFG = True
LHYPERFINE = True
NGYROMAG = 1 1 1

       N       E                     dE             d eps       ncg     rms          rms(c)
DAV:  16    -0.117678568988E+03    0.31593E-05   -0.12269E-04 25528   0.464E-01    0.305E-02
DAV:  17    -0.117678522069E+03    0.46919E-04   -0.41210E-05 23088   0.476E-01    0.109E-02
DAV:  18    -0.117678522805E+03   -0.73613E-06   -0.46880E-06 13040   0.972E-02
   1 F= -.11767852E+03 E0= -.11767852E+03  d E =-.306892E-13  mag=     3.0000

Electric field gradients (V/A^2)
---------------------------------------------------------------------
 ion       V_xx      V_yy      V_zz      V_xy      V_xz      V_yz
---------------------------------------------------------------------
   1     -61.778    51.355    10.424     9.824    36.886    53.405
   2     -61.778    51.355    10.424     9.824    36.886    53.405
   3      -1.817   -66.038    67.855    54.890   -52.369     5.885
   4      -1.817   -66.038    67.855    54.890   -52.369     5.885
   5      78.210   -27.601   -50.610    -4.238    36.514   -32.079
   6       7.791    34.849   -42.640   -45.861    13.916   -49.095
   7       7.791    34.849   -42.640   -45.861    13.916   -49.095
   8      78.210   -27.601   -50.610    -4.238    36.514   -32.079
   9      -6.288    -7.844    14.132    13.005   -14.553    14.219
  10      -6.288    -7.844    14.132    13.005   -14.553    14.219
  11     -74.739   -76.129   150.868   -77.388    64.591    74.597
  12     -74.739   -76.129   150.868   -77.388    64.591    74.597
  13      43.956    28.942   -72.898    26.968    44.678   -65.273
```

For an error bar it is repeated in LAK+U, on a 5×5×4 mesh of k-points. Its settings, its last cycles and its gradients are:

```
ENCUT = 600
LASPH = True
EDIFF = 2.5999999999999997e-06
ISMEAR = 0
SIGMA = 0.03
ISPIN = 2
LDAU = True
LDAUL = -1 -1 2
LDAUU = 0.0 0.0 3.3
METAGGA = LAK
LEFG = True
LHYPERFINE = True
NGYROMAG = 1 1 1

       N       E                     dE             d eps       ncg     rms          rms(c)
DAV:  19    -0.320053239345E+02   -0.54244E-04   -0.21663E-05 18696   0.802E-02    0.690E-03
DAV:  20    -0.320053575551E+02   -0.33621E-04   -0.29399E-06 12456   0.621E-02    0.427E-03
DAV:  21    -0.320053554302E+02    0.21249E-05   -0.17833E-06 11864   0.385E-02
   1 F= -.32005355E+02 E0= -.32005355E+02  d E =-.122232E-17  mag=     3.0000

Electric field gradients (V/A^2)
---------------------------------------------------------------------
 ion       V_xx      V_yy      V_zz      V_xy      V_xz      V_yz
---------------------------------------------------------------------
   1     -59.851    52.059     7.791    12.412    35.733    54.657
   2     -59.851    52.059     7.791    12.412    35.733    54.657
   3      -1.886   -66.040    67.926    52.394   -54.280     4.211
   4      -1.886   -66.040    67.926    52.394   -54.280     4.211
   5      80.378   -30.210   -50.168    -3.466    36.102   -28.924
   6       3.179    37.291   -40.470   -44.942    14.677   -50.529
   7       3.179    37.291   -40.470   -44.942    14.677   -50.529
   8      80.378   -30.210   -50.168    -3.466    36.102   -28.924
   9      -6.532    -7.882    14.414    13.092   -14.638    14.634
  10      -6.532    -7.882    14.414    13.092   -14.638    14.634
  11     -75.733   -78.223   153.956   -81.567    66.536    75.963
  12     -75.733   -78.223   153.956   -81.567    66.536    75.963
  13      47.772    30.308   -78.081    28.885    47.866   -69.723
```

In r²SCAN, every nucleus was given a gyromagnetic ratio of 1 MHz/T, so a coupling in MHz, times half of the cell's moment of 3.000 μB, is a field in tesla.

```
Fermi contact (isotropic) hyperfine coupling parameter (MHz)
 -------------------------------------------------------------
  ion      A_pw      A_1PS     A_1AE     A_1c      A_tot
 -------------------------------------------------------------
   1       0.900     0.898     5.823    -0.643     5.825
   2       0.900     0.898     5.823    -0.643     5.825
   3       0.996     0.993     6.814    -0.687     6.816
   4       0.996     0.993     6.814    -0.687     6.816
   5       0.645     0.644     3.720    -0.489     3.721
   6       0.526     0.525     2.247    -0.446     2.248
   7       0.526     0.525     2.247    -0.446     2.248
   8       0.645     0.644     3.720    -0.489     3.721
   9      -0.002    -0.002     0.657    -0.001     0.657
  10      -0.002    -0.002     0.657    -0.001     0.657
  11       9.601     9.598    10.192   -18.936    10.195
  12       9.601     9.598    10.192   -18.936    10.195
  13       9.379     9.375     7.963   -18.561     7.966

Dipolar hyperfine coupling parameters (MHz)
 ---------------------------------------------------------------------
  ion      A_xx      A_yy      A_zz      A_xy      A_xz      A_yz
 ---------------------------------------------------------------------
   1      -0.520    -0.006     0.526    -0.541     0.468    -0.311
   2      -0.520    -0.006     0.526    -0.541     0.468    -0.311
   3       0.088    -0.192     0.104     0.856     0.376     0.573
   4       0.088    -0.192     0.104     0.856     0.376     0.573
   5      -0.315     0.462    -0.147    -0.431     0.270    -0.704
   6       0.933    -0.428    -0.505    -0.126    -0.099     0.076
   7       0.933    -0.428    -0.505    -0.126    -0.099     0.076
   8      -0.315     0.462    -0.147    -0.431     0.270    -0.704
   9       0.002     0.028    -0.030     0.116    -0.083    -0.005
  10       0.002     0.028    -0.030     0.116    -0.083    -0.005
  11      -5.583    -6.916    12.499    -8.208     5.583     6.427
  12      -5.583    -6.916    12.499    -8.208     5.583     6.427
  13       7.034     4.254   -11.288     4.212     6.318    -8.924
```

In LAK, every nucleus was given a gyromagnetic ratio of 1 MHz/T, so a coupling in MHz, times half of the cell's moment of 3.000 μB, is a field in tesla.

```
Fermi contact (isotropic) hyperfine coupling parameter (MHz)
 -------------------------------------------------------------
  ion      A_pw      A_1PS     A_1AE     A_1c      A_tot
 -------------------------------------------------------------
   1       0.850     0.846     5.842    -0.586     5.846
   2       0.850     0.846     5.842    -0.586     5.846
   3       0.938     0.934     6.807    -0.623     6.812
   4       0.938     0.934     6.807    -0.623     6.812
   5       0.606     0.603     3.739    -0.445     3.741
   6       0.486     0.484     2.271    -0.400     2.272
   7       0.486     0.484     2.271    -0.400     2.272
   8       0.606     0.603     3.739    -0.445     3.741
   9      -0.002    -0.002     0.608    -0.001     0.608
  10      -0.002    -0.002     0.608    -0.001     0.608
  11       9.931     9.927     7.568   -19.681     7.572
  12       9.931     9.927     7.568   -19.681     7.572
  13       9.764     9.760     4.999   -19.420     5.002

Dipolar hyperfine coupling parameters (MHz)
 ---------------------------------------------------------------------
  ion      A_xx      A_yy      A_zz      A_xy      A_xz      A_yz
 ---------------------------------------------------------------------
   1      -0.486     0.006     0.479    -0.493     0.436    -0.290
   2      -0.486     0.006     0.479    -0.493     0.436    -0.290
   3       0.084    -0.176     0.091     0.787     0.346     0.530
   4       0.084    -0.176     0.091     0.787     0.346     0.530
   5      -0.283     0.420    -0.137    -0.396     0.251    -0.645
   6       0.852    -0.392    -0.460    -0.116    -0.094     0.062
   7       0.852    -0.392    -0.460    -0.116    -0.094     0.062
   8      -0.283     0.420    -0.137    -0.396     0.251    -0.645
   9       0.005     0.029    -0.034     0.124    -0.083    -0.006
  10       0.005     0.029    -0.034     0.124    -0.083    -0.006
  11      -5.445    -6.784    12.229    -8.199     5.465     6.284
  12      -5.445    -6.784    12.229    -8.199     5.465     6.284
  13       6.927     4.192   -11.119     4.108     6.238    -8.841
```

At Cu1, atom 11 of the table, the tensor's principal values are 1.75, 180.22 and -181.97 V/Å². As 1 V/Å² is 10²⁰ V/m², Vzz = -18.197×10²¹ V/m², and η = |0.175 − (18.022)|/18.197 = 0.98. Its coupling is C_Q = eQVzz/h = 0.02418 × (-220) × (-18.197) = 96.799 MHz.

| Site | Atoms | Vzz (10²¹ V/m²) | η |
| --- | --- | --- | --- |
| O1 | 2 | +9.367 ± 0.130 | 0.68 ± 0.07 |
| O2 | 2 | -10.367 ± 0.232 | 0.91 ± 0.08 |
| O3 | 2 | +8.920 ± 0.146 | 0.75 ± 0.08 |
| O4 | 2 | +8.705 ± 0.101 | 0.55 ± 0.05 |
| P1 | 2 | -2.956 ± 0.041 | 0.60 ± 0.01 |
| Cu1 | 2 | -18.197 ± 0.630 | 0.98 ± 0.03 |
| Cu2 | 1 | -12.114 ± 0.854 | 0.07 ± <0.01 |

| Site | Nucleus | C_Q (MHz) | Lines with no applied or hyperfine field (MHz) |
| --- | --- | --- | --- |
| O1 | ¹⁷O | -5.80 ± 0.08 | 1.23, 1.62 |
| O2 | ¹⁷O | +6.42 ± 0.14 | 1.60, 1.72 |
| O3 | ¹⁷O | -5.52 ± 0.09 | 1.23, 1.52 |
| O4 | ¹⁷O | -5.39 ± 0.06 | 1.04, 1.54 |
| Cu1 | ⁶³Cu | +96.8 ± 3.4 | 55.6 |
| Cu2 | ⁶³Cu | +64.4 ± 4.5 | 32.2 |

A contact field is the valence coupling A_tot and the core's A_1c together. The table's values are r²SCAN's, but for its last column. At Cu1 the field is (10.195 + (-18.936)) × 1.500 = -13.11 T. A negative field opposes the cell's net magnetic moment. Moments are those inside a sphere round each atom.

| Site | Moment (μB) | Valence part (T) | Core part (T) | Contact field (T) | Largest dipolar part (T) | Contact field in LAK (T) |
| --- | --- | --- | --- | --- | --- | --- |
| O1 | +0.075 | +8.74 | -0.96 | +7.77 ± 0.12 | +1.45 | +7.89 |
| O2 | +0.082 | +10.22 | -1.03 | +9.19 ± 0.09 | +1.82 | +9.28 |
| O3 | +0.055 | +5.58 | -0.73 | +4.85 ± 0.10 | +1.66 | +4.94 |
| O4 | +0.045 | +3.37 | -0.67 | +2.70 ± 0.11 | +1.43 | +2.81 |
| P1 | +0.004 | +0.99 | +0.00 | +0.98 ± 0.07 | +0.23 | +0.91 |
| Cu1 | +0.795 | +15.29 | -28.40 | -13.11 ± 5.05 | -25.42 | -18.16 |
| Cu2 | +0.766 | +11.95 | -27.84 | -15.89 ± 5.73 | -26.45 | -21.63 |

### Ca3Cu3P4O16, a competing phase

Within 0.02 Å its space group is P21/c, and its cell of 52 atoms has these vectors in Å, which fix x, y and z: a₁ = (0.0000, -4.8515, 0.0000); a₂ = (-8.8626, 0.0000, -0.0293); a₃ = (-1.0493, 0.0000, -14.5446). Each atom's number in VASP's tables for this cell (a supercell has its own), its site and its fractional coordinates are:

```
  1 O1    0.03139 0.41857 0.26048
  2 O1    0.53139 0.08143 0.23952
  3 O1    0.96861 0.58143 0.73952
  4 O1    0.46861 0.91857 0.76048
  5 O2    0.83677 0.88923 0.64394
  6 O2    0.33677 0.61077 0.85606
  7 O2    0.16323 0.11077 0.35606
  8 O2    0.66323 0.38923 0.14394
  9 O3    0.06788 0.21192 0.14847
 10 O3    0.56788 0.28808 0.35153
 11 O3    0.93212 0.78808 0.85153
 12 O3    0.43212 0.71192 0.64847
 13 O4    0.13598 0.49306 0.09961
 14 O4    0.63598 0.00694 0.40039
 15 O4    0.86402 0.50694 0.90039
 16 O4    0.36402 0.99306 0.59961
 17 O5    0.18940 0.50817 0.41821
 18 O5    0.68940 0.99183 0.08179
 19 O5    0.81060 0.49183 0.58179
 20 O5    0.31060 0.00817 0.91821
 21 O6    0.39547 0.24483 0.81876
 22 O6    0.89547 0.25517 0.68124
 23 O6    0.60453 0.75517 0.18124
 24 O6    0.10453 0.74483 0.31876
 25 O7    0.06318 0.74563 0.49108
 26 O7    0.56318 0.75437 0.00891
 27 O7    0.93682 0.25437 0.50892
 28 O7    0.43681 0.24563 0.99108
 29 O8    0.79241 0.10640 0.89972
 30 O8    0.29241 0.39360 0.60028
 31 O8    0.20759 0.89360 0.10028
 32 O8    0.70759 0.60640 0.39972
 33 P1    0.97794 0.37698 0.15978
 34 P1    0.47794 0.12302 0.34022
 35 P1    0.02206 0.62302 0.84022
 36 P1    0.52206 0.87698 0.65978
 37 P2    0.01165 0.65722 0.40605
 38 P2    0.51165 0.84278 0.09395
 39 P2    0.98835 0.34278 0.59395
 40 P2    0.48835 0.15722 0.90605
 41 Ca1   0.53720 0.46063 0.73415
 42 Ca1   0.03720 0.03937 0.76585
 43 Ca1   0.46280 0.53937 0.26585
 44 Ca1   0.96280 0.96063 0.23415
 45 Ca2   0.00000 0.00000 0.50000
 46 Ca2   0.50000 0.50000 0.00000
 47 Cu1   0.53232 0.82457 0.88022
 48 Cu1   0.03232 0.67543 0.61977
 49 Cu1   0.46768 0.17543 0.11977
 50 Cu1   0.96768 0.32457 0.38022
 51 Cu2   0.00000 0.00000 0.00000
 52 Cu2   0.50000 0.50000 0.50000
```

| Site | Atoms in the cell | Neighbours (within 1.2 times either atom's nearest, as they are or scaled by covalent radii, with no atom but hydrogen between; a cation among anions lists only those) |
| --- | --- | --- |
| O1 | 4 | 1 P at 1.56 Å; 1 Cu at 1.90 Å; 1 Ca at 2.35 Å |
| O2 | 4 | 1 P at 1.55 Å; 1 Cu at 2.17 Å; 2 Ca at 2.38–2.50 Å |
| O3 | 4 | 1 P at 1.55 Å; 1 Cu at 2.02 Å; 1 Ca at 2.52 Å |
| O4 | 4 | 1 P at 1.51 Å; 1 Ca at 2.28 Å |
| O5 | 4 | 1 P at 1.58 Å; 2 Cu at 1.92–2.06 Å; 1 Ca at 2.58 Å |
| O6 | 4 | 1 P at 1.51 Å; 1 Ca at 2.30 Å; 1 Ca at 2.67 Å |
| O7 | 4 | 1 P at 1.54 Å; 1 Cu at 1.94 Å; 1 Ca at 2.29 Å |
| O8 | 4 | 1 P at 1.55 Å; 1 Cu at 1.96 Å; 1 Ca at 2.40 Å |
| P1 | 4 | 4 O at 1.51–1.56 Å |
| P2 | 4 | 4 O at 1.51–1.58 Å |
| Ca1 | 4 | 7 O at 2.30–2.67 Å |
| Ca2 | 2 | 6 O at 2.28–2.38 Å |
| Cu1 | 4 | 5 O at 1.90–2.17 Å |
| Cu2 | 2 | 4 O at 1.92–1.96 Å |

The main run is in r²SCAN+U, on a 5×3×2 mesh of k-points. Its settings, its last cycles and its gradients are:

```
ENCUT = 600
LASPH = True
EDIFF = 1.0399999999999999e-05
ISMEAR = 0
SIGMA = 0.03
ISPIN = 2
LDAU = True
LDAUL = -1 -1 -1 2
LDAUU = 0.0 0.0 0.0 3.3
METAGGA = R2SCAN
LEFG = True
LHYPERFINE = True
NGYROMAG = 1 1 1 1

       N       E                     dE             d eps       ncg     rms          rms(c)
DAV:  19    -0.522152131115E+03   -0.67578E-05   -0.24418E-04 20400   0.283E-01    0.307E-02
DAV:  20    -0.522152159408E+03   -0.28292E-04   -0.78596E-05 15880   0.135E-01    0.163E-02
DAV:  21    -0.522152167196E+03   -0.77883E-05   -0.14498E-05 10380   0.108E-01
   1 F= -.52215217E+03 E0= -.52215217E+03  d E =-.239232E-25  mag=     6.0000

Electric field gradients (V/A^2)
---------------------------------------------------------------------
 ion       V_xx      V_yy      V_zz      V_xy      V_xz      V_yz
---------------------------------------------------------------------
   1     -38.502   -48.591    87.093    10.792    18.653     7.965
   2     -38.502   -48.591    87.093   -10.792    18.653    -7.965
   3     -38.502   -48.591    87.093    10.792    18.653     7.965
   4     -38.502   -48.591    87.093   -10.792    18.653    -7.965
   5     -26.670    74.500   -47.829    -0.386     8.081   -16.508
   6     -26.670    74.500   -47.829     0.386     8.081    16.508
   7     -26.670    74.500   -47.829    -0.386     8.081   -16.508
   8     -26.670    74.500   -47.829     0.386     8.081    16.508
   9      64.426    -1.764   -62.662   -39.335    14.013   -16.481
  10      64.426    -1.764   -62.662    39.335    14.013    16.481
  11      64.426    -1.764   -62.662   -39.335    14.013   -16.481
  12      64.426    -1.764   -62.662    39.335    14.013    16.481
  13      10.818    -7.887    -2.932    46.835   -42.598   -29.454
  14      10.818    -7.887    -2.932   -46.835   -42.598    29.454
  15      10.818    -7.887    -2.932    46.835   -42.598   -29.454
  16      10.818    -7.887    -2.932   -46.835   -42.598    29.454
  17      46.408     8.665   -55.073   -47.197     0.026    45.443
  18      46.408     8.665   -55.073    47.197     0.026   -45.443
  19      46.408     8.665   -55.073   -47.197     0.026    45.443
  20      46.408     8.665   -55.073    47.197     0.026   -45.443
  21     -13.590   -30.003    43.593    -7.591   -44.166    40.215
  22     -13.590   -30.003    43.593     7.591   -44.166   -40.215
  23     -13.590   -30.003    43.593    -7.591   -44.166    40.215
  24     -13.590   -30.003    43.593     7.591   -44.166   -40.215
  25     -11.660   -62.529    74.189     9.455    43.998    18.807
  26     -11.660   -62.529    74.189    -9.455    43.998   -18.807
  27     -11.660   -62.529    74.189     9.455    43.998    18.807
  28     -11.660   -62.529    74.189    -9.455    43.998   -18.807
  29     -41.250    66.248   -24.998   -53.047   -13.278    11.966
  30     -41.250    66.248   -24.998    53.047   -13.278   -11.966
  31     -41.250    66.248   -24.998   -53.047   -13.278    11.966
  32     -41.250    66.248   -24.998    53.047   -13.278   -11.966
  33      -6.245    -5.775    12.020    -9.700    14.949    11.859
  34      -6.245    -5.775    12.020     9.700    14.949   -11.859
  35      -6.245    -5.775    12.020    -9.700    14.949    11.859
  36      -6.245    -5.775    12.020     9.700    14.949   -11.859
  37      13.878     7.955   -21.833   -16.762     9.418     8.860
  38      13.878     7.955   -21.833    16.762     9.418    -8.860
  39      13.878     7.955   -21.833   -16.762     9.418     8.860
  40      13.878     7.955   -21.833    16.762     9.418    -8.860
  41     -11.119    10.324     0.795   -19.675     8.901     5.669
  42     -11.119    10.324     0.795    19.675     8.901    -5.669
  43     -11.119    10.324     0.795   -19.675     8.901     5.669
  44     -11.119    10.324     0.795    19.675     8.901    -5.669
  45     -10.942    16.582    -5.640     4.238    14.770   -31.278
  46     -10.942    16.582    -5.640    -4.238    14.770    31.278
  47     -94.092   -85.686   179.778   -67.570   -73.323    19.617
  48     -94.092   -85.686   179.778    67.570   -73.323   -19.617
  49     -94.092   -85.686   179.778   -67.570   -73.323    19.617
  50     -94.092   -85.686   179.778    67.570   -73.323   -19.617
  51     -83.403    48.154    35.249   -39.967   -55.560   -17.220
  52     -83.403    48.154    35.249    39.967   -55.560    17.220
```

For an error bar it is repeated in LAK+U, on a 5×3×2 mesh of k-points. Its settings, its last cycles and its gradients are:

```
ENCUT = 600
LASPH = True
EDIFF = 1.0399999999999999e-05
ISMEAR = 0
SIGMA = 0.03
ISPIN = 2
LDAU = True
LDAUL = -1 -1 -1 2
LDAUU = 0.0 0.0 0.0 3.3
METAGGA = LAK
LEFG = True
LHYPERFINE = True
NGYROMAG = 1 1 1 1

       N       E                     dE             d eps       ncg     rms          rms(c)
DAV:  21    -0.255228229075E+03   -0.30311E-04   -0.48287E-05 12230   0.117E-01    0.125E-02
DAV:  22    -0.255228214482E+03    0.14594E-04   -0.95986E-05 15090   0.715E-02    0.919E-03
DAV:  23    -0.255228217806E+03   -0.33244E-05   -0.12290E-05 10680   0.539E-02
   1 F= -.25522822E+03 E0= -.25522822E+03  d E =-.707491E-56  mag=     6.0000

Electric field gradients (V/A^2)
---------------------------------------------------------------------
 ion       V_xx      V_yy      V_zz      V_xy      V_xz      V_yz
---------------------------------------------------------------------
   1     -37.619   -48.370    85.989     9.480    21.867     9.294
   2     -37.619   -48.370    85.989    -9.480    21.867    -9.294
   3     -37.619   -48.370    85.989     9.480    21.867     9.294
   4     -37.619   -48.370    85.989    -9.480    21.867    -9.294
   5     -28.677    76.441   -47.765     0.824     7.493   -16.275
   6     -28.677    76.441   -47.765    -0.824     7.493    16.275
   7     -28.677    76.441   -47.765     0.824     7.493   -16.275
   8     -28.677    76.441   -47.765    -0.824     7.493    16.275
   9      67.179    -6.335   -60.843   -39.155    14.304   -15.370
  10      67.179    -6.335   -60.843    39.155    14.304    15.370
  11      67.179    -6.335   -60.843   -39.155    14.304   -15.370
  12      67.179    -6.335   -60.843    39.155    14.304    15.370
  13      12.708    -9.228    -3.480    47.458   -43.753   -29.220
  14      12.708    -9.228    -3.480   -47.458   -43.753    29.220
  15      12.708    -9.228    -3.480    47.458   -43.753   -29.220
  16      12.708    -9.228    -3.480   -47.458   -43.753    29.220
  17      47.848     8.007   -55.855   -50.174    -0.785    42.875
  18      47.848     8.007   -55.855    50.174    -0.785   -42.875
  19      47.848     8.007   -55.855   -50.174    -0.785    42.875
  20      47.848     8.007   -55.855    50.174    -0.785   -42.875
  21     -14.467   -30.014    44.481    -8.684   -44.670    40.431
  22     -14.467   -30.014    44.481     8.684   -44.670   -40.431
  23     -14.467   -30.014    44.481    -8.684   -44.670    40.431
  24     -14.467   -30.014    44.481     8.684   -44.670   -40.431
  25     -11.590   -60.064    71.654    10.235    46.361    19.216
  26     -11.590   -60.064    71.654   -10.235    46.361   -19.216
  27     -11.590   -60.064    71.654    10.235    46.361    19.216
  28     -11.590   -60.064    71.654   -10.235    46.361   -19.216
  29     -40.924    68.149   -27.225   -52.026   -11.589    10.108
  30     -40.924    68.149   -27.225    52.026   -11.589   -10.108
  31     -40.924    68.149   -27.225   -52.026   -11.589    10.108
  32     -40.924    68.149   -27.225    52.026   -11.589   -10.108
  33      -6.037    -6.154    12.190    -9.996    15.182    12.013
  34      -6.037    -6.154    12.190     9.996    15.182   -12.013
  35      -6.037    -6.154    12.190    -9.996    15.182    12.013
  36      -6.037    -6.154    12.190     9.996    15.182   -12.013
  37      14.207     8.285   -22.493   -17.163     9.662     9.146
  38      14.207     8.285   -22.493    17.163     9.662    -9.146
  39      14.207     8.285   -22.493   -17.163     9.662     9.146
  40      14.207     8.285   -22.493    17.163     9.662    -9.146
  41     -11.134    10.222     0.912   -20.560     9.120     5.812
  42     -11.134    10.222     0.912    20.560     9.120    -5.812
  43     -11.134    10.222     0.912   -20.560     9.120     5.812
  44     -11.134    10.222     0.912    20.560     9.120    -5.812
  45     -11.405    17.073    -5.668     4.474    14.914   -31.686
  46     -11.405    17.073    -5.668    -4.474    14.914    31.686
  47     -95.456   -89.468   184.923   -70.090   -75.439    19.680
  48     -95.456   -89.468   184.923    70.090   -75.439   -19.680
  49     -95.456   -89.468   184.923   -70.090   -75.439    19.680
  50     -95.456   -89.468   184.923    70.090   -75.439   -19.680
  51     -89.923    52.135    37.788   -42.458   -59.308   -18.535
  52     -89.923    52.135    37.788    42.458   -59.308    18.535
```

In r²SCAN, every nucleus was given a gyromagnetic ratio of 1 MHz/T, so a coupling in MHz, times half of the cell's moment of 6.000 μB, is a field in tesla.

```
Fermi contact (isotropic) hyperfine coupling parameter (MHz)
 -------------------------------------------------------------
  ion      A_pw      A_1PS     A_1AE     A_1c      A_tot
 -------------------------------------------------------------
   1       0.284     0.283     1.638    -0.214     1.639
   2       0.284     0.283     1.638    -0.214     1.639
   3       0.284     0.283     1.638    -0.214     1.639
   4       0.284     0.283     1.638    -0.214     1.639
   5       0.076     0.076     0.318    -0.065     0.318
   6       0.076     0.076     0.318    -0.065     0.318
   7       0.076     0.076     0.318    -0.065     0.318
   8       0.076     0.076     0.318    -0.065     0.318
   9       0.187     0.187     0.879    -0.154     0.879
  10       0.187     0.187     0.879    -0.154     0.879
  11       0.187     0.187     0.879    -0.154     0.879
  12       0.187     0.187     0.879    -0.154     0.879
  13       0.052     0.052     0.132    -0.049     0.132
  14       0.052     0.052     0.132    -0.049     0.132
  15       0.052     0.052     0.132    -0.049     0.132
  16       0.052     0.052     0.132    -0.049     0.132
  17       0.425     0.425     2.654    -0.310     2.655
  18       0.425     0.425     2.654    -0.310     2.655
  19       0.425     0.425     2.654    -0.310     2.655
  20       0.425     0.425     2.654    -0.310     2.655
  21       0.083     0.083     0.196    -0.080     0.196
  22       0.083     0.083     0.196    -0.080     0.196
  23       0.083     0.083     0.196    -0.080     0.196
  24       0.083     0.083     0.196    -0.080     0.196
  25       0.213     0.212     1.427    -0.149     1.428
  26       0.213     0.212     1.427    -0.149     1.428
  27       0.213     0.212     1.427    -0.149     1.428
  28       0.213     0.212     1.427    -0.149     1.428
  29       0.290     0.289     1.642    -0.221     1.643
  30       0.290     0.289     1.642    -0.221     1.643
  31       0.290     0.289     1.642    -0.221     1.643
  32       0.290     0.289     1.642    -0.221     1.643
  33      -0.000    -0.000     0.009    -0.000     0.009
  34      -0.000    -0.000     0.009    -0.000     0.009
  35      -0.000    -0.000     0.009    -0.000     0.009
  36      -0.000    -0.000     0.009    -0.000     0.009
  37      -0.000    -0.000     0.134     0.000     0.134
  38      -0.000    -0.000     0.134     0.000     0.134
  39      -0.000    -0.000     0.134     0.000     0.134
  40      -0.000    -0.000     0.134     0.000     0.134
  41      -0.001    -0.001    -0.024     0.000    -0.024
  42      -0.001    -0.001    -0.024     0.000    -0.024
  43      -0.001    -0.001    -0.024     0.000    -0.024
  44      -0.001    -0.001    -0.024     0.000    -0.024
  45       0.000     0.000     0.002    -0.001     0.002
  46       0.000     0.000     0.002    -0.001     0.002
  47       4.703     4.701     6.234    -9.257     6.235
  48       4.703     4.701     6.234    -9.257     6.235
  49       4.703     4.701     6.234    -9.257     6.235
  50       4.703     4.701     6.234    -9.257     6.235
  51       4.665     4.663     3.736    -9.236     3.738
  52       4.665     4.663     3.736    -9.236     3.738

Dipolar hyperfine coupling parameters (MHz)
 ---------------------------------------------------------------------
  ion      A_xx      A_yy      A_zz      A_xy      A_xz      A_yz
 ---------------------------------------------------------------------
   1      -0.035    -0.228     0.264     0.145    -0.378    -0.200
   2      -0.035    -0.228     0.264    -0.145    -0.378     0.200
   3      -0.035    -0.228     0.264     0.145    -0.378    -0.200
   4      -0.035    -0.228     0.264    -0.145    -0.378     0.200
   5       0.148    -0.050    -0.098    -0.064     0.025    -0.015
   6       0.148    -0.050    -0.098     0.064     0.025     0.015
   7       0.148    -0.050    -0.098    -0.064     0.025    -0.015
   8       0.148    -0.050    -0.098     0.064     0.025     0.015
   9      -0.235     0.437    -0.203    -0.017     0.021    -0.108
  10      -0.235     0.437    -0.203     0.017     0.021     0.108
  11      -0.235     0.437    -0.203    -0.017     0.021    -0.108
  12      -0.235     0.437    -0.203     0.017     0.021     0.108
  13      -0.048    -0.058     0.106    -0.003     0.013    -0.002
  14      -0.048    -0.058     0.106     0.003     0.013     0.002
  15      -0.048    -0.058     0.106    -0.003     0.013    -0.002
  16      -0.048    -0.058     0.106     0.003     0.013     0.002
  17      -0.080     0.146    -0.066     0.261     0.155     0.472
  18      -0.080     0.146    -0.066    -0.261     0.155    -0.472
  19      -0.080     0.146    -0.066     0.261     0.155     0.472
  20      -0.080     0.146    -0.066    -0.261     0.155    -0.472
  21      -0.025     0.018     0.008    -0.052     0.022     0.005
  22      -0.025     0.018     0.008     0.052     0.022    -0.005
  23      -0.025     0.018     0.008    -0.052     0.022     0.005
  24      -0.025     0.018     0.008     0.052     0.022    -0.005
  25      -0.114    -0.219     0.333    -0.002    -0.223    -0.051
  26      -0.114    -0.219     0.333     0.002    -0.223     0.051
  27      -0.114    -0.219     0.333    -0.002    -0.223    -0.051
  28      -0.114    -0.219     0.333     0.002    -0.223     0.051
  29      -0.138    -0.133     0.271    -0.097    -0.285     0.289
  30      -0.138    -0.133     0.271     0.097    -0.285    -0.289
  31      -0.138    -0.133     0.271    -0.097    -0.285     0.289
  32      -0.138    -0.133     0.271     0.097    -0.285    -0.289
  33       0.006    -0.014     0.008     0.010     0.033     0.011
  34       0.006    -0.014     0.008    -0.010     0.033    -0.011
  35       0.006    -0.014     0.008     0.010     0.033     0.011
  36       0.006    -0.014     0.008    -0.010     0.033    -0.011
  37       0.026     0.003    -0.029    -0.001     0.035     0.026
  38       0.026     0.003    -0.029     0.001     0.035    -0.026
  39       0.026     0.003    -0.029    -0.001     0.035     0.026
  40       0.026     0.003    -0.029     0.001     0.035    -0.026
  41      -0.006    -0.002     0.008     0.002    -0.005     0.001
  42      -0.006    -0.002     0.008    -0.002    -0.005    -0.001
  43      -0.006    -0.002     0.008     0.002    -0.005     0.001
  44      -0.006    -0.002     0.008    -0.002    -0.005    -0.001
  45       0.021    -0.014    -0.007    -0.002    -0.017     0.003
  46       0.021    -0.014    -0.007     0.002    -0.017    -0.003
  47      -4.233    -3.553     7.786    -3.045    -3.226     0.644
  48      -4.233    -3.553     7.786     3.045    -3.226    -0.644
  49      -4.233    -3.553     7.786    -3.045    -3.226     0.644
  50      -4.233    -3.553     7.786     3.045    -3.226    -0.644
  51      -6.380     3.644     2.736    -2.927    -4.048    -1.446
  52      -6.380     3.644     2.736     2.927    -4.048     1.446
```

In LAK, every nucleus was given a gyromagnetic ratio of 1 MHz/T, so a coupling in MHz, times half of the cell's moment of 6.000 μB, is a field in tesla.

```
Fermi contact (isotropic) hyperfine coupling parameter (MHz)
 -------------------------------------------------------------
  ion      A_pw      A_1PS     A_1AE     A_1c      A_tot
 -------------------------------------------------------------
   1       0.265     0.264     1.657    -0.192     1.658
   2       0.265     0.264     1.657    -0.192     1.658
   3       0.265     0.264     1.657    -0.192     1.658
   4       0.265     0.264     1.657    -0.192     1.658
   5       0.068     0.068     0.308    -0.057     0.308
   6       0.068     0.068     0.308    -0.057     0.308
   7       0.068     0.068     0.308    -0.057     0.308
   8       0.068     0.068     0.308    -0.057     0.308
   9       0.172     0.171     0.873    -0.138     0.874
  10       0.172     0.171     0.873    -0.138     0.874
  11       0.172     0.171     0.873    -0.138     0.874
  12       0.172     0.171     0.873    -0.138     0.874
  13       0.044     0.044     0.130    -0.041     0.130
  14       0.044     0.044     0.130    -0.041     0.130
  15       0.044     0.044     0.130    -0.041     0.130
  16       0.044     0.044     0.130    -0.041     0.130
  17       0.406     0.404     2.685    -0.287     2.687
  18       0.406     0.404     2.685    -0.287     2.687
  19       0.406     0.404     2.685    -0.287     2.687
  20       0.406     0.404     2.685    -0.287     2.687
  21       0.076     0.076     0.208    -0.071     0.208
  22       0.076     0.076     0.208    -0.071     0.208
  23       0.076     0.076     0.208    -0.071     0.208
  24       0.076     0.076     0.208    -0.071     0.208
  25       0.200     0.199     1.441    -0.134     1.442
  26       0.200     0.199     1.441    -0.134     1.442
  27       0.200     0.199     1.441    -0.134     1.442
  28       0.200     0.199     1.441    -0.134     1.442
  29       0.274     0.273     1.670    -0.202     1.671
  30       0.274     0.273     1.670    -0.202     1.671
  31       0.274     0.273     1.670    -0.202     1.671
  32       0.274     0.273     1.670    -0.202     1.671
  33      -0.000    -0.000    -0.001    -0.000    -0.001
  34      -0.000    -0.000    -0.001    -0.000    -0.001
  35      -0.000    -0.000    -0.001    -0.000    -0.001
  36      -0.000    -0.000    -0.001    -0.000    -0.001
  37      -0.000    -0.000     0.125     0.000     0.125
  38      -0.000    -0.000     0.125     0.000     0.125
  39      -0.000    -0.000     0.125     0.000     0.125
  40      -0.000    -0.000     0.125     0.000     0.125
  41      -0.001    -0.001    -0.032     0.000    -0.032
  42      -0.001    -0.001    -0.032     0.000    -0.032
  43      -0.001    -0.001    -0.032     0.000    -0.032
  44      -0.001    -0.001    -0.032     0.000    -0.032
  45       0.000     0.000    -0.002    -0.001    -0.002
  46       0.000     0.000    -0.002    -0.001    -0.002
  47       4.884     4.881     5.418    -9.646     5.421
  48       4.884     4.881     5.418    -9.646     5.421
  49       4.884     4.881     5.418    -9.646     5.421
  50       4.884     4.881     5.418    -9.646     5.421
  51       4.865     4.863     2.323    -9.680     2.325
  52       4.865     4.863     2.323    -9.680     2.325

Dipolar hyperfine coupling parameters (MHz)
 ---------------------------------------------------------------------
  ion      A_xx      A_yy      A_zz      A_xy      A_xz      A_yz
 ---------------------------------------------------------------------
   1      -0.036    -0.206     0.243     0.127    -0.337    -0.178
   2      -0.036    -0.206     0.243    -0.127    -0.337     0.178
   3      -0.036    -0.206     0.243     0.127    -0.337    -0.178
   4      -0.036    -0.206     0.243    -0.127    -0.337     0.178
   5       0.133    -0.045    -0.088    -0.061     0.024    -0.015
   6       0.133    -0.045    -0.088     0.061     0.024     0.015
   7       0.133    -0.045    -0.088    -0.061     0.024    -0.015
   8       0.133    -0.045    -0.088     0.061     0.024     0.015
   9      -0.212     0.395    -0.184    -0.014     0.020    -0.099
  10      -0.212     0.395    -0.184     0.014     0.020     0.099
  11      -0.212     0.395    -0.184    -0.014     0.020    -0.099
  12      -0.212     0.395    -0.184     0.014     0.020     0.099
  13      -0.038    -0.048     0.086    -0.003     0.008    -0.004
  14      -0.038    -0.048     0.086     0.003     0.008     0.004
  15      -0.038    -0.048     0.086    -0.003     0.008    -0.004
  16      -0.038    -0.048     0.086     0.003     0.008     0.004
  17      -0.073     0.136    -0.063     0.243     0.149     0.433
  18      -0.073     0.136    -0.063    -0.243     0.149    -0.433
  19      -0.073     0.136    -0.063     0.243     0.149     0.433
  20      -0.073     0.136    -0.063    -0.243     0.149    -0.433
  21      -0.021     0.013     0.008    -0.045     0.016     0.005
  22      -0.021     0.013     0.008     0.045     0.016    -0.005
  23      -0.021     0.013     0.008    -0.045     0.016     0.005
  24      -0.021     0.013     0.008     0.045     0.016    -0.005
  25      -0.105    -0.201     0.306    -0.001    -0.201    -0.047
  26      -0.105    -0.201     0.306     0.001    -0.201     0.047
  27      -0.105    -0.201     0.306    -0.001    -0.201    -0.047
  28      -0.105    -0.201     0.306     0.001    -0.201     0.047
  29      -0.128    -0.119     0.248    -0.092    -0.259     0.265
  30      -0.128    -0.119     0.248     0.092    -0.259    -0.265
  31      -0.128    -0.119     0.248    -0.092    -0.259     0.265
  32      -0.128    -0.119     0.248     0.092    -0.259    -0.265
  33       0.008    -0.013     0.005     0.012     0.034     0.011
  34       0.008    -0.013     0.005    -0.012     0.034    -0.011
  35       0.008    -0.013     0.005     0.012     0.034     0.011
  36       0.008    -0.013     0.005    -0.012     0.034    -0.011
  37       0.029     0.001    -0.030     0.000     0.037     0.029
  38       0.029     0.001    -0.030    -0.000     0.037    -0.029
  39       0.029     0.001    -0.030     0.000     0.037     0.029
  40       0.029     0.001    -0.030    -0.000     0.037    -0.029
  41      -0.006    -0.002     0.008     0.002    -0.005     0.002
  42      -0.006    -0.002     0.008    -0.002    -0.005    -0.002
  43      -0.006    -0.002     0.008     0.002    -0.005     0.002
  44      -0.006    -0.002     0.008    -0.002    -0.005    -0.002
  45       0.021    -0.014    -0.007    -0.003    -0.018     0.003
  46       0.021    -0.014    -0.007     0.003    -0.018    -0.003
  47      -4.154    -3.527     7.681    -3.049    -3.169     0.619
  48      -4.154    -3.527     7.681     3.049    -3.169    -0.619
  49      -4.154    -3.527     7.681    -3.049    -3.169     0.619
  50      -4.154    -3.527     7.681     3.049    -3.169    -0.619
  51      -6.296     3.598     2.698    -2.895    -4.005    -1.431
  52      -6.296     3.598     2.698     2.895    -4.005     1.431
```

At Cu1, atom 47 of the table, the tensor's principal values are -40.02, -162.70 and 202.72 V/Å². As 1 V/Å² is 10²⁰ V/m², Vzz = 20.272×10²¹ V/m², and η = |-4.002 − (-16.270)|/20.272 = 0.61. Its coupling is C_Q = eQVzz/h = 0.02418 × (-220) × (20.272) = -107.838 MHz.

| Site | Atoms | Vzz (10²¹ V/m²) | η |
| --- | --- | --- | --- |
| O1 | 4 | +9.045 ± 0.013 | 0.23 ± 0.04 |
| O2 | 4 | +7.671 ± 0.183 | 0.37 ± 0.04 |
| O3 | 4 | +8.536 ± 0.128 | 0.57 ± 0.07 |
| O4 | 4 | +8.102 ± 0.147 | 0.17 ± <0.01 |
| O5 | 4 | +8.354 ± 0.303 | 0.98 ± 0.10 |
| O6 | 4 | +8.140 ± 0.126 | 0.30 ± 0.03 |
| O7 | 4 | +9.552 ± 0.015 | 0.37 ± 0.04 |
| O8 | 4 | +9.028 ± 0.030 | 0.43 ± 0.04 |
| P1 | 4 | -2.538 ± 0.047 | 0.72 ± 0.01 |
| P2 | 4 | -2.906 ± 0.084 | 0.93 ± 0.01 |
| Ca1 | 4 | -2.683 ± 0.088 | 0.64 ± <0.01 |
| Ca2 | 2 | +3.921 ± 0.066 | 0.85 ± <0.01 |
| Cu1 | 4 | +20.272 ± 0.580 | 0.61 ± <0.01 |
| Cu2 | 2 | -11.683 ± 0.847 | 0.03 ± 0.01 |

| Site | Nucleus | C_Q (MHz) | Lines with no applied or hyperfine field (MHz) |
| --- | --- | --- | --- |
| O1 | ¹⁷O | -5.60 ± 0.01 | 0.89, 1.66 |
| O2 | ¹⁷O | -4.75 ± 0.11 | 0.81, 1.39 |
| O3 | ¹⁷O | -5.28 ± 0.08 | 1.03, 1.50 |
| O4 | ¹⁷O | -5.01 ± 0.09 | 0.78, 1.50 |
| O5 | ¹⁷O | -5.17 ± 0.19 | 1.35, 1.37 |
| O6 | ¹⁷O | -5.04 ± 0.08 | 0.83, 1.49 |
| O7 | ¹⁷O | -5.91 ± 0.01 | 1.01, 1.73 |
| O8 | ¹⁷O | -5.59 ± 0.02 | 0.99, 1.62 |
| Ca1 | ⁴³Ca | +2.65 ± 0.09 | 0.37, 0.34, 0.54 |
| Ca2 | ⁴³Ca | -3.87 ± 0.07 | 0.65, 0.51, 0.77 |
| Cu1 | ⁶³Cu | -107.8 ± 3.1 | 57.1 |
| Cu2 | ⁶³Cu | +62.1 ± 4.5 | 31.1 |

A contact field is the valence coupling A_tot and the core's A_1c together. The table's values are r²SCAN's, but for its last column. At Cu1 the field is (6.235 + (-9.257)) × 3.000 = -9.07 T. A negative field opposes the cell's net magnetic moment. Moments are those inside a sphere round each atom.

| Site | Moment (μB) | Valence part (T) | Core part (T) | Contact field (T) | Largest dipolar part (T) | Contact field in LAK (T) |
| --- | --- | --- | --- | --- | --- | --- |
| O1 | +0.048 | +4.92 | -0.64 | +4.28 ± 0.12 | +1.79 | +4.40 |
| O2 | +0.013 | +0.95 | -0.20 | +0.76 ± 0.01 | +0.51 | +0.75 |
| O3 | +0.032 | +2.64 | -0.46 | +2.18 ± 0.03 | +1.37 | +2.21 |
| O4 | +0.009 | +0.40 | -0.15 | +0.25 ± 0.02 | +0.32 | +0.27 |
| O5 | +0.071 | +7.97 | -0.93 | +7.04 ± 0.17 | +1.94 | +7.20 |
| O6 | +0.015 | +0.59 | -0.24 | +0.35 ± 0.06 | -0.20 | +0.41 |
| O7 | +0.035 | +4.28 | -0.45 | +3.84 ± 0.09 | +1.29 | +3.92 |
| O8 | +0.049 | +4.93 | -0.66 | +4.27 ± 0.14 | +1.65 | +4.41 |
| P1 | +0.001 | +0.03 | +0.00 | +0.03 ± 0.03 | +0.13 | +0.00 |
| P2 | +0.002 | +0.40 | +0.00 | +0.40 ± 0.03 | -0.17 | +0.38 |
| Ca1 | +0.000 | -0.07 | +0.00 | -0.07 ± 0.02 | +0.03 | -0.10 |
| Ca2 | +0.000 | +0.01 | +0.00 | +0.00 ± 0.01 | +0.09 | -0.01 |
| Cu1 | +0.779 | +18.71 | -27.77 | -9.07 ± 3.61 | +26.27 | -12.68 |
| Cu2 | +0.761 | +11.21 | -27.71 | -16.49 ± 5.57 | -26.31 | -22.07 |

### Pictures

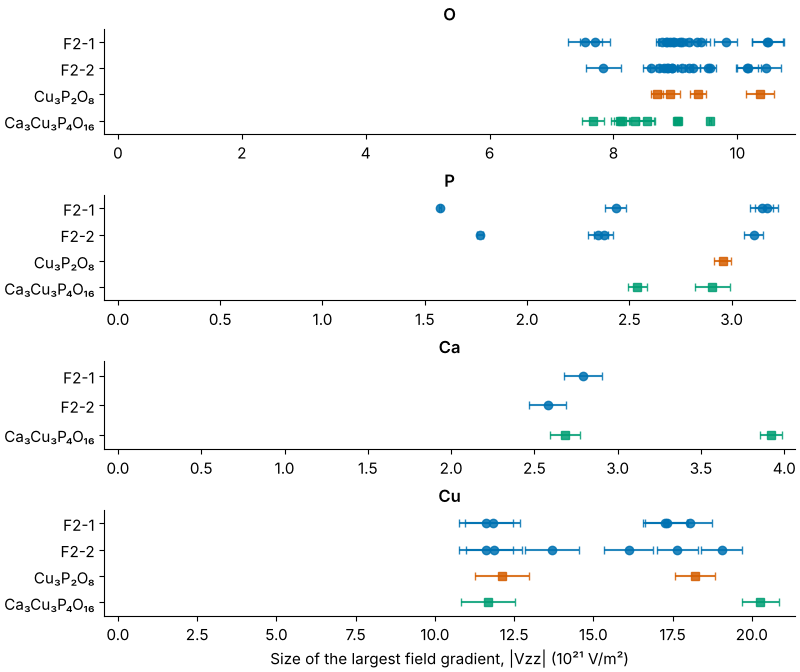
The size of the largest principal field gradient, |Vzz|, at each site of CaCu5P4O16 (F2), as circles, and of its competing phases, as squares, in VASP's r²SCAN+U. A bar is the change to LAK. Each element has its own scale.

### Wall times

Each is the whole time from the start to the converged result. Like runs can differ several times over from one machine to another.

```
VASP, r²SCAN+U, field gradients, CaCu5P4O16 (F2-1), 52 atoms, 600 eV, 5×5×1 k-points: 80.0 min on 16 virtual CPU cores (Intel(R) Xeon(R) Processor)
VASP, LAK+U, field gradients, CaCu5P4O16 (F2-1), 52 atoms, 600 eV, 5×5×1 k-points: 69.6 min on 16 virtual CPU cores (AMD EPYC)
VASP, r²SCAN+U, field gradients and hyperfine couplings with parallel spins, CaCu5P4O16 (F2-1), 52 atoms, 600 eV, 5×5×1 k-points: 38.8 min on 16 virtual CPU cores (AMD EPYC)
VASP, LAK+U, field gradients and hyperfine couplings with parallel spins, CaCu5P4O16 (F2-1), 52 atoms, 600 eV, 5×5×1 k-points: 72.9 min on 16 virtual CPU cores (AMD EPYC)
VASP, r²SCAN+U, field gradients and hyperfine couplings, CaCu5P4O16 (F2-2), 52 atoms, 600 eV, 5×5×1 k-points: 52.9 min on 16 virtual CPU cores (AMD EPYC)
VASP, LAK+U, field gradients and hyperfine couplings, CaCu5P4O16 (F2-2), 52 atoms, 600 eV, 5×5×1 k-points: 62.4 min on 16 virtual CPU cores (AMD EPYC)
VASP, r²SCAN+U, field gradients and hyperfine couplings with parallel spins, Cu3P2O8, 13 atoms, 600 eV, 5×5×4 k-points: 6.6 min on 16 virtual CPU cores (AMD EPYC)
VASP, LAK+U, field gradients and hyperfine couplings with parallel spins, Cu3P2O8, 13 atoms, 600 eV, 5×5×4 k-points: 5.5 min on 16 virtual CPU cores (AMD EPYC)
VASP, r²SCAN+U, field gradients and hyperfine couplings with parallel spins, Ca3Cu3P4O16, 52 atoms, 600 eV, 5×3×2 k-points: 18.2 min on 60 virtual CPU cores (AMD EPYC)
VASP, LAK+U, field gradients and hyperfine couplings with parallel spins, Ca3Cu3P4O16, 52 atoms, 600 eV, 5×3×2 k-points: 12.8 min on 60 virtual CPU cores (AMD EPYC)
```

Further known sources of error: the PAW files or their frozen cores.

## Core levels of CaCu5P4O16, polymorph F2

A core electron's binding energy has two parts: the depth of its level in the ground state, and the energy that the other electrons gain as they screen the hole. Only the first is calculated here. The second differs between sites and between crystals, by as much or more, so these aren't the shifts that a spectrum would show. The levels are from r²SCAN+U, at a cutoff of 500 eV, on the structure that r²SCAN+rVV10 relaxed, and are repeated in LAK, a meta-GGA of another design, for an error bar.

No hole is made. This crystal would need a supercell of 208 atoms, which wasn't run.

Orderings of polymorph F2: F2-1, P-1, 52 atoms, standing for orderings with 53% of the polymorph's weight at 300 K; F2-2, P-1, 52 atoms, standing for orderings with 45% of the polymorph's weight at 300 K.

Spins in F2-1 are collinear and opposed, the lowest order found in this cell; in F2-2 are collinear and opposed, as relaxed, which need not be the lowest order; in Cu3P2O8 are parallel (ferromagnetic), as relaxed, which need not be the lowest order; in Ca3Cu3P4O16 are parallel (ferromagnetic), as relaxed, which need not be the lowest order. The atoms of F2-1 stay where they were relaxed with parallel spins, and ± leaves out relaxing them again. U − J is 3.3 eV on Cu (set by HSE06's moment), in r²SCAN and LAK alike. The orbitals' filling isn't controlled, so a shell that can be filled in several ways need not be in the lowest, or in the same one in every run.

For reference, Cu3P2O8 and Ca3Cu3P4O16 are relaxed in the same way and put through the same calculation. They made up the lowest mixture of competing phases at 0 K in the learned potential of the structure search. DFT may favour another mixture, so a sample that split could hold other phases, with other spectra.

### CaCu5P4O16, polymorph F2, ordering F2-1

Within 0.02 Å its space group is P-1, and its cell of 52 atoms has these vectors in Å, which fix x, y and z: a₁ = (4.7999, 0.0086, -0.0017); a₂ = (-1.9199, 5.0520, 0.0105); a₃ = (-0.7013, -1.7521, 24.0377). Each atom's number in VASP's tables for this cell (a supercell has its own), its site and its fractional coordinates are:

(This output is printed above, under “Field gradients and hyperfine fields at the nuclei of CaCu5P4O16, polymorph F2”.)

(This table is printed above, under “Field gradients and hyperfine fields at the nuclei of CaCu5P4O16, polymorph F2”.)

The ground state in r²SCAN+U, on a 5×5×1 mesh, where the highest filled level is at 3.4357 and the lowest empty one at 6.1061 eV. Its core levels, by atom, are:

```
       N       E                     dE             d eps       ncg     rms          rms(c)
DAV:  25    -0.486389002550E+03   -0.65135E-05   -0.23814E-05 12304   0.288E-01
   1 F= -.48638900E+03 E0= -.48638900E+03  d E =-.328789E-94  mag=     0.0000

the core state eigenenergies are
   1-  1s   -513.8701
   2-  1s   -514.3176
   3-  1s   -513.5863
   4-  1s   -514.3072
   5-  1s   -513.8731
   6-  1s   -514.3161
   7-  1s   -513.5706
   8-  1s   -513.5842
   9-  1s   -514.3132
  10-  1s   -513.5713
  11-  1s   -513.8715
  12-  1s   -514.3064
  13-  1s   -514.3192
  14-  1s   -513.8747
  15-  1s   -514.3166
  16-  1s   -514.3178
  17-  1s   -514.0031
  18-  1s   -513.8995
  19-  1s   -513.5908
  20-  1s   -513.7424
  21-  1s   -514.0022
  22-  1s   -514.5795
  23-  1s   -513.9351
  24-  1s   -513.5925
  25-  1s   -514.5809
  26-  1s   -513.9337
  27-  1s   -514.2196
  28-  1s   -513.7435
  29-  1s   -514.3591
  30-  1s   -514.2180
  31-  1s   -514.3617
  32-  1s   -513.8991
  33-  1s  -2105.2106  2s   -174.0300  2p   -124.2895
  34-  1s  -2105.2098  2s   -174.0289  2p   -124.2883
  35-  1s  -2105.2175  2s   -174.0366  2p   -124.2961
  36-  1s  -2105.2188  2s   -174.0377  2p   -124.2972
  37-  1s  -2105.3265  2s   -174.1854  2p   -124.4425
  38-  1s  -2105.3280  2s   -174.1869  2p   -124.4439
  39-  1s  -2105.1304  2s   -173.9649  2p   -124.2234
  40-  1s  -2105.1287  2s   -173.9634  2p   -124.2218
  41-  1s  -3977.4456  2s   -414.1963  2p   -334.9383
  42-  1s  -3977.4453  2s   -414.1961  2p   -334.9380
  43-  1s  -8905.4338  2s  -1075.8757  2p   -931.5087
  44-  1s  -8905.4974  2s  -1075.9553  2p   -931.5875
  45-  1s  -8905.4268  2s  -1075.8681  2p   -931.5011
  46-  1s  -8905.4273  2s  -1075.8685  2p   -931.5016
  47-  1s  -8905.4948  2s  -1075.9529  2p   -931.5850
  48-  1s  -8905.4343  2s  -1075.8767  2p   -931.5096
  49-  1s  -8905.4956  2s  -1075.9373  2p   -931.5703
  50-  1s  -8905.6026  2s  -1076.0633  2p   -931.6951
  51-  1s  -8905.6053  2s  -1076.0659  2p   -931.6977
  52-  1s  -8905.4951  2s  -1075.9365  2p   -931.5695
```

The ground state in LAK+U, on a 5×5×1 mesh, where the highest filled level is at 3.5468 and the lowest empty one at 6.6322 eV. Its core levels, by atom, are:

```
       N       E                     dE             d eps       ncg     rms          rms(c)
DAV:  29    -0.168623416911E+03   -0.80923E-05   -0.14838E-05 10584   0.579E-02
   1 F= -.16862342E+03 E0= -.16862342E+03  d E =-.436343E-23  mag=     0.0000

the core state eigenenergies are
   1-  1s   -514.4063
   2-  1s   -514.8250
   3-  1s   -514.1416
   4-  1s   -514.8357
   5-  1s   -514.4106
   6-  1s   -514.8238
   7-  1s   -514.1286
   8-  1s   -514.1394
   9-  1s   -514.8202
  10-  1s   -514.1286
  11-  1s   -514.4102
  12-  1s   -514.8341
  13-  1s   -514.8401
  14-  1s   -514.4122
  15-  1s   -514.8379
  16-  1s   -514.8252
  17-  1s   -514.5317
  18-  1s   -514.4249
  19-  1s   -514.1396
  20-  1s   -514.3147
  21-  1s   -514.5309
  22-  1s   -515.0931
  23-  1s   -514.5176
  24-  1s   -514.1413
  25-  1s   -515.0941
  26-  1s   -514.5154
  27-  1s   -514.7730
  28-  1s   -514.3145
  29-  1s   -514.8863
  30-  1s   -514.7711
  31-  1s   -514.8889
  32-  1s   -514.4235
  33-  1s  -2108.7379  2s   -176.3303  2p   -126.2815
  34-  1s  -2108.7372  2s   -176.3293  2p   -126.2805
  35-  1s  -2108.7447  2s   -176.3365  2p   -126.2878
  36-  1s  -2108.7453  2s   -176.3371  2p   -126.2884
  37-  1s  -2108.8441  2s   -176.4727  2p   -126.4223
  38-  1s  -2108.8456  2s   -176.4742  2p   -126.4237
  39-  1s  -2108.6516  2s   -176.2577  2p   -126.2083
  40-  1s  -2108.6497  2s   -176.2560  2p   -126.2066
  41-  1s  -3984.1691  2s   -417.3791  2p   -338.2702
  42-  1s  -3984.1688  2s   -417.3789  2p   -338.2700
  43-  1s  -8916.9577  2s  -1081.3577  2p   -937.7078
  44-  1s  -8917.0544  2s  -1081.4666  2p   -937.8175
  45-  1s  -8916.9507  2s  -1081.3504  2p   -937.7006
  46-  1s  -8916.9518  2s  -1081.3513  2p   -937.7015
  47-  1s  -8917.0511  2s  -1081.4633  2p   -937.8142
  48-  1s  -8916.9592  2s  -1081.3594  2p   -937.7096
  49-  1s  -8917.0152  2s  -1081.4151  2p   -937.7653
  50-  1s  -8917.1504  2s  -1081.5645  2p   -937.9152
  51-  1s  -8917.1523  2s  -1081.5664  2p   -937.9171
  52-  1s  -8917.0157  2s  -1081.4154  2p   -937.7656
```

A level's depth is the highest filled level less its own energy:

| Site | Shell | Depth in r²SCAN (eV) | Depth in LAK (eV) |
| --- | --- | --- | --- |
| O1 | 1s | 517.307 | 517.955 |
| O2 | 1s | 517.753 | 518.372 |
| O3 | 1s | 517.021 | 517.687 |
| O4 | 1s | 517.743 | 518.382 |
| O5 | 1s | 517.750 | 518.369 |
| O6 | 1s | 517.007 | 517.675 |
| O7 | 1s | 517.309 | 517.958 |
| O8 | 1s | 517.754 | 518.386 |
| O9 | 1s | 517.438 | 518.078 |
| O10 | 1s | 517.335 | 517.971 |
| O11 | 1s | 517.027 | 517.687 |
| O12 | 1s | 517.179 | 517.861 |
| O13 | 1s | 518.016 | 518.640 |
| O14 | 1s | 517.370 | 518.063 |
| O15 | 1s | 517.654 | 518.319 |
| O16 | 1s | 517.796 | 518.434 |
| P1 | 2p | 127.725 | 129.828 |
| P2 | 2p | 127.732 | 129.835 |
| P3 | 2p | 127.879 | 129.970 |
| P4 | 2p | 127.658 | 129.754 |
| Ca1 | 2p | 338.374 | 341.817 |
| Cu1 | 2p | 934.945 | 941.255 |
| Cu2 | 2p | 935.022 | 941.363 |
| Cu3 | 2p | 934.937 | 941.248 |
| Cu4 | 2p | 935.006 | 941.312 |
| Cu5 | 2p | 935.132 | 941.463 |

### CaCu5P4O16, polymorph F2, ordering F2-2

Within 0.02 Å its space group is P-1, and its cell of 52 atoms has these vectors in Å, which fix x, y and z: a₁ = (4.7855, 0.0085, -0.0071); a₂ = (-1.9272, 5.0335, 0.0102); a₃ = (-0.3690, -1.4622, 24.1700). Each atom's number in VASP's tables for this cell (a supercell has its own), its site and its fractional coordinates are:

(This output is printed above, under “Field gradients and hyperfine fields at the nuclei of CaCu5P4O16, polymorph F2”.)

(This table is printed above, under “Field gradients and hyperfine fields at the nuclei of CaCu5P4O16, polymorph F2”.)

The ground state in r²SCAN+U, on a 5×5×1 mesh, where the highest filled level is at 3.6424 and the lowest empty one at 5.6923 eV. Its core levels, by atom, are:

```
       N       E                     dE             d eps       ncg     rms          rms(c)
DAV:  26    -0.486310576615E+03   -0.33017E-05   -0.33172E-05 13864   0.224E-01
   1 F= -.48631058E+03 E0= -.48631058E+03  d E =-.879382-107  mag=     8.0001

the core state eigenenergies are
   1-  1s   -513.8672
   2-  1s   -513.7564
   3-  1s   -513.4275
   4-  1s   -514.3414
   5-  1s   -514.3151
   6-  1s   -514.7027
   7-  1s   -513.6415
   8-  1s   -514.2343
   9-  1s   -514.4000
  10-  1s   -514.2520
  11-  1s   -514.0087
  12-  1s   -514.1260
  13-  1s   -514.1786
  14-  1s   -514.3254
  15-  1s   -514.3279
  16-  1s   -514.7023
  17-  1s   -514.0025
  18-  1s   -514.3962
  19-  1s   -513.6353
  20-  1s   -514.0992
  21-  1s   -513.7269
  22-  1s   -514.1419
  23-  1s   -513.4238
  24-  1s   -513.3756
  25-  1s   -513.7498
  26-  1s   -513.3773
  27-  1s   -513.8581
  28-  1s   -514.1757
  29-  1s   -514.1225
  30-  1s   -513.7252
  31-  1s   -514.1027
  32-  1s   -514.1427
  33-  1s  -2105.6136  2s   -174.4500  2p   -124.7084
  34-  1s  -2105.2902  2s   -174.1227  2p   -124.3814
  35-  1s  -2105.5986  2s   -174.4349  2p   -124.6933
  36-  1s  -2104.9641  2s   -173.8055  2p   -124.0636
  37-  1s  -2105.0329  2s   -173.8536  2p   -124.1129
  38-  1s  -2104.9585  2s   -173.7998  2p   -124.0578
  39-  1s  -2105.0343  2s   -173.8550  2p   -124.1143
  40-  1s  -2105.2830  2s   -174.1155  2p   -124.3742
  41-  1s  -3977.2920  2s   -414.0469  2p   -334.7884
  42-  1s  -3977.2888  2s   -414.0435  2p   -334.7850
  43-  1s  -8905.8578  2s  -1076.2980  2p   -931.9313
  44-  1s  -8905.8861  2s  -1076.3325  2p   -931.9653
  45-  1s  -8905.8854  2s  -1076.3285  2p   -931.9615
  46-  1s  -8905.4680  2s  -1075.9308  2p   -931.5624
  47-  1s  -8905.3825  2s  -1075.8234  2p   -931.4564
  48-  1s  -8905.2642  2s  -1075.7093  2p   -931.3419
  49-  1s  -8905.3400  2s  -1075.8000  2p   -931.4319
  50-  1s  -8905.3730  2s  -1075.8140  2p   -931.4470
  51-  1s  -8905.2635  2s  -1075.7086  2p   -931.3412
  52-  1s  -8905.4588  2s  -1075.9215  2p   -931.5531
```

The ground state in LAK+U, on a 5×5×1 mesh, where the highest filled level is at 3.7541 and the lowest empty one at 6.2342 eV. Its core levels, by atom, are:

```
       N       E                     dE             d eps       ncg     rms          rms(c)
DAV:  28    -0.168572952981E+03   -0.33614E-05   -0.21645E-05 12224   0.492E-02
   1 F= -.16857295E+03 E0= -.16857295E+03  d E =-.347354E-13  mag=     8.0015

the core state eigenenergies are
   1-  1s   -514.3977
   2-  1s   -514.2837
   3-  1s   -513.9852
   4-  1s   -514.8771
   5-  1s   -514.8634
   6-  1s   -515.2068
   7-  1s   -514.2269
   8-  1s   -514.7824
   9-  1s   -514.9163
  10-  1s   -514.8024
  11-  1s   -514.5614
  12-  1s   -514.6816
  13-  1s   -514.7118
  14-  1s   -514.8750
  15-  1s   -514.8639
  16-  1s   -515.2076
  17-  1s   -514.5562
  18-  1s   -514.9128
  19-  1s   -514.2209
  20-  1s   -514.6241
  21-  1s   -514.2628
  22-  1s   -514.6514
  23-  1s   -513.9821
  24-  1s   -513.9339
  25-  1s   -514.2779
  26-  1s   -513.9359
  27-  1s   -514.3889
  28-  1s   -514.7099
  29-  1s   -514.6777
  30-  1s   -514.2616
  31-  1s   -514.6266
  32-  1s   -514.6521
  33-  1s  -2109.1283  2s   -176.7371  2p   -126.6875
  34-  1s  -2108.8100  2s   -176.4137  2p   -126.3646
  35-  1s  -2109.1117  2s   -176.7205  2p   -126.6710
  36-  1s  -2108.4864  2s   -176.0997  2p   -126.0499
  37-  1s  -2108.5605  2s   -176.1546  2p   -126.1058
  38-  1s  -2108.4828  2s   -176.0958  2p   -126.0460
  39-  1s  -2108.5611  2s   -176.1553  2p   -126.1064
  40-  1s  -2108.8028  2s   -176.4069  2p   -126.3577
  41-  1s  -3984.0231  2s   -417.2378  2p   -338.1284
  42-  1s  -3984.0210  2s   -417.2351  2p   -338.1258
  43-  1s  -8917.3941  2s  -1081.7933  2p   -938.1442
  44-  1s  -8917.4318  2s  -1081.8330  2p   -938.1840
  45-  1s  -8917.4198  2s  -1081.8205  2p   -938.1713
  46-  1s  -8917.0159  2s  -1081.4326  2p   -937.7830
  47-  1s  -8916.8943  2s  -1081.2937  2p   -937.6436
  48-  1s  -8916.7755  2s  -1081.1776  2p   -937.5274
  49-  1s  -8916.8979  2s  -1081.3121  2p   -937.6627
  50-  1s  -8916.8882  2s  -1081.2874  2p   -937.6375
  51-  1s  -8916.7777  2s  -1081.1796  2p   -937.5294
  52-  1s  -8917.0119  2s  -1081.4280  2p   -937.7785
```

A level's depth is the highest filled level less its own energy:

| Site | Shell | Depth in r²SCAN (eV) | Depth in LAK (eV) |
| --- | --- | --- | --- |
| O1 | 1s | 517.505 | 518.147 |
| O2 | 1s | 517.395 | 518.035 |
| O3 | 1s | 517.068 | 517.738 |
| O4 | 1s | 517.977 | 518.625 |
| O5 | 1s | 517.963 | 518.623 |
| O6 | 1s | 518.345 | 518.961 |
| O7 | 1s | 517.281 | 517.978 |
| O8 | 1s | 517.886 | 518.547 |
| O9 | 1s | 518.040 | 518.669 |
| O10 | 1s | 517.648 | 518.313 |
| O11 | 1s | 517.767 | 518.434 |
| O12 | 1s | 517.820 | 518.465 |
| O13 | 1s | 517.743 | 518.379 |
| O14 | 1s | 517.368 | 518.016 |
| O15 | 1s | 517.785 | 518.406 |
| O16 | 1s | 517.019 | 517.689 |
| P1 | 2p | 128.343 | 130.433 |
| P2 | 2p | 128.020 | 130.115 |
| P3 | 2p | 127.703 | 129.802 |
| P4 | 2p | 127.756 | 129.860 |
| Ca1 | 2p | 338.429 | 341.881 |
| Cu1 | 2p | 935.589 | 941.912 |
| Cu2 | 2p | 935.608 | 941.938 |
| Cu3 | 2p | 935.200 | 941.535 |
| Cu4 | 2p | 935.094 | 941.395 |
| Cu5 | 2p | 934.984 | 941.282 |
| Cu6 | 2p | 935.074 | 941.417 |

### Cu3P2O8, a competing phase

Within 0.02 Å its space group is P-1, and its cell of 13 atoms has these vectors in Å, which fix x, y and z: a₁ = (4.8289, -0.0088, 0.0019); a₂ = (1.9129, 4.9091, 0.0009); a₃ = (0.3379, 1.8874, 5.8467). Each atom's number in VASP's tables for this cell (a supercell has its own), its site and its fractional coordinates are:

(This output is printed above, under “Field gradients and hyperfine fields at the nuclei of CaCu5P4O16, polymorph F2”.)

(This table is printed above, under “Field gradients and hyperfine fields at the nuclei of CaCu5P4O16, polymorph F2”.)

The ground state in r²SCAN+U, on a 5×5×4 mesh, where the highest filled level is at 3.6175 and the lowest empty one at 5.9923 eV. Its core levels, by atom, are:

```
       N       E                     dE             d eps       ncg     rms          rms(c)
DAV:  18    -0.117437317818E+03    0.50601E-07   -0.43479E-06 12432   0.848E-02
   1 F= -.11743732E+03 E0= -.11743732E+03  d E =-.203496E-16  mag=     3.0000

the core state eigenenergies are
   1-  1s   -514.1868
   2-  1s   -514.1868
   3-  1s   -514.2201
   4-  1s   -514.2201
   5-  1s   -513.8865
   6-  1s   -513.4816
   7-  1s   -513.4816
   8-  1s   -513.8865
   9-  1s  -2105.1313  2s   -173.9578  2p   -124.2168
  10-  1s  -2105.1313  2s   -173.9578  2p   -124.2168
  11-  1s  -8905.3164  2s  -1075.7614  2p   -931.3939
  12-  1s  -8905.3164  2s  -1075.7614  2p   -931.3939
  13-  1s  -8905.4412  2s  -1075.8966  2p   -931.5289
```

The ground state in LAK+U, on a 5×5×4 mesh, where the highest filled level is at 3.7522 and the lowest empty one at 6.5756 eV. Its core levels, by atom, are:

```
       N       E                     dE             d eps       ncg     rms          rms(c)
DAV:  24    -0.316682445870E+02    0.20557E-05   -0.13992E-06 10896   0.275E-02
   1 F= -.31668245E+02 E0= -.31668245E+02  d E =-.400360E-11  mag=     3.0000

the core state eigenenergies are
   1-  1s   -514.6916
   2-  1s   -514.6916
   3-  1s   -514.7058
   4-  1s   -514.7058
   5-  1s   -514.4012
   6-  1s   -514.0205
   7-  1s   -514.0205
   8-  1s   -514.4012
   9-  1s  -2108.6374  2s   -176.2364  2p   -126.1873
  10-  1s  -2108.6378  2s   -176.2368  2p   -126.1877
  11-  1s  -8916.8052  2s  -1081.2061  2p   -937.5558
  12-  1s  -8916.8052  2s  -1081.2061  2p   -937.5558
  13-  1s  -8916.9749  2s  -1081.3854  2p   -937.7363
```

A level's depth is the highest filled level less its own energy:

| Site | Shell | Depth in r²SCAN (eV) | Depth in LAK (eV) |
| --- | --- | --- | --- |
| O1 | 1s | 517.804 | 518.444 |
| O2 | 1s | 517.838 | 518.458 |
| O3 | 1s | 517.504 | 518.153 |
| O4 | 1s | 517.099 | 517.773 |
| P1 | 2p | 127.834 | 129.940 |
| Cu1 | 2p | 935.011 | 941.308 |
| Cu2 | 2p | 935.146 | 941.489 |

### Ca3Cu3P4O16, a competing phase

Within 0.02 Å its space group is P21/c, and its cell of 52 atoms has these vectors in Å, which fix x, y and z: a₁ = (0.0000, -4.8515, 0.0000); a₂ = (-8.8626, 0.0000, -0.0293); a₃ = (-1.0493, 0.0000, -14.5446). Each atom's number in VASP's tables for this cell (a supercell has its own), its site and its fractional coordinates are:

(This output is printed above, under “Field gradients and hyperfine fields at the nuclei of CaCu5P4O16, polymorph F2”.)

(This table is printed above, under “Field gradients and hyperfine fields at the nuclei of CaCu5P4O16, polymorph F2”.)

The ground state in r²SCAN+U, on a 5×3×2 mesh, where the highest filled level is at 3.1879 and the lowest empty one at 5.8072 eV. Its core levels, by atom, are:

```
       N       E                     dE             d eps       ncg     rms          rms(c)
DAV:  24    -0.521205742271E+03   -0.60293E-05   -0.56853E-06  9984   0.352E-02
   1 F= -.52120574E+03 E0= -.52120574E+03  d E =-.380474E-19  mag=     6.0000

the core state eigenenergies are
   1-  1s   -513.9644
   2-  1s   -513.9644
   3-  1s   -513.9644
   4-  1s   -513.9644
   5-  1s   -513.8322
   6-  1s   -513.8322
   7-  1s   -513.8322
   8-  1s   -513.8322
   9-  1s   -513.8617
  10-  1s   -513.8617
  11-  1s   -513.8617
  12-  1s   -513.8617
  13-  1s   -513.0877
  14-  1s   -513.0877
  15-  1s   -513.0877
  16-  1s   -513.0877
  17-  1s   -514.6267
  18-  1s   -514.6267
  19-  1s   -514.6267
  20-  1s   -514.6267
  21-  1s   -513.6144
  22-  1s   -513.6144
  23-  1s   -513.6144
  24-  1s   -513.6144
  25-  1s   -514.2554
  26-  1s   -514.2554
  27-  1s   -514.2554
  28-  1s   -514.2554
  29-  1s   -514.3183
  30-  1s   -514.3183
  31-  1s   -514.3183
  32-  1s   -514.3183
  33-  1s  -2104.8569  2s   -173.7035  2p   -123.9613
  34-  1s  -2104.8569  2s   -173.7035  2p   -123.9613
  35-  1s  -2104.8569  2s   -173.7035  2p   -123.9613
  36-  1s  -2104.8569  2s   -173.7035  2p   -123.9613
  37-  1s  -2105.4083  2s   -174.2495  2p   -124.5076
  38-  1s  -2105.4083  2s   -174.2495  2p   -124.5076
  39-  1s  -2105.4083  2s   -174.2495  2p   -124.5076
  40-  1s  -2105.4083  2s   -174.2495  2p   -124.5076
  41-  1s  -3977.7949  2s   -414.5292  2p   -335.2733
  42-  1s  -3977.7949  2s   -414.5292  2p   -335.2733
  43-  1s  -3977.7949  2s   -414.5292  2p   -335.2733
  44-  1s  -3977.7949  2s   -414.5292  2p   -335.2733
  45-  1s  -3976.9135  2s   -413.6920  2p   -334.4313
  46-  1s  -3976.9135  2s   -413.6920  2p   -334.4313
  47-  1s  -8905.5401  2s  -1075.9832  2p   -931.6159
  48-  1s  -8905.5401  2s  -1075.9832  2p   -931.6159
  49-  1s  -8905.5401  2s  -1075.9832  2p   -931.6159
  50-  1s  -8905.5401  2s  -1075.9832  2p   -931.6159
  51-  1s  -8905.8860  2s  -1076.3456  2p   -931.9775
  52-  1s  -8905.8860  2s  -1076.3456  2p   -931.9775
```

The ground state in LAK+U, on a 5×3×2 mesh, where the highest filled level is at 3.2809 and the lowest empty one at 6.2942 eV. Its core levels, by atom, are:

```
       N       E                     dE             d eps       ncg     rms          rms(c)
DAV:  22    -0.253931631773E+03   -0.82979E-06   -0.50499E-05 12696   0.668E-02
   1 F= -.25393163E+03 E0= -.25393163E+03  d E =-.306596E-18  mag=     6.0000

the core state eigenenergies are
   1-  1s   -514.5295
   2-  1s   -514.5295
   3-  1s   -514.5295
   4-  1s   -514.5295
   5-  1s   -514.4104
   6-  1s   -514.4104
   7-  1s   -514.4104
   8-  1s   -514.4104
   9-  1s   -514.4555
  10-  1s   -514.4555
  11-  1s   -514.4555
  12-  1s   -514.4555
  13-  1s   -513.7015
  14-  1s   -513.7015
  15-  1s   -513.7015
  16-  1s   -513.7015
  17-  1s   -515.1745
  18-  1s   -515.1745
  19-  1s   -515.1745
  20-  1s   -515.1745
  21-  1s   -514.2236
  22-  1s   -514.2236
  23-  1s   -514.2236
  24-  1s   -514.2236
  25-  1s   -514.8514
  26-  1s   -514.8514
  27-  1s   -514.8514
  28-  1s   -514.8514
  29-  1s   -514.9049
  30-  1s   -514.9049
  31-  1s   -514.9049
  32-  1s   -514.9049
  33-  1s  -2108.4067  2s   -176.0223  2p   -125.9725
  34-  1s  -2108.4066  2s   -176.0222  2p   -125.9725
  35-  1s  -2108.4066  2s   -176.0222  2p   -125.9725
  36-  1s  -2108.4067  2s   -176.0223  2p   -125.9725
  37-  1s  -2108.9701  2s   -176.5815  2p   -126.5318
  38-  1s  -2108.9699  2s   -176.5812  2p   -126.5316
  39-  1s  -2108.9699  2s   -176.5812  2p   -126.5316
  40-  1s  -2108.9701  2s   -176.5815  2p   -126.5318
  41-  1s  -3984.5603  2s   -417.7485  2p   -338.6422
  42-  1s  -3984.5603  2s   -417.7485  2p   -338.6422
  43-  1s  -3984.5603  2s   -417.7485  2p   -338.6422
  44-  1s  -3984.5603  2s   -417.7485  2p   -338.6422
  45-  1s  -3983.6458  2s   -416.8831  2p   -337.7719
  46-  1s  -3983.6458  2s   -416.8831  2p   -337.7719
  47-  1s  -8917.1099  2s  -1081.5036  2p   -937.8539
  48-  1s  -8917.1099  2s  -1081.5036  2p   -937.8539
  49-  1s  -8917.1099  2s  -1081.5036  2p   -937.8539
  50-  1s  -8917.1099  2s  -1081.5036  2p   -937.8539
  51-  1s  -8917.4869  2s  -1081.8996  2p   -938.2505
  52-  1s  -8917.4869  2s  -1081.8996  2p   -938.2505
```

A level's depth is the highest filled level less its own energy:

| Site | Shell | Depth in r²SCAN (eV) | Depth in LAK (eV) |
| --- | --- | --- | --- |
| O1 | 1s | 517.152 | 517.810 |
| O2 | 1s | 517.020 | 517.691 |
| O3 | 1s | 517.050 | 517.736 |
| O4 | 1s | 516.276 | 516.982 |
| O5 | 1s | 517.815 | 518.455 |
| O6 | 1s | 516.802 | 517.505 |
| O7 | 1s | 517.443 | 518.132 |
| O8 | 1s | 517.506 | 518.186 |
| P1 | 2p | 127.149 | 129.253 |
| P2 | 2p | 127.695 | 129.813 |
| Ca1 | 2p | 338.461 | 341.923 |
| Ca2 | 2p | 337.619 | 341.053 |
| Cu1 | 2p | 934.804 | 941.135 |
| Cu2 | 2p | 935.165 | 941.531 |

### Shifts

A shift is a site's depth less the mean of that element's depths in the reference, weighted by atoms.

| Line | Phase | Site | Atoms | Reference | That shell's level, without the hole (eV) |
| --- | --- | --- | --- | --- | --- |
| O 1s | F2-1 | O1 | 2 | Cu3P2O8 | -0.25 ± <0.01 |
| O 1s | F2-1 | O2 | 2 | Cu3P2O8 | +0.19 ± 0.03 |
| O 1s | F2-1 | O3 | 2 | Cu3P2O8 | -0.54 ± 0.02 |
| O 1s | F2-1 | O4 | 2 | Cu3P2O8 | +0.18 ± 0.01 |
| O 1s | F2-1 | O5 | 2 | Cu3P2O8 | +0.19 ± 0.03 |
| O 1s | F2-1 | O6 | 2 | Cu3P2O8 | -0.55 ± 0.02 |
| O 1s | F2-1 | O7 | 2 | Cu3P2O8 | -0.25 ± <0.01 |
| O 1s | F2-1 | O8 | 2 | Cu3P2O8 | +0.19 ± 0.01 |
| O 1s | F2-1 | O9 | 2 | Cu3P2O8 | -0.12 ± 0.01 |
| O 1s | F2-1 | O10 | 2 | Cu3P2O8 | -0.23 ± 0.01 |
| O 1s | F2-1 | O11 | 2 | Cu3P2O8 | -0.53 ± 0.01 |
| O 1s | F2-1 | O12 | 2 | Cu3P2O8 | -0.38 ± 0.04 |
| O 1s | F2-1 | O13 | 2 | Cu3P2O8 | +0.45 ± 0.02 |
| O 1s | F2-1 | O14 | 2 | Cu3P2O8 | -0.19 ± 0.05 |
| O 1s | F2-1 | O15 | 2 | Cu3P2O8 | +0.09 ± 0.02 |
| O 1s | F2-1 | O16 | 2 | Cu3P2O8 | +0.23 ± 0.01 |
| O 1s | F2-2 | O1 | 2 | Cu3P2O8 | -0.06 ± <0.01 |
| O 1s | F2-2 | O2 | 2 | Cu3P2O8 | -0.17 ± 0.01 |
| O 1s | F2-2 | O3 | 2 | Cu3P2O8 | -0.49 ± 0.02 |
| O 1s | F2-2 | O4 | 2 | Cu3P2O8 | +0.42 ± <0.01 |
| O 1s | F2-2 | O5 | 2 | Cu3P2O8 | +0.40 ± 0.01 |
| O 1s | F2-2 | O6 | 2 | Cu3P2O8 | +0.78 ± 0.03 |
| O 1s | F2-2 | O7 | 2 | Cu3P2O8 | -0.28 ± 0.05 |
| O 1s | F2-2 | O8 | 2 | Cu3P2O8 | +0.32 ± 0.02 |
| O 1s | F2-2 | O9 | 2 | Cu3P2O8 | +0.48 ± 0.02 |
| O 1s | F2-2 | O10 | 2 | Cu3P2O8 | +0.09 ± 0.02 |
| O 1s | F2-2 | O11 | 2 | Cu3P2O8 | +0.21 ± 0.02 |
| O 1s | F2-2 | O12 | 2 | Cu3P2O8 | +0.26 ± <0.01 |
| O 1s | F2-2 | O13 | 2 | Cu3P2O8 | +0.18 ± 0.01 |
| O 1s | F2-2 | O14 | 2 | Cu3P2O8 | -0.19 ± <0.01 |
| O 1s | F2-2 | O15 | 2 | Cu3P2O8 | +0.22 ± 0.02 |
| O 1s | F2-2 | O16 | 2 | Cu3P2O8 | -0.54 ± 0.02 |
| O 1s | Cu3P2O8 | O1 | 2 | Cu3P2O8 | +0.24 ± 0.01 |
| O 1s | Cu3P2O8 | O2 | 2 | Cu3P2O8 | +0.28 ± 0.03 |
| O 1s | Cu3P2O8 | O3 | 2 | Cu3P2O8 | -0.06 ± <0.01 |
| O 1s | Cu3P2O8 | O4 | 2 | Cu3P2O8 | -0.46 ± 0.03 |
| O 1s | Ca3Cu3P4O16 | O1 | 4 | Cu3P2O8 | -0.41 ± 0.01 |
| O 1s | Ca3Cu3P4O16 | O2 | 4 | Cu3P2O8 | -0.54 ± 0.03 |
| O 1s | Ca3Cu3P4O16 | O3 | 4 | Cu3P2O8 | -0.51 ± 0.04 |
| O 1s | Ca3Cu3P4O16 | O4 | 4 | Cu3P2O8 | -1.29 ± 0.06 |
| O 1s | Ca3Cu3P4O16 | O5 | 4 | Cu3P2O8 | +0.25 ± <0.01 |
| O 1s | Ca3Cu3P4O16 | O6 | 4 | Cu3P2O8 | -0.76 ± 0.06 |
| O 1s | Ca3Cu3P4O16 | O7 | 4 | Cu3P2O8 | -0.12 ± 0.04 |
| O 1s | Ca3Cu3P4O16 | O8 | 4 | Cu3P2O8 | -0.06 ± 0.03 |
| P 2p | F2-1 | P1 | 2 | Cu3P2O8 | -0.11 ± <0.01 |
| P 2p | F2-1 | P2 | 2 | Cu3P2O8 | -0.10 ± <0.01 |
| P 2p | F2-1 | P3 | 2 | Cu3P2O8 | +0.04 ± 0.01 |
| P 2p | F2-1 | P4 | 2 | Cu3P2O8 | -0.18 ± 0.01 |
| P 2p | F2-2 | P1 | 2 | Cu3P2O8 | +0.51 ± 0.02 |
| P 2p | F2-2 | P2 | 2 | Cu3P2O8 | +0.19 ± 0.01 |
| P 2p | F2-2 | P3 | 2 | Cu3P2O8 | -0.13 ± 0.01 |
| P 2p | F2-2 | P4 | 2 | Cu3P2O8 | -0.08 ± <0.01 |
| P 2p | Cu3P2O8 | P1 | 2 | Cu3P2O8 | the reference |
| P 2p | Ca3Cu3P4O16 | P1 | 4 | Cu3P2O8 | -0.69 ± <0.01 |
| P 2p | Ca3Cu3P4O16 | P2 | 4 | Cu3P2O8 | -0.14 ± 0.01 |
| Ca 2p | F2-1 | Ca1 | 2 | Ca3Cu3P4O16 | +0.19 ± 0.01 |
| Ca 2p | F2-2 | Ca1 | 2 | Ca3Cu3P4O16 | +0.25 ± <0.01 |
| Ca 2p | Ca3Cu3P4O16 | Ca1 | 4 | Ca3Cu3P4O16 | +0.28 ± 0.01 |
| Ca 2p | Ca3Cu3P4O16 | Ca2 | 2 | Ca3Cu3P4O16 | -0.56 ± 0.02 |
| Cu 2p | F2-1 | Cu1 | 2 | Cu3P2O8 | -0.11 ± <0.01 |
| Cu 2p | F2-1 | Cu2 | 2 | Cu3P2O8 | -0.03 ± 0.03 |
| Cu 2p | F2-1 | Cu3 | 2 | Cu3P2O8 | -0.12 ± <0.01 |
| Cu 2p | F2-1 | Cu4 | 2 | Cu3P2O8 | -0.05 ± 0.01 |
| Cu 2p | F2-1 | Cu5 | 2 | Cu3P2O8 | +0.08 ± 0.02 |
| Cu 2p | F2-2 | Cu1 | 2 | Cu3P2O8 | +0.53 ± 0.01 |
| Cu 2p | F2-2 | Cu2 | 1 | Cu3P2O8 | +0.55 ± 0.02 |
| Cu 2p | F2-2 | Cu3 | 2 | Cu3P2O8 | +0.14 ± 0.02 |
| Cu 2p | F2-2 | Cu4 | 2 | Cu3P2O8 | +0.04 ± 0.01 |
| Cu 2p | F2-2 | Cu5 | 2 | Cu3P2O8 | -0.07 ± 0.01 |
| Cu 2p | F2-2 | Cu6 | 1 | Cu3P2O8 | +0.02 ± 0.03 |
| Cu 2p | Cu3P2O8 | Cu1 | 2 | Cu3P2O8 | -0.04 ± 0.02 |
| Cu 2p | Cu3P2O8 | Cu2 | 1 | Cu3P2O8 | +0.09 ± 0.03 |
| Cu 2p | Ca3Cu3P4O16 | Cu1 | 4 | Cu3P2O8 | -0.25 ± 0.02 |
| Cu 2p | Ca3Cu3P4O16 | Cu2 | 2 | Cu3P2O8 | +0.11 ± 0.05 |

### Wall times

Each is the whole time from the start to the converged result. Like runs can differ several times over from one machine to another.

```
VASP, r²SCAN+U, core levels, CaCu5P4O16 (F2-1), 52 atoms, 500 eV, 5×5×1 k-points: 24.6 min on 16 virtual CPU cores (AMD EPYC)
VASP, LAK+U, core levels, CaCu5P4O16 (F2-1), 52 atoms, 500 eV, 5×5×1 k-points: 44.6 min on 16 virtual CPU cores (AMD EPYC)
VASP, r²SCAN+U, core levels, CaCu5P4O16 (F2-2), 52 atoms, 500 eV, 5×5×1 k-points: 48.8 min on 16 virtual CPU cores (Intel(R) Xeon(R) Processor @ 2.80GHz)
VASP, LAK+U, core levels, CaCu5P4O16 (F2-2), 52 atoms, 500 eV, 5×5×1 k-points: 24.6 min on 16 virtual CPU cores (AMD EPYC)
VASP, r²SCAN+U, core levels, Cu3P2O8, 13 atoms, 500 eV, 5×5×4 k-points: 4.4 min on 16 virtual CPU cores (AMD EPYC)
VASP, LAK+U, core levels, Cu3P2O8, 13 atoms, 500 eV, 5×5×4 k-points: 5.5 min on 16 virtual CPU cores (AMD EPYC)
VASP, r²SCAN+U, core levels, Ca3Cu3P4O16, 52 atoms, 500 eV, 5×3×2 k-points: 26.9 min on 16 virtual CPU cores (AMD EPYC)
VASP, LAK+U, core levels, Ca3Cu3P4O16, 52 atoms, 500 eV, 5×3×2 k-points: 17.9 min on 16 virtual CPU cores (AMD EPYC)
```

## Valence photoemission of CaCu5P4O16, polymorph F2

An X-ray ejects a valence electron from close to a nucleus, where its orbital is much as in the free atom. So the spectrum is the density of filled states, with each element's s, p, d and f parts weighted by that atomic shell's cross-section: I(E) = Σ (σ/s) × D(E), with s the share that is explained below. The weights fall at different rates as the photons harden, so two photon energies tell the orbitals apart.

The states are from r²SCAN+U, at a cutoff of 500 eV, on the structure that r²SCAN+rVV10 relaxed, and are repeated in LAK, a meta-GGA of another design, for an error bar. Their energies are Kohn–Sham levels, which put localised bands at too small a binding energy. Spin–orbit splitting, satellites, lifetimes and the angle of emission are left out. Spectra are broadened to 0.6 eV at half height.

A cross-section is for a whole electron, while D(E) counts only the part of each state that lies inside the atoms' spheres. So each cross-section is divided by the share of the free atom's orbital that lies inside the same sphere. That is rough where the share is small, as for a cation's empty outer shells.

Nothing bound by more than 34 eV is shown.

Orderings of polymorph F2: F2-1, P-1, 52 atoms, standing for orderings with 53% of the polymorph's weight at 300 K; F2-2, P-1, 52 atoms, standing for orderings with 45% of the polymorph's weight at 300 K.

Spins in F2-1 are collinear and opposed, the lowest order found in this cell; in F2-2 are collinear and opposed, as relaxed, which need not be the lowest order; in Cu3P2O8 are parallel (ferromagnetic), as relaxed, which need not be the lowest order; in Ca3Cu3P4O16 are parallel (ferromagnetic), as relaxed, which need not be the lowest order. The atoms of F2-1 stay where they were relaxed with parallel spins, and ± leaves out relaxing them again. U − J is 3.3 eV on Cu (set by HSE06's moment), in r²SCAN and LAK alike. The orbitals' filling isn't controlled, so a shell that can be filled in several ways need not be in the lowest, or in the same one in every run.

For reference, Cu3P2O8 and Ca3Cu3P4O16 are relaxed in the same way and put through the same calculation. They made up the lowest mixture of competing phases at 0 K in the learned potential of the structure search. DFT may favour another mixture, so a sample that split could hold other phases, with other spectra.

The cross-sections are calculated for free atoms in their ground configurations, in the Hartree–Fock–Slater model, without relativity. For each electron of a shell l they are σ = (4π²αω/3)[l R(l − 1)² + (l + 1) R(l + 1)²]/(2l + 1), with R the radial dipole integral to the continuum. Each orbital is given the cross-section of the element's outermost shell of that kind. Where the filled s or p shell beneath is in the valence too, states within 6 eV of that deep band's peak are given the deep shell's cross-section instead. A d or f part with no such shell in the valence is mostly the neighbours' tails, and gets no weight.

| Shell | Level in the free atom (eV) | Barns per electron at 1.5 keV | Barns per electron at 6 keV | Radius set for the sphere (Å) | Share inside it |
| --- | --- | --- | --- | --- | --- |
| O 2s | -29.2 | 934 | 18.3 | 0.85 | 0.85 |
| O 2p | -14.2 | 63.5 | 0.31 | 0.85 | 0.778 |
| P 3s | -17.1 | 743 | 24.1 | 1.1 | 0.687 |
| P 3p | -8.4 | 162 | 1.45 | 1.1 | 0.496 |
| Ca 4p | -3.1 | 40.2 | 0.508 | 1.45 | 0.0626 |
| Ca 3p | -33.8 | 1120 | 13.9 | 1.45 | 0.99 |
| Cu 4s | -6.9 | 288 | 15.4 | 1.32 | 0.382 |
| Cu 4p | -3.4 | 62.2 | 1.28 | 1.32 | 0.0978 |
| Cu 3d | -10.2 | 784 | 3.57 | 1.32 | 0.975 |
| Ca 3d | -5.7 | 32.7 | 0.0921 | 1.45 | 0.853 |

### CaCu5P4O16, polymorph F2, ordering F2-1

In r²SCAN+U, on a 6×6×1 mesh, the highest filled level is at 3.7481 eV. The settings and the last cycles are below, and then, as a sample of VASP's projections, those of the highest filled band of spin up at the first k-point. The atoms are 32 O, 8 P, 2 Ca, 10 Cu, in that order.

```
ENCUT = 500
ISMEAR = 0
SIGMA = 0.03
ISPIN = 2
LDAU = True
LDAUL = -1 -1 -1 2
LDAUU = 0.0 0.0 0.0 3.3
METAGGA = R2SCAN
LORBIT = 1
RWIGS = 0.85 1.1 1.45 1.32

       N       E                     dE             d eps       ncg     rms          rms(c)
DAV:  20    -0.487210663197E+03   -0.71109E-04   -0.98770E-04 27184   0.343E-01    0.409E-02
DAV:  21    -0.487210677951E+03   -0.14754E-04   -0.33350E-04 23608   0.248E-01
   1 F= -.48721068E+03 E0= -.48721068E+03  d E =-.337532E-12  mag=    -0.0000

band   221 # energy    3.35486598 # occ.  1.00000000
ion      s     py     pz     px    dxy    dyz    dz2    dxz  x2-y2  fy3x2   fxyz   fyz2    fz3   fxz2   fzx2    fx3    tot
    1  0.000  0.010  0.011  0.000  0.000  0.000  0.000  0.000  0.000  0.000  0.000  0.000  0.000  0.000  0.000  0.000  0.022
    2  0.000  0.053  0.000  0.001  0.000  0.000  0.000  0.000  0.000  0.000  0.000  0.000  0.000  0.000  0.000  0.000  0.054
    3  0.000  0.019  0.054  0.002  0.000  0.000  0.000  0.000  0.000  0.000  0.000  0.000  0.000  0.000  0.000  0.000  0.075
    4  0.001  0.019  0.008  0.006  0.000  0.000  0.000  0.000  0.000  0.000  0.000  0.000  0.000  0.000  0.000  0.000  0.034
    5  0.000  0.000  0.007  0.000  0.000  0.000  0.000  0.000  0.000  0.000  0.000  0.000  0.000  0.000  0.000  0.000  0.007
    6  0.000  0.005  0.000  0.001  0.000  0.000  0.000  0.000  0.000  0.000  0.000  0.000  0.000  0.000  0.000  0.000  0.006
    7  0.000  0.022  0.071  0.002  0.000  0.000  0.000  0.000  0.000  0.000  0.000  0.000  0.000  0.000  0.000  0.000  0.095
    8  0.000  0.000  0.003  0.001  0.000  0.000  0.000  0.000  0.000  0.000  0.000  0.000  0.000  0.000  0.000  0.000  0.004
    9  0.000  0.061  0.000  0.001  0.000  0.000  0.000  0.000  0.000  0.000  0.000  0.000  0.000  0.000  0.000  0.000  0.063
   10  0.000  0.017  0.027  0.015  0.000  0.000  0.000  0.000  0.000  0.000  0.000  0.000  0.000  0.000  0.000  0.000  0.059
   11  0.000  0.005  0.014  0.000  0.000  0.000  0.000  0.000  0.000  0.000  0.000  0.000  0.000  0.000  0.000  0.000  0.020
   12  0.000  0.016  0.039  0.002  0.000  0.000  0.000  0.000  0.000  0.000  0.000  0.000  0.000  0.000  0.000  0.000  0.056
   13  0.000  0.014  0.029  0.001  0.000  0.000  0.000  0.000  0.000  0.000  0.000  0.000  0.000  0.000  0.000  0.000  0.043
   14  0.000  0.012  0.003  0.001  0.000  0.000  0.000  0.000  0.000  0.000  0.000  0.000  0.000  0.000  0.000  0.000  0.017
   15  0.000  0.000  0.000  0.003  0.000  0.000  0.000  0.000  0.000  0.000  0.000  0.000  0.000  0.000  0.000  0.000  0.004
   16  0.000  0.000  0.006  0.004  0.000  0.000  0.000  0.000  0.000  0.000  0.000  0.000  0.000  0.000  0.000  0.000  0.010
   17  0.000  0.000  0.000  0.000  0.000  0.000  0.000  0.000  0.000  0.000  0.000  0.000  0.000  0.000  0.000  0.000  0.001
   18  0.000  0.000  0.000  0.000  0.000  0.000  0.000  0.000  0.000  0.000  0.000  0.000  0.000  0.000  0.000  0.000  0.000
   19  0.000  0.000  0.001  0.000  0.000  0.000  0.000  0.000  0.000  0.000  0.000  0.000  0.000  0.000  0.000  0.000  0.001
   20  0.000  0.000  0.000  0.000  0.000  0.000  0.000  0.000  0.000  0.000  0.000  0.000  0.000  0.000  0.000  0.000  0.001
   21  0.000  0.006  0.001  0.001  0.000  0.000  0.000  0.000  0.000  0.000  0.000  0.000  0.000  0.000  0.000  0.000  0.008
   22  0.000  0.000  0.002  0.001  0.000  0.000  0.000  0.000  0.000  0.000  0.000  0.000  0.000  0.000  0.000  0.000  0.003
   23  0.000  0.000  0.000  0.000  0.000  0.000  0.000  0.000  0.000  0.000  0.000  0.000  0.000  0.000  0.000  0.000  0.000
   24  0.000  0.007  0.012  0.006  0.000  0.000  0.000  0.000  0.000  0.000  0.000  0.000  0.000  0.000  0.000  0.000  0.026
   25  0.000  0.000  0.000  0.000  0.000  0.000  0.000  0.000  0.000  0.000  0.000  0.000  0.000  0.000  0.000  0.000  0.000
   26  0.000  0.000  0.000  0.000  0.000  0.000  0.000  0.000  0.000  0.000  0.000  0.000  0.000  0.000  0.000  0.000  0.001
   27  0.000  0.000  0.000  0.000  0.000  0.000  0.000  0.000  0.000  0.000  0.000  0.000  0.000  0.000  0.000  0.000  0.000
   28  0.000  0.000  0.000  0.000  0.000  0.000  0.000  0.000  0.000  0.000  0.000  0.000  0.000  0.000  0.000  0.000  0.000
   29  0.000  0.000  0.000  0.000  0.000  0.000  0.000  0.000  0.000  0.000  0.000  0.000  0.000  0.000  0.000  0.000  0.000
   30  0.000  0.000  0.001  0.000  0.000  0.000  0.000  0.000  0.000  0.000  0.000  0.000  0.000  0.000  0.000  0.000  0.001
   31  0.000  0.008  0.004  0.002  0.000  0.000  0.000  0.000  0.000  0.000  0.000  0.000  0.000  0.000  0.000  0.000  0.014
   32  0.000  0.002  0.000  0.000  0.000  0.000  0.000  0.000  0.000  0.000  0.000  0.000  0.000  0.000  0.000  0.000  0.003
   33  0.000  0.000  0.000  0.000  0.000  0.000  0.000  0.000  0.001  0.001  0.000  0.001  0.000  0.000  0.000  0.000  0.004
   34  0.000  0.001  0.000  0.000  0.001  0.000  0.001  0.000  0.000  0.000  0.000  0.004  0.000  0.000  0.000  0.000  0.007
   35  0.000  0.000  0.000  0.000  0.000  0.000  0.000  0.000  0.000  0.000  0.000  0.000  0.000  0.000  0.000  0.000  0.001
   36  0.000  0.000  0.000  0.000  0.001  0.000  0.001  0.000  0.000  0.000  0.000  0.003  0.000  0.000  0.000  0.000  0.006
   37  0.000  0.000  0.000  0.000  0.000  0.000  0.000  0.000  0.000  0.000  0.000  0.000  0.000  0.000  0.000  0.000  0.000
   38  0.000  0.000  0.000  0.000  0.000  0.000  0.000  0.000  0.000  0.000  0.000  0.000  0.000  0.000  0.000  0.000  0.000
   39  0.000  0.000  0.000  0.000  0.000  0.000  0.000  0.000  0.000  0.000  0.000  0.000  0.000  0.000  0.000  0.000  0.002
   40  0.000  0.000  0.000  0.000  0.000  0.000  0.000  0.000  0.000  0.000  0.000  0.000  0.000  0.000  0.000  0.000  0.000
   41  0.000  0.000  0.000  0.000  0.000  0.000  0.000  0.000  0.000  0.000  0.000  0.000  0.000  0.000  0.000  0.000  0.000
   42  0.000  0.000  0.000  0.000  0.000  0.000  0.000  0.000  0.000  0.000  0.000  0.000  0.000  0.000  0.000  0.000  0.000
   43  0.000  0.000  0.000  0.000  0.000  0.001  0.000  0.000  0.000  0.000  0.000  0.000  0.000  0.000  0.000  0.000  0.001
   44  0.000  0.000  0.000  0.000  0.003  0.001  0.002  0.000  0.002  0.000  0.000  0.000  0.000  0.000  0.000  0.000  0.009
   45  0.000  0.002  0.001  0.002  0.009  0.000  0.008  0.000  0.009  0.000  0.000  0.000  0.001  0.000  0.000  0.000  0.032
   46  0.001  0.001  0.000  0.000  0.009  0.004  0.015  0.006  0.006  0.000  0.000  0.000  0.000  0.000  0.000  0.000  0.042
   47  0.000  0.000  0.000  0.000  0.018  0.002  0.001  0.001  0.014  0.000  0.000  0.000  0.000  0.000  0.000  0.000  0.036
   48  0.000  0.001  0.001  0.001  0.012  0.000  0.004  0.000  0.007  0.000  0.000  0.000  0.000  0.000  0.000  0.000  0.028
   49  0.000  0.000  0.000  0.000  0.004  0.002  0.007  0.004  0.003  0.000  0.000  0.000  0.000  0.000  0.000  0.000  0.021
   50  0.000  0.000  0.000  0.000  0.001  0.000  0.000  0.000  0.001  0.000  0.000  0.000  0.000  0.000  0.000  0.000  0.003
   51  0.000  0.000  0.000  0.000  0.000  0.000  0.000  0.000  0.000  0.000  0.000  0.000  0.000  0.000  0.000  0.000  0.000
   52  0.000  0.000  0.000  0.000  0.000  0.000  0.000  0.000  0.000  0.000  0.000  0.000  0.000  0.000  0.000  0.000  0.000
tot    0.005  0.285  0.298  0.054  0.058  0.011  0.038  0.013  0.042  0.002  0.001  0.009  0.002  0.001  0.001  0.000  0.820
```

In LAK+U, on a 6×6×1 mesh, the highest filled level is at 3.8560 eV. The settings and the last cycles are below, and then, as a sample of VASP's projections, those of the highest filled band of spin up at the first k-point. The atoms are 32 O, 8 P, 2 Ca, 10 Cu, in that order.

```
ENCUT = 500
ISMEAR = 0
SIGMA = 0.03
ISPIN = 2
LDAU = True
LDAUL = -1 -1 -1 2
LDAUU = 0.0 0.0 0.0 3.3
METAGGA = LAK
LORBIT = 1
RWIGS = 0.85 1.1 1.45 1.32

       N       E                     dE             d eps       ncg     rms          rms(c)
DAV:  21    -0.169913857676E+03   -0.54363E-04   -0.43451E-04 23968   0.242E-01    0.404E-02
DAV:  22    -0.169913855759E+03    0.19170E-05   -0.40213E-05 16144   0.259E-01
   1 F= -.16991386E+03 E0= -.16991386E+03  d E =-.168232E-16  mag=     0.0000

band   221 # energy    3.46756072 # occ.  1.00000000
ion      s     py     pz     px    dxy    dyz    dz2    dxz  x2-y2  fy3x2   fxyz   fyz2    fz3   fxz2   fzx2    fx3    tot
    1  0.000  0.008  0.012  0.000  0.000  0.000  0.000  0.000  0.000  0.000  0.000  0.000  0.000  0.000  0.000  0.000  0.020
    2  0.000  0.047  0.000  0.002  0.000  0.000  0.000  0.000  0.000  0.000  0.000  0.000  0.000  0.000  0.000  0.000  0.049
    3  0.000  0.020  0.054  0.001  0.000  0.000  0.000  0.000  0.000  0.000  0.000  0.000  0.000  0.000  0.000  0.000  0.075
    4  0.001  0.020  0.008  0.008  0.000  0.000  0.000  0.000  0.000  0.000  0.000  0.000  0.000  0.000  0.000  0.000  0.036
    5  0.000  0.000  0.008  0.000  0.000  0.000  0.000  0.000  0.000  0.000  0.000  0.000  0.000  0.000  0.000  0.000  0.008
    6  0.000  0.004  0.001  0.001  0.000  0.000  0.000  0.000  0.000  0.000  0.000  0.000  0.000  0.000  0.000  0.000  0.006
    7  0.000  0.024  0.074  0.001  0.000  0.000  0.000  0.000  0.000  0.000  0.000  0.000  0.000  0.000  0.000  0.000  0.100
    8  0.000  0.000  0.004  0.001  0.000  0.000  0.000  0.000  0.000  0.000  0.000  0.000  0.000  0.000  0.000  0.000  0.005
    9  0.000  0.057  0.000  0.002  0.000  0.000  0.000  0.000  0.000  0.000  0.000  0.000  0.000  0.000  0.000  0.000  0.059
   10  0.000  0.018  0.029  0.016  0.000  0.000  0.000  0.000  0.000  0.000  0.000  0.000  0.000  0.000  0.000  0.000  0.062
   11  0.000  0.003  0.015  0.000  0.000  0.000  0.000  0.000  0.000  0.000  0.000  0.000  0.000  0.000  0.000  0.000  0.019
   12  0.000  0.016  0.039  0.002  0.000  0.000  0.000  0.000  0.000  0.000  0.000  0.000  0.000  0.000  0.000  0.000  0.058
   13  0.000  0.014  0.027  0.001  0.000  0.000  0.000  0.000  0.000  0.000  0.000  0.000  0.000  0.000  0.000  0.000  0.042
   14  0.000  0.014  0.004  0.001  0.000  0.000  0.000  0.000  0.000  0.000  0.000  0.000  0.000  0.000  0.000  0.000  0.019
   15  0.000  0.001  0.000  0.004  0.000  0.000  0.000  0.000  0.000  0.000  0.000  0.000  0.000  0.000  0.000  0.000  0.005
   16  0.000  0.000  0.006  0.005  0.000  0.000  0.000  0.000  0.000  0.000  0.000  0.000  0.000  0.000  0.000  0.000  0.012
   17  0.000  0.000  0.001  0.000  0.000  0.000  0.000  0.000  0.000  0.000  0.000  0.000  0.000  0.000  0.000  0.000  0.001
   18  0.000  0.000  0.000  0.000  0.000  0.000  0.000  0.000  0.000  0.000  0.000  0.000  0.000  0.000  0.000  0.000  0.000
   19  0.000  0.000  0.001  0.000  0.000  0.000  0.000  0.000  0.000  0.000  0.000  0.000  0.000  0.000  0.000  0.000  0.001
   20  0.000  0.000  0.000  0.000  0.000  0.000  0.000  0.000  0.000  0.000  0.000  0.000  0.000  0.000  0.000  0.000  0.001
   21  0.000  0.006  0.002  0.001  0.000  0.000  0.000  0.000  0.000  0.000  0.000  0.000  0.000  0.000  0.000  0.000  0.009
   22  0.000  0.000  0.002  0.001  0.000  0.000  0.000  0.000  0.000  0.000  0.000  0.000  0.000  0.000  0.000  0.000  0.003
   23  0.000  0.000  0.000  0.000  0.000  0.000  0.000  0.000  0.000  0.000  0.000  0.000  0.000  0.000  0.000  0.000  0.000
   24  0.000  0.006  0.011  0.006  0.000  0.000  0.000  0.000  0.000  0.000  0.000  0.000  0.000  0.000  0.000  0.000  0.024
   25  0.000  0.000  0.000  0.000  0.000  0.000  0.000  0.000  0.000  0.000  0.000  0.000  0.000  0.000  0.000  0.000  0.000
   26  0.000  0.000  0.000  0.000  0.000  0.000  0.000  0.000  0.000  0.000  0.000  0.000  0.000  0.000  0.000  0.000  0.001
   27  0.000  0.000  0.000  0.000  0.000  0.000  0.000  0.000  0.000  0.000  0.000  0.000  0.000  0.000  0.000  0.000  0.000
   28  0.000  0.000  0.000  0.000  0.000  0.000  0.000  0.000  0.000  0.000  0.000  0.000  0.000  0.000  0.000  0.000  0.000
   29  0.000  0.000  0.000  0.000  0.000  0.000  0.000  0.000  0.000  0.000  0.000  0.000  0.000  0.000  0.000  0.000  0.000
   30  0.000  0.000  0.001  0.000  0.000  0.000  0.000  0.000  0.000  0.000  0.000  0.000  0.000  0.000  0.000  0.000  0.001
   31  0.000  0.007  0.003  0.002  0.000  0.000  0.000  0.000  0.000  0.000  0.000  0.000  0.000  0.000  0.000  0.000  0.013
   32  0.000  0.002  0.000  0.000  0.000  0.000  0.000  0.000  0.000  0.000  0.000  0.000  0.000  0.000  0.000  0.000  0.003
   33  0.000  0.000  0.000  0.000  0.000  0.000  0.000  0.000  0.001  0.001  0.000  0.001  0.000  0.000  0.000  0.000  0.004
   34  0.000  0.001  0.000  0.000  0.000  0.000  0.001  0.000  0.000  0.000  0.000  0.004  0.000  0.000  0.000  0.000  0.007
   35  0.000  0.000  0.000  0.000  0.000  0.000  0.000  0.000  0.000  0.000  0.000  0.000  0.000  0.000  0.000  0.000  0.001
   36  0.000  0.000  0.000  0.000  0.001  0.000  0.001  0.000  0.000  0.000  0.000  0.003  0.000  0.000  0.000  0.000  0.006
   37  0.000  0.000  0.000  0.000  0.000  0.000  0.000  0.000  0.000  0.000  0.000  0.000  0.000  0.000  0.000  0.000  0.000
   38  0.000  0.000  0.000  0.000  0.000  0.000  0.000  0.000  0.000  0.000  0.000  0.000  0.000  0.000  0.000  0.000  0.000
   39  0.000  0.000  0.000  0.000  0.000  0.000  0.000  0.000  0.000  0.000  0.000  0.000  0.000  0.000  0.000  0.000  0.002
   40  0.000  0.000  0.000  0.000  0.000  0.000  0.000  0.000  0.000  0.000  0.000  0.000  0.000  0.000  0.000  0.000  0.000
   41  0.000  0.000  0.000  0.000  0.000  0.000  0.000  0.000  0.000  0.000  0.000  0.000  0.000  0.000  0.000  0.000  0.000
   42  0.000  0.000  0.000  0.000  0.000  0.000  0.000  0.000  0.000  0.000  0.000  0.000  0.000  0.000  0.000  0.000  0.000
   43  0.000  0.000  0.000  0.000  0.000  0.001  0.000  0.000  0.000  0.000  0.000  0.000  0.000  0.000  0.000  0.000  0.001
   44  0.000  0.000  0.000  0.000  0.003  0.001  0.003  0.000  0.002  0.000  0.000  0.000  0.000  0.000  0.000  0.000  0.010
   45  0.000  0.002  0.001  0.002  0.008  0.000  0.008  0.000  0.010  0.000  0.000  0.000  0.001  0.000  0.000  0.000  0.032
   46  0.001  0.001  0.000  0.000  0.009  0.004  0.016  0.005  0.006  0.000  0.000  0.000  0.000  0.000  0.000  0.000  0.042
   47  0.000  0.000  0.000  0.000  0.014  0.002  0.000  0.000  0.011  0.000  0.000  0.000  0.000  0.000  0.000  0.000  0.027
   48  0.000  0.001  0.000  0.001  0.012  0.000  0.005  0.000  0.006  0.000  0.000  0.000  0.000  0.000  0.000  0.000  0.027
   49  0.000  0.000  0.000  0.000  0.003  0.002  0.007  0.003  0.002  0.000  0.000  0.000  0.000  0.000  0.000  0.000  0.019
   50  0.000  0.000  0.000  0.000  0.001  0.000  0.000  0.000  0.000  0.000  0.000  0.000  0.000  0.000  0.000  0.000  0.003
   51  0.000  0.000  0.000  0.000  0.000  0.000  0.000  0.000  0.000  0.000  0.000  0.000  0.000  0.000  0.000  0.000  0.000
   52  0.000  0.000  0.000  0.000  0.000  0.000  0.000  0.000  0.000  0.000  0.000  0.000  0.000  0.000  0.000  0.000  0.000
tot    0.004  0.275  0.306  0.060  0.052  0.011  0.040  0.011  0.039  0.002  0.001  0.009  0.002  0.001  0.001  0.000  0.815
```

The filled states of r²SCAN+U, per eV and atom, summed from VASP's projections with a Gaussian of standard deviation 0.15 eV, and the two spectra in barns per eV and atom, are below. Rows with next to no filled states are left out.

| Binding energy (eV) | O s | O p | P s | P p | P d | P f | Ca p | Cu s | Cu p | Cu d | At 1.5 keV | At 6 keV |
| --- | --- | --- | --- | --- | --- | --- | --- | --- | --- | --- | --- | --- |
| -0.2 | 0.000 | 0.002 | 0.000 | 0.000 | 0.000 | 0.000 | 0.000 | 0.000 | 0.000 | 0.001 | 4.9 | 0.0298 |
| 0.0 | 0.000 | 0.016 | 0.000 | 0.000 | 0.000 | 0.000 | 0.000 | 0.000 | 0.000 | 0.008 | 17.7 | 0.109 |
| 0.2 | 0.001 | 0.070 | 0.000 | 0.000 | 0.001 | 0.001 | 0.000 | 0.001 | 0.001 | 0.030 | 47.4 | 0.298 |
| 0.4 | 0.002 | 0.230 | 0.000 | 0.001 | 0.003 | 0.004 | 0.000 | 0.002 | 0.004 | 0.083 | 94.9 | 0.614 |
| 0.6 | 0.003 | 0.412 | 0.000 | 0.002 | 0.006 | 0.007 | 0.000 | 0.005 | 0.006 | 0.140 | 144 | 0.961 |
| 0.8 | 0.003 | 0.497 | 0.000 | 0.002 | 0.009 | 0.009 | 0.000 | 0.008 | 0.007 | 0.171 | 176 | 1.19 |
| 1.0 | 0.003 | 0.489 | 0.000 | 0.002 | 0.011 | 0.008 | 0.001 | 0.007 | 0.007 | 0.167 | 187 | 1.26 |
| 1.2 | 0.003 | 0.483 | 0.000 | 0.002 | 0.014 | 0.008 | 0.001 | 0.006 | 0.007 | 0.161 | 192 | 1.28 |
| 1.4 | 0.004 | 0.463 | 0.000 | 0.003 | 0.019 | 0.007 | 0.001 | 0.006 | 0.007 | 0.180 | 209 | 1.36 |
| 1.6 | 0.005 | 0.430 | 0.001 | 0.004 | 0.023 | 0.005 | 0.001 | 0.006 | 0.008 | 0.230 | 238 | 1.51 |
| 1.8 | 0.005 | 0.356 | 0.001 | 0.005 | 0.022 | 0.004 | 0.001 | 0.006 | 0.009 | 0.285 | 270 | 1.66 |
| 2.0 | 0.005 | 0.291 | 0.001 | 0.006 | 0.019 | 0.003 | 0.001 | 0.006 | 0.009 | 0.314 | 298 | 1.79 |
| 2.2 | 0.005 | 0.255 | 0.001 | 0.006 | 0.018 | 0.002 | 0.001 | 0.005 | 0.009 | 0.339 | 334 | 1.96 |
| 2.4 | 0.006 | 0.270 | 0.001 | 0.008 | 0.020 | 0.002 | 0.001 | 0.005 | 0.009 | 0.430 | 387 | 2.22 |
| 2.6 | 0.006 | 0.312 | 0.001 | 0.010 | 0.024 | 0.002 | 0.001 | 0.006 | 0.010 | 0.510 | 441 | 2.5 |
| 2.8 | 0.006 | 0.330 | 0.001 | 0.010 | 0.026 | 0.002 | 0.002 | 0.006 | 0.010 | 0.524 | 486 | 2.75 |
| 3.0 | 0.007 | 0.333 | 0.002 | 0.012 | 0.026 | 0.002 | 0.002 | 0.007 | 0.011 | 0.600 | 525 | 2.97 |
| 3.2 | 0.006 | 0.317 | 0.002 | 0.012 | 0.024 | 0.002 | 0.002 | 0.008 | 0.011 | 0.645 | 543 | 3.07 |
| 3.4 | 0.006 | 0.311 | 0.002 | 0.011 | 0.024 | 0.002 | 0.002 | 0.007 | 0.012 | 0.610 | 517 | 2.95 |
| 3.6 | 0.006 | 0.297 | 0.002 | 0.009 | 0.023 | 0.002 | 0.002 | 0.006 | 0.012 | 0.505 | 457 | 2.64 |
| 3.8 | 0.006 | 0.282 | 0.002 | 0.009 | 0.022 | 0.002 | 0.001 | 0.005 | 0.012 | 0.403 | 392 | 2.32 |
| 4.0 | 0.006 | 0.287 | 0.002 | 0.011 | 0.022 | 0.001 | 0.001 | 0.005 | 0.013 | 0.368 | 340 | 2.05 |
| 4.2 | 0.006 | 0.260 | 0.001 | 0.014 | 0.019 | 0.001 | 0.001 | 0.005 | 0.012 | 0.311 | 289 | 1.81 |
| 4.4 | 0.005 | 0.225 | 0.001 | 0.014 | 0.016 | 0.001 | 0.001 | 0.005 | 0.011 | 0.228 | 238 | 1.59 |
| 4.6 | 0.006 | 0.222 | 0.001 | 0.017 | 0.015 | 0.001 | 0.001 | 0.007 | 0.012 | 0.182 | 198 | 1.46 |
| 4.8 | 0.008 | 0.208 | 0.001 | 0.020 | 0.013 | 0.001 | 0.001 | 0.009 | 0.011 | 0.154 | 168 | 1.37 |
| 5.0 | 0.008 | 0.176 | 0.001 | 0.022 | 0.009 | 0.001 | 0.001 | 0.008 | 0.008 | 0.116 | 144 | 1.3 |
| 5.2 | 0.010 | 0.177 | 0.001 | 0.032 | 0.007 | 0.000 | 0.001 | 0.009 | 0.007 | 0.086 | 130 | 1.28 |
| 5.4 | 0.015 | 0.216 | 0.002 | 0.050 | 0.006 | 0.000 | 0.001 | 0.009 | 0.008 | 0.081 | 125 | 1.31 |
| 5.6 | 0.015 | 0.210 | 0.002 | 0.052 | 0.005 | 0.000 | 0.001 | 0.008 | 0.008 | 0.076 | 121 | 1.3 |
| 5.8 | 0.014 | 0.183 | 0.002 | 0.049 | 0.003 | 0.000 | 0.001 | 0.006 | 0.008 | 0.057 | 114 | 1.26 |
| 6.0 | 0.016 | 0.206 | 0.002 | 0.057 | 0.003 | 0.000 | 0.001 | 0.006 | 0.010 | 0.053 | 116 | 1.32 |
| 6.2 | 0.017 | 0.230 | 0.003 | 0.064 | 0.003 | 0.000 | 0.001 | 0.008 | 0.012 | 0.066 | 127 | 1.45 |
| 6.4 | 0.016 | 0.222 | 0.004 | 0.060 | 0.003 | 0.000 | 0.001 | 0.009 | 0.011 | 0.084 | 136 | 1.56 |
| 6.6 | 0.013 | 0.201 | 0.005 | 0.055 | 0.003 | 0.000 | 0.000 | 0.011 | 0.011 | 0.085 | 139 | 1.63 |
| 6.8 | 0.011 | 0.199 | 0.006 | 0.055 | 0.003 | 0.000 | 0.000 | 0.014 | 0.010 | 0.087 | 140 | 1.68 |
| 7.0 | 0.010 | 0.202 | 0.006 | 0.057 | 0.003 | 0.000 | 0.000 | 0.017 | 0.008 | 0.097 | 130 | 1.59 |
| 7.2 | 0.006 | 0.148 | 0.004 | 0.042 | 0.003 | 0.000 | 0.000 | 0.015 | 0.004 | 0.076 | 99.1 | 1.22 |
| 7.4 | 0.002 | 0.057 | 0.001 | 0.016 | 0.001 | 0.000 | 0.000 | 0.006 | 0.001 | 0.030 | 54.6 | 0.677 |
| 7.6 | 0.000 | 0.007 | 0.000 | 0.002 | 0.000 | 0.000 | 0.000 | 0.001 | 0.000 | 0.003 | 20.6 | 0.265 |
| 7.8 | 0.000 | 0.000 | 0.000 | 0.000 | 0.000 | 0.000 | 0.000 | 0.000 | 0.000 | 0.000 | 9.8 | 0.185 |
| 8.0 | 0.002 | 0.006 | 0.003 | 0.000 | 0.000 | 0.000 | 0.000 | 0.000 | 0.000 | 0.001 | 23.4 | 0.552 |
| 8.2 | 0.013 | 0.036 | 0.020 | 0.001 | 0.000 | 0.000 | 0.000 | 0.002 | 0.003 | 0.006 | 63.1 | 1.49 |
| 8.4 | 0.035 | 0.099 | 0.053 | 0.003 | 0.000 | 0.000 | 0.000 | 0.005 | 0.006 | 0.020 | 119 | 2.78 |
| 8.6 | 0.050 | 0.147 | 0.077 | 0.005 | 0.001 | 0.000 | 0.001 | 0.008 | 0.008 | 0.034 | 157 | 3.68 |
| 8.8 | 0.044 | 0.137 | 0.070 | 0.006 | 0.001 | 0.000 | 0.000 | 0.010 | 0.008 | 0.032 | 153 | 3.62 |
| 9.0 | 0.028 | 0.094 | 0.048 | 0.004 | 0.001 | 0.000 | 0.000 | 0.010 | 0.005 | 0.019 | 112 | 2.71 |
| 9.2 | 0.011 | 0.040 | 0.021 | 0.002 | 0.000 | 0.000 | 0.000 | 0.006 | 0.002 | 0.007 | 61.6 | 1.53 |
| 9.4 | 0.002 | 0.009 | 0.005 | 0.000 | 0.000 | 0.000 | 0.000 | 0.002 | 0.000 | 0.001 | 24.4 | 0.628 |
| 9.6 | 0.000 | 0.001 | 0.000 | 0.000 | 0.000 | 0.000 | 0.000 | 0.000 | 0.000 | 0.000 | 6.73 | 0.178 |
| 18.2 | 0.003 | 0.000 | 0.000 | 0.000 | 0.000 | 0.000 | 0.003 | 0.000 | 0.000 | 0.000 | 27.5 | 0.452 |
| 18.4 | 0.028 | 0.002 | 0.000 | 0.004 | 0.002 | 0.000 | 0.021 | 0.000 | 0.000 | 0.000 | 85.5 | 1.44 |
| 18.6 | 0.082 | 0.004 | 0.000 | 0.012 | 0.004 | 0.001 | 0.052 | 0.000 | 0.000 | 0.000 | 205 | 3.57 |
| 18.8 | 0.237 | 0.010 | 0.001 | 0.033 | 0.011 | 0.001 | 0.067 | 0.001 | 0.002 | 0.002 | 401 | 7.19 |
| 19.0 | 0.545 | 0.021 | 0.001 | 0.074 | 0.025 | 0.003 | 0.071 | 0.002 | 0.005 | 0.006 | 613 | 11.2 |
| 19.2 | 0.596 | 0.020 | 0.002 | 0.076 | 0.026 | 0.003 | 0.073 | 0.003 | 0.007 | 0.007 | 736 | 13.6 |
| 19.4 | 0.622 | 0.018 | 0.004 | 0.073 | 0.025 | 0.003 | 0.078 | 0.005 | 0.009 | 0.008 | 732 | 13.6 |
| 19.6 | 0.502 | 0.013 | 0.004 | 0.055 | 0.020 | 0.002 | 0.059 | 0.007 | 0.008 | 0.006 | 608 | 11.2 |
| 19.8 | 0.245 | 0.005 | 0.001 | 0.025 | 0.009 | 0.001 | 0.061 | 0.005 | 0.003 | 0.003 | 443 | 7.92 |
| 20.0 | 0.106 | 0.003 | 0.001 | 0.011 | 0.004 | 0.000 | 0.143 | 0.002 | 0.001 | 0.001 | 347 | 5.73 |
| 20.2 | 0.120 | 0.003 | 0.001 | 0.013 | 0.004 | 0.001 | 0.201 | 0.001 | 0.001 | 0.001 | 312 | 4.85 |
| 20.4 | 0.098 | 0.003 | 0.001 | 0.011 | 0.004 | 0.000 | 0.146 | 0.001 | 0.001 | 0.001 | 250 | 3.81 |
| 20.6 | 0.042 | 0.001 | 0.000 | 0.005 | 0.002 | 0.000 | 0.069 | 0.000 | 0.000 | 0.000 | 152 | 2.31 |
| 20.8 | 0.015 | 0.000 | 0.000 | 0.002 | 0.001 | 0.000 | 0.026 | 0.000 | 0.000 | 0.000 | 69.1 | 1.05 |
| 21.0 | 0.002 | 0.000 | 0.000 | 0.000 | 0.000 | 0.000 | 0.003 | 0.000 | 0.000 | 0.000 | 27.6 | 0.455 |
| 21.2 | 0.002 | 0.000 | 0.001 | 0.000 | 0.000 | 0.000 | 0.000 | 0.000 | 0.000 | 0.000 | 35.4 | 0.772 |
| 21.4 | 0.033 | 0.003 | 0.013 | 0.000 | 0.000 | 0.001 | 0.000 | 0.000 | 0.000 | 0.000 | 107 | 2.45 |
| 21.6 | 0.165 | 0.013 | 0.065 | 0.000 | 0.000 | 0.004 | 0.001 | 0.001 | 0.002 | 0.002 | 221 | 5.08 |
| 21.8 | 0.244 | 0.018 | 0.095 | 0.000 | 0.000 | 0.005 | 0.003 | 0.002 | 0.003 | 0.002 | 292 | 6.69 |
| 22.0 | 0.173 | 0.013 | 0.066 | 0.000 | 0.000 | 0.004 | 0.003 | 0.002 | 0.002 | 0.001 | 273 | 6.24 |
| 22.2 | 0.135 | 0.010 | 0.053 | 0.000 | 0.000 | 0.003 | 0.009 | 0.002 | 0.001 | 0.001 | 206 | 4.7 |
| 22.4 | 0.079 | 0.006 | 0.031 | 0.000 | 0.000 | 0.002 | 0.007 | 0.001 | 0.000 | 0.000 | 126 | 2.86 |
| 22.6 | 0.012 | 0.001 | 0.005 | 0.000 | 0.000 | 0.000 | 0.001 | 0.000 | 0.000 | 0.000 | 53.4 | 1.21 |
| 22.8 | 0.000 | 0.000 | 0.000 | 0.000 | 0.000 | 0.000 | 0.000 | 0.000 | 0.000 | 0.000 | 13.8 | 0.311 |

The peaks at 1.5 keV are below. A peak's place in LAK is the energy that has the same share of the electrons above it.

| Phase | Binding energy (eV) | In LAK (eV) | Height (b/eV per atom) | Made of |
| --- | --- | --- | --- | --- |
| F2-1 | 3.2 ± 0.1 | 3.3 | 543 | Cu d 90% |
| F2-1 | 8.7 ± 0.1 | 8.8 | 161 | P s 44%, O s 28%, Cu d 14% |
| F2-1 | 19.3 ± 0.5 | 19.8 | 750 | O s 84%, Ca p 11% |
| F2-1 | 21.8 ± 0.4 | 22.2 | 292 | O s 70%, P s 27% |

### CaCu5P4O16, polymorph F2, ordering F2-2

In r²SCAN+U, on a 6×6×1 mesh, the highest filled level is at 3.8848 eV. The settings and the last cycles are below, and then, as a sample of VASP's projections, those of the highest filled band of spin up at the first k-point. The atoms are 32 O, 8 P, 2 Ca, 10 Cu, in that order.

```
ENCUT = 500
ISMEAR = 0
SIGMA = 0.03
ISPIN = 2
LDAU = True
LDAUL = -1 -1 -1 2
LDAUU = 0.0 0.0 0.0 3.3
METAGGA = R2SCAN
LORBIT = 1
RWIGS = 0.85 1.1 1.45 1.32

       N       E                     dE             d eps       ncg     rms          rms(c)
DAV:  24    -0.487126727016E+03   -0.15497E-04   -0.54013E-04 28800   0.264E-01    0.213E-02
DAV:  25    -0.487126741121E+03   -0.14104E-04   -0.28116E-04 22792   0.150E-01
   1 F= -.48712674E+03 E0= -.48712674E+03  d E =-.111661E-13  mag=     8.0016

band   225 # energy    3.78764846 # occ.  1.00000000
ion      s     py     pz     px    dxy    dyz    dz2    dxz  x2-y2  fy3x2   fxyz   fyz2    fz3   fxz2   fzx2    fx3    tot
    1  0.000  0.008  0.000  0.000  0.000  0.000  0.000  0.000  0.000  0.000  0.000  0.000  0.000  0.000  0.000  0.000  0.009
    2  0.000  0.001  0.000  0.002  0.000  0.000  0.000  0.000  0.000  0.000  0.000  0.000  0.000  0.000  0.000  0.000  0.003
    3  0.000  0.003  0.006  0.006  0.000  0.000  0.000  0.000  0.000  0.000  0.000  0.000  0.000  0.000  0.000  0.000  0.015
    4  0.000  0.000  0.000  0.000  0.000  0.000  0.000  0.000  0.000  0.000  0.000  0.000  0.000  0.000  0.000  0.000  0.000
    5  0.000  0.000  0.000  0.000  0.000  0.000  0.000  0.000  0.000  0.000  0.000  0.000  0.000  0.000  0.000  0.000  0.000
    6  0.000  0.000  0.000  0.000  0.000  0.000  0.000  0.000  0.000  0.000  0.000  0.000  0.000  0.000  0.000  0.000  0.000
    7  0.000  0.000  0.000  0.000  0.000  0.000  0.000  0.000  0.000  0.000  0.000  0.000  0.000  0.000  0.000  0.000  0.000
    8  0.000  0.000  0.000  0.000  0.000  0.000  0.000  0.000  0.000  0.000  0.000  0.000  0.000  0.000  0.000  0.000  0.000
    9  0.000  0.001  0.002  0.003  0.000  0.000  0.000  0.000  0.000  0.000  0.000  0.000  0.000  0.000  0.000  0.000  0.006
   10  0.000  0.000  0.000  0.000  0.000  0.000  0.000  0.000  0.000  0.000  0.000  0.000  0.000  0.000  0.000  0.000  0.000
   11  0.000  0.000  0.000  0.001  0.000  0.000  0.000  0.000  0.000  0.000  0.000  0.000  0.000  0.000  0.000  0.000  0.001
   12  0.000  0.000  0.000  0.000  0.000  0.000  0.000  0.000  0.000  0.000  0.000  0.000  0.000  0.000  0.000  0.000  0.001
   13  0.000  0.003  0.012  0.008  0.000  0.000  0.000  0.000  0.000  0.000  0.000  0.000  0.000  0.000  0.000  0.000  0.024
   14  0.000  0.000  0.000  0.000  0.000  0.000  0.000  0.000  0.000  0.000  0.000  0.000  0.000  0.000  0.000  0.000  0.000
   15  0.000  0.000  0.000  0.000  0.000  0.000  0.000  0.000  0.000  0.000  0.000  0.000  0.000  0.000  0.000  0.000  0.000
   16  0.000  0.000  0.000  0.000  0.000  0.000  0.000  0.000  0.000  0.000  0.000  0.000  0.000  0.000  0.000  0.000  0.000
   17  0.000  0.000  0.000  0.000  0.000  0.000  0.000  0.000  0.000  0.000  0.000  0.000  0.000  0.000  0.000  0.000  0.001
   18  0.000  0.001  0.002  0.003  0.000  0.000  0.000  0.000  0.000  0.000  0.000  0.000  0.000  0.000  0.000  0.000  0.007
   19  0.000  0.000  0.000  0.000  0.000  0.000  0.000  0.000  0.000  0.000  0.000  0.000  0.000  0.000  0.000  0.000  0.000
   20  0.000  0.012  0.001  0.033  0.000  0.000  0.000  0.000  0.000  0.000  0.000  0.000  0.000  0.000  0.000  0.000  0.047
   21  0.000  0.075  0.001  0.010  0.000  0.000  0.000  0.000  0.000  0.000  0.000  0.000  0.000  0.000  0.000  0.000  0.086
   22  0.000  0.024  0.012  0.035  0.000  0.000  0.000  0.000  0.000  0.000  0.000  0.000  0.000  0.000  0.000  0.000  0.071
   23  0.000  0.003  0.006  0.006  0.000  0.000  0.000  0.000  0.000  0.000  0.000  0.000  0.000  0.000  0.000  0.000  0.016
   24  0.000  0.005  0.005  0.029  0.000  0.000  0.000  0.000  0.000  0.000  0.000  0.000  0.000  0.000  0.000  0.000  0.039
   25  0.000  0.001  0.000  0.002  0.000  0.000  0.000  0.000  0.000  0.000  0.000  0.000  0.000  0.000  0.000  0.000  0.003
   26  0.000  0.005  0.005  0.030  0.000  0.000  0.000  0.000  0.000  0.000  0.000  0.000  0.000  0.000  0.000  0.000  0.040
   27  0.000  0.008  0.000  0.000  0.000  0.000  0.000  0.000  0.000  0.000  0.000  0.000  0.000  0.000  0.000  0.000  0.009
   28  0.000  0.003  0.013  0.009  0.000  0.000  0.000  0.000  0.000  0.000  0.000  0.000  0.000  0.000  0.000  0.000  0.025
   29  0.000  0.000  0.000  0.000  0.000  0.000  0.000  0.000  0.000  0.000  0.000  0.000  0.000  0.000  0.000  0.000  0.001
   30  0.000  0.076  0.001  0.010  0.000  0.000  0.000  0.000  0.000  0.000  0.000  0.000  0.000  0.000  0.000  0.000  0.087
   31  0.000  0.012  0.001  0.033  0.000  0.000  0.000  0.000  0.000  0.000  0.000  0.000  0.000  0.000  0.000  0.000  0.046
   32  0.000  0.024  0.012  0.035  0.000  0.000  0.000  0.000  0.000  0.000  0.000  0.000  0.000  0.000  0.000  0.000  0.072
   33  0.000  0.000  0.000  0.000  0.000  0.000  0.000  0.000  0.000  0.000  0.000  0.000  0.000  0.000  0.000  0.000  0.000
   34  0.000  0.000  0.000  0.000  0.000  0.000  0.000  0.000  0.000  0.000  0.000  0.000  0.000  0.000  0.000  0.000  0.000
   35  0.000  0.000  0.000  0.000  0.000  0.000  0.000  0.000  0.000  0.000  0.000  0.000  0.000  0.000  0.000  0.000  0.000
   36  0.000  0.001  0.000  0.000  0.000  0.000  0.000  0.000  0.000  0.001  0.000  0.000  0.000  0.000  0.000  0.000  0.002
   37  0.000  0.000  0.000  0.000  0.001  0.000  0.002  0.000  0.001  0.002  0.002  0.000  0.001  0.000  0.000  0.000  0.008
   38  0.000  0.001  0.000  0.000  0.000  0.000  0.000  0.000  0.000  0.001  0.000  0.000  0.000  0.000  0.000  0.000  0.002
   39  0.000  0.000  0.000  0.000  0.001  0.000  0.002  0.000  0.001  0.002  0.002  0.000  0.001  0.000  0.000  0.000  0.008
   40  0.000  0.000  0.000  0.000  0.000  0.000  0.000  0.000  0.000  0.000  0.000  0.000  0.000  0.000  0.000  0.000  0.000
   41  0.000  0.000  0.000  0.000  0.000  0.000  0.000  0.000  0.000  0.000  0.000  0.000  0.000  0.000  0.000  0.000  0.000
   42  0.000  0.000  0.000  0.000  0.000  0.000  0.000  0.000  0.000  0.000  0.000  0.000  0.000  0.000  0.000  0.000  0.000
   43  0.000  0.000  0.000  0.000  0.000  0.000  0.000  0.000  0.000  0.000  0.000  0.000  0.000  0.000  0.000  0.000  0.000
   44  0.000  0.000  0.000  0.000  0.000  0.000  0.000  0.000  0.000  0.000  0.000  0.000  0.000  0.000  0.000  0.000  0.000
   45  0.000  0.000  0.000  0.000  0.000  0.000  0.000  0.000  0.000  0.000  0.000  0.000  0.000  0.000  0.000  0.000  0.000
   46  0.000  0.000  0.000  0.000  0.002  0.000  0.001  0.001  0.000  0.000  0.000  0.000  0.000  0.000  0.000  0.000  0.004
   47  0.000  0.000  0.000  0.000  0.001  0.001  0.005  0.000  0.001  0.000  0.000  0.000  0.000  0.000  0.000  0.000  0.008
   48  0.000  0.000  0.000  0.000  0.003  0.004  0.028  0.001  0.003  0.000  0.000  0.000  0.000  0.000  0.000  0.000  0.040
   49  0.000  0.000  0.000  0.000  0.064  0.006  0.022  0.017  0.004  0.000  0.000  0.000  0.000  0.000  0.000  0.000  0.113
   50  0.000  0.000  0.000  0.000  0.002  0.001  0.005  0.000  0.001  0.000  0.000  0.000  0.000  0.000  0.000  0.000  0.009
   51  0.000  0.000  0.000  0.000  0.003  0.004  0.028  0.001  0.003  0.000  0.000  0.000  0.000  0.000  0.000  0.000  0.040
   52  0.000  0.000  0.000  0.000  0.002  0.000  0.001  0.001  0.000  0.000  0.000  0.000  0.000  0.000  0.000  0.000  0.004
tot    0.003  0.267  0.083  0.258  0.078  0.016  0.094  0.021  0.014  0.006  0.005  0.001  0.002  0.000  0.000  0.001  0.848
```

In LAK+U, on a 6×6×1 mesh, the highest filled level is at 3.9955 eV. The settings and the last cycles are below, and then, as a sample of VASP's projections, those of the highest filled band of spin up at the first k-point. The atoms are 32 O, 8 P, 2 Ca, 10 Cu, in that order.

```
ENCUT = 500
ISMEAR = 0
SIGMA = 0.03
ISPIN = 2
LDAU = True
LDAUL = -1 -1 -1 2
LDAUU = 0.0 0.0 0.0 3.3
METAGGA = LAK
LORBIT = 1
RWIGS = 0.85 1.1 1.45 1.32

       N       E                     dE             d eps       ncg     rms          rms(c)
DAV:  27    -0.169855625520E+03   -0.61660E-04   -0.50389E-04 27304   0.216E-01    0.275E-02
DAV:  28    -0.169855628669E+03   -0.31492E-05   -0.16726E-05 16616   0.107E-01
   1 F= -.16985563E+03 E0= -.16985563E+03  d E =-.796856E-13  mag=     8.0009

band   225 # energy    3.90054271 # occ.  1.00000000
ion      s     py     pz     px    dxy    dyz    dz2    dxz  x2-y2  fy3x2   fxyz   fyz2    fz3   fxz2   fzx2    fx3    tot
    1  0.000  0.008  0.000  0.000  0.000  0.000  0.000  0.000  0.000  0.000  0.000  0.000  0.000  0.000  0.000  0.000  0.009
    2  0.000  0.001  0.000  0.002  0.000  0.000  0.000  0.000  0.000  0.000  0.000  0.000  0.000  0.000  0.000  0.000  0.003
    3  0.000  0.003  0.006  0.006  0.000  0.000  0.000  0.000  0.000  0.000  0.000  0.000  0.000  0.000  0.000  0.000  0.016
    4  0.000  0.000  0.000  0.000  0.000  0.000  0.000  0.000  0.000  0.000  0.000  0.000  0.000  0.000  0.000  0.000  0.000
    5  0.000  0.000  0.000  0.000  0.000  0.000  0.000  0.000  0.000  0.000  0.000  0.000  0.000  0.000  0.000  0.000  0.000
    6  0.000  0.000  0.000  0.000  0.000  0.000  0.000  0.000  0.000  0.000  0.000  0.000  0.000  0.000  0.000  0.000  0.000
    7  0.000  0.000  0.000  0.000  0.000  0.000  0.000  0.000  0.000  0.000  0.000  0.000  0.000  0.000  0.000  0.000  0.000
    8  0.000  0.000  0.000  0.000  0.000  0.000  0.000  0.000  0.000  0.000  0.000  0.000  0.000  0.000  0.000  0.000  0.000
    9  0.000  0.001  0.002  0.003  0.000  0.000  0.000  0.000  0.000  0.000  0.000  0.000  0.000  0.000  0.000  0.000  0.006
   10  0.000  0.000  0.000  0.000  0.000  0.000  0.000  0.000  0.000  0.000  0.000  0.000  0.000  0.000  0.000  0.000  0.000
   11  0.000  0.000  0.000  0.000  0.000  0.000  0.000  0.000  0.000  0.000  0.000  0.000  0.000  0.000  0.000  0.000  0.001
   12  0.000  0.000  0.000  0.000  0.000  0.000  0.000  0.000  0.000  0.000  0.000  0.000  0.000  0.000  0.000  0.000  0.001
   13  0.000  0.003  0.012  0.008  0.000  0.000  0.000  0.000  0.000  0.000  0.000  0.000  0.000  0.000  0.000  0.000  0.024
   14  0.000  0.000  0.000  0.000  0.000  0.000  0.000  0.000  0.000  0.000  0.000  0.000  0.000  0.000  0.000  0.000  0.000
   15  0.000  0.000  0.000  0.000  0.000  0.000  0.000  0.000  0.000  0.000  0.000  0.000  0.000  0.000  0.000  0.000  0.000
   16  0.000  0.000  0.000  0.000  0.000  0.000  0.000  0.000  0.000  0.000  0.000  0.000  0.000  0.000  0.000  0.000  0.000
   17  0.000  0.000  0.000  0.000  0.000  0.000  0.000  0.000  0.000  0.000  0.000  0.000  0.000  0.000  0.000  0.000  0.001
   18  0.000  0.001  0.002  0.003  0.000  0.000  0.000  0.000  0.000  0.000  0.000  0.000  0.000  0.000  0.000  0.000  0.007
   19  0.000  0.000  0.000  0.000  0.000  0.000  0.000  0.000  0.000  0.000  0.000  0.000  0.000  0.000  0.000  0.000  0.000
   20  0.000  0.012  0.002  0.033  0.000  0.000  0.000  0.000  0.000  0.000  0.000  0.000  0.000  0.000  0.000  0.000  0.047
   21  0.000  0.074  0.001  0.010  0.000  0.000  0.000  0.000  0.000  0.000  0.000  0.000  0.000  0.000  0.000  0.000  0.085
   22  0.000  0.023  0.012  0.035  0.000  0.000  0.000  0.000  0.000  0.000  0.000  0.000  0.000  0.000  0.000  0.000  0.071
   23  0.000  0.003  0.006  0.007  0.000  0.000  0.000  0.000  0.000  0.000  0.000  0.000  0.000  0.000  0.000  0.000  0.016
   24  0.000  0.005  0.005  0.030  0.000  0.000  0.000  0.000  0.000  0.000  0.000  0.000  0.000  0.000  0.000  0.000  0.040
   25  0.000  0.001  0.000  0.002  0.000  0.000  0.000  0.000  0.000  0.000  0.000  0.000  0.000  0.000  0.000  0.000  0.003
   26  0.000  0.005  0.005  0.030  0.000  0.000  0.000  0.000  0.000  0.000  0.000  0.000  0.000  0.000  0.000  0.000  0.041
   27  0.000  0.009  0.000  0.000  0.000  0.000  0.000  0.000  0.000  0.000  0.000  0.000  0.000  0.000  0.000  0.000  0.009
   28  0.000  0.003  0.013  0.009  0.000  0.000  0.000  0.000  0.000  0.000  0.000  0.000  0.000  0.000  0.000  0.000  0.025
   29  0.000  0.000  0.000  0.000  0.000  0.000  0.000  0.000  0.000  0.000  0.000  0.000  0.000  0.000  0.000  0.000  0.001
   30  0.000  0.075  0.001  0.010  0.000  0.000  0.000  0.000  0.000  0.000  0.000  0.000  0.000  0.000  0.000  0.000  0.086
   31  0.000  0.012  0.001  0.032  0.000  0.000  0.000  0.000  0.000  0.000  0.000  0.000  0.000  0.000  0.000  0.000  0.046
   32  0.000  0.024  0.012  0.035  0.000  0.000  0.000  0.000  0.000  0.000  0.000  0.000  0.000  0.000  0.000  0.000  0.071
   33  0.000  0.000  0.000  0.000  0.000  0.000  0.000  0.000  0.000  0.000  0.000  0.000  0.000  0.000  0.000  0.000  0.000
   34  0.000  0.000  0.000  0.000  0.000  0.000  0.000  0.000  0.000  0.000  0.000  0.000  0.000  0.000  0.000  0.000  0.000
   35  0.000  0.000  0.000  0.000  0.000  0.000  0.000  0.000  0.000  0.000  0.000  0.000  0.000  0.000  0.000  0.000  0.000
   36  0.000  0.001  0.000  0.000  0.000  0.000  0.000  0.000  0.000  0.001  0.000  0.000  0.000  0.000  0.000  0.000  0.002
   37  0.000  0.000  0.000  0.000  0.001  0.000  0.002  0.000  0.001  0.002  0.002  0.000  0.001  0.000  0.000  0.000  0.008
   38  0.000  0.001  0.000  0.000  0.000  0.000  0.000  0.000  0.000  0.001  0.000  0.000  0.000  0.000  0.000  0.000  0.002
   39  0.000  0.000  0.000  0.000  0.001  0.000  0.002  0.000  0.001  0.002  0.002  0.000  0.001  0.000  0.000  0.000  0.008
   40  0.000  0.000  0.000  0.000  0.000  0.000  0.000  0.000  0.000  0.000  0.000  0.000  0.000  0.000  0.000  0.000  0.000
   41  0.000  0.000  0.000  0.000  0.000  0.000  0.000  0.000  0.000  0.000  0.000  0.000  0.000  0.000  0.000  0.000  0.000
   42  0.000  0.000  0.000  0.000  0.000  0.000  0.000  0.000  0.000  0.000  0.000  0.000  0.000  0.000  0.000  0.000  0.000
   43  0.000  0.000  0.000  0.000  0.000  0.000  0.000  0.000  0.000  0.000  0.000  0.000  0.000  0.000  0.000  0.000  0.000
   44  0.000  0.000  0.000  0.000  0.000  0.000  0.000  0.000  0.000  0.000  0.000  0.000  0.000  0.000  0.000  0.000  0.000
   45  0.000  0.000  0.000  0.000  0.000  0.000  0.000  0.000  0.000  0.000  0.000  0.000  0.000  0.000  0.000  0.000  0.000
   46  0.000  0.000  0.000  0.000  0.002  0.000  0.001  0.001  0.000  0.000  0.000  0.000  0.000  0.000  0.000  0.000  0.004
   47  0.000  0.000  0.000  0.000  0.002  0.001  0.005  0.000  0.001  0.000  0.000  0.000  0.000  0.000  0.000  0.000  0.009
   48  0.000  0.000  0.000  0.000  0.003  0.004  0.028  0.001  0.003  0.000  0.000  0.000  0.000  0.000  0.000  0.000  0.040
   49  0.000  0.000  0.000  0.000  0.062  0.006  0.021  0.016  0.004  0.000  0.000  0.000  0.000  0.000  0.000  0.000  0.109
   50  0.000  0.000  0.000  0.000  0.002  0.001  0.005  0.000  0.001  0.000  0.000  0.000  0.000  0.000  0.000  0.000  0.009
   51  0.000  0.000  0.000  0.000  0.003  0.004  0.028  0.001  0.003  0.000  0.000  0.000  0.000  0.000  0.000  0.000  0.040
   52  0.000  0.000  0.000  0.000  0.002  0.000  0.001  0.001  0.000  0.000  0.000  0.000  0.000  0.000  0.000  0.000  0.004
tot    0.002  0.267  0.084  0.258  0.077  0.016  0.093  0.019  0.014  0.006  0.005  0.001  0.002  0.000  0.000  0.001  0.845
```

The filled states of r²SCAN+U, per eV and atom, summed from VASP's projections with a Gaussian of standard deviation 0.15 eV, and the two spectra in barns per eV and atom, are below. Rows with next to no filled states are left out.

| Binding energy (eV) | O s | O p | P s | P p | P d | P f | Ca p | Cu s | Cu p | Cu d | At 1.5 keV | At 6 keV |
| --- | --- | --- | --- | --- | --- | --- | --- | --- | --- | --- | --- | --- |
| -0.2 | 0.000 | 0.004 | 0.000 | 0.000 | 0.000 | 0.000 | 0.000 | 0.000 | 0.000 | 0.001 | 4.76 | 0.0267 |
| 0.0 | 0.000 | 0.022 | 0.000 | 0.000 | 0.000 | 0.000 | 0.000 | 0.000 | 0.000 | 0.008 | 15.3 | 0.0899 |
| 0.2 | 0.000 | 0.069 | 0.000 | 0.000 | 0.001 | 0.001 | 0.000 | 0.000 | 0.001 | 0.026 | 37 | 0.228 |
| 0.4 | 0.001 | 0.165 | 0.000 | 0.001 | 0.002 | 0.003 | 0.000 | 0.002 | 0.003 | 0.062 | 69.5 | 0.445 |
| 0.6 | 0.002 | 0.278 | 0.000 | 0.001 | 0.004 | 0.005 | 0.000 | 0.004 | 0.004 | 0.098 | 105 | 0.686 |
| 0.8 | 0.002 | 0.376 | 0.000 | 0.001 | 0.006 | 0.007 | 0.000 | 0.005 | 0.005 | 0.121 | 135 | 0.893 |
| 1.0 | 0.002 | 0.439 | 0.000 | 0.002 | 0.009 | 0.008 | 0.001 | 0.006 | 0.006 | 0.139 | 160 | 1.07 |
| 1.2 | 0.003 | 0.488 | 0.000 | 0.002 | 0.012 | 0.008 | 0.001 | 0.007 | 0.007 | 0.164 | 183 | 1.22 |
| 1.4 | 0.003 | 0.486 | 0.000 | 0.003 | 0.015 | 0.008 | 0.001 | 0.007 | 0.008 | 0.183 | 203 | 1.35 |
| 1.6 | 0.004 | 0.458 | 0.001 | 0.003 | 0.019 | 0.006 | 0.001 | 0.007 | 0.009 | 0.210 | 222 | 1.44 |
| 1.8 | 0.004 | 0.402 | 0.001 | 0.004 | 0.021 | 0.005 | 0.001 | 0.006 | 0.009 | 0.236 | 238 | 1.5 |
| 2.0 | 0.005 | 0.318 | 0.001 | 0.005 | 0.020 | 0.003 | 0.001 | 0.005 | 0.008 | 0.247 | 258 | 1.58 |
| 2.2 | 0.005 | 0.294 | 0.001 | 0.006 | 0.020 | 0.003 | 0.001 | 0.005 | 0.008 | 0.304 | 293 | 1.74 |
| 2.4 | 0.006 | 0.292 | 0.001 | 0.007 | 0.022 | 0.002 | 0.001 | 0.005 | 0.009 | 0.367 | 342 | 2 |
| 2.6 | 0.006 | 0.313 | 0.001 | 0.008 | 0.024 | 0.002 | 0.002 | 0.006 | 0.009 | 0.428 | 401 | 2.32 |
| 2.8 | 0.007 | 0.339 | 0.001 | 0.011 | 0.026 | 0.002 | 0.002 | 0.007 | 0.010 | 0.521 | 462 | 2.66 |
| 3.0 | 0.007 | 0.335 | 0.002 | 0.012 | 0.026 | 0.002 | 0.002 | 0.007 | 0.011 | 0.583 | 510 | 2.91 |
| 3.2 | 0.007 | 0.322 | 0.002 | 0.012 | 0.024 | 0.002 | 0.002 | 0.007 | 0.011 | 0.613 | 532 | 3.03 |
| 3.4 | 0.007 | 0.309 | 0.002 | 0.012 | 0.023 | 0.002 | 0.002 | 0.007 | 0.011 | 0.609 | 526 | 2.99 |
| 3.6 | 0.007 | 0.299 | 0.002 | 0.011 | 0.022 | 0.002 | 0.001 | 0.006 | 0.012 | 0.558 | 492 | 2.82 |
| 3.8 | 0.006 | 0.288 | 0.002 | 0.010 | 0.021 | 0.002 | 0.001 | 0.006 | 0.013 | 0.483 | 442 | 2.57 |
| 4.0 | 0.006 | 0.283 | 0.002 | 0.011 | 0.021 | 0.001 | 0.001 | 0.005 | 0.012 | 0.425 | 390 | 2.31 |
| 4.2 | 0.006 | 0.274 | 0.002 | 0.013 | 0.020 | 0.001 | 0.001 | 0.005 | 0.013 | 0.362 | 337 | 2.05 |
| 4.4 | 0.006 | 0.251 | 0.001 | 0.013 | 0.018 | 0.001 | 0.001 | 0.005 | 0.012 | 0.293 | 284 | 1.82 |
| 4.6 | 0.006 | 0.226 | 0.001 | 0.013 | 0.017 | 0.001 | 0.001 | 0.007 | 0.012 | 0.231 | 233 | 1.61 |
| 4.8 | 0.006 | 0.202 | 0.001 | 0.014 | 0.014 | 0.001 | 0.001 | 0.008 | 0.010 | 0.174 | 190 | 1.44 |
| 5.0 | 0.007 | 0.181 | 0.001 | 0.018 | 0.011 | 0.001 | 0.001 | 0.008 | 0.009 | 0.135 | 158 | 1.32 |
| 5.2 | 0.010 | 0.177 | 0.001 | 0.028 | 0.008 | 0.001 | 0.000 | 0.008 | 0.008 | 0.106 | 138 | 1.26 |
| 5.4 | 0.012 | 0.189 | 0.002 | 0.038 | 0.007 | 0.000 | 0.000 | 0.008 | 0.007 | 0.088 | 127 | 1.24 |
| 5.6 | 0.013 | 0.185 | 0.002 | 0.042 | 0.005 | 0.000 | 0.001 | 0.007 | 0.007 | 0.076 | 122 | 1.25 |
| 5.8 | 0.015 | 0.210 | 0.002 | 0.054 | 0.004 | 0.000 | 0.001 | 0.006 | 0.009 | 0.072 | 122 | 1.29 |
| 6.0 | 0.016 | 0.223 | 0.002 | 0.060 | 0.004 | 0.000 | 0.001 | 0.007 | 0.011 | 0.071 | 124 | 1.33 |
| 6.2 | 0.015 | 0.207 | 0.002 | 0.056 | 0.003 | 0.000 | 0.001 | 0.007 | 0.010 | 0.070 | 125 | 1.36 |
| 6.4 | 0.014 | 0.204 | 0.003 | 0.057 | 0.003 | 0.000 | 0.001 | 0.007 | 0.011 | 0.074 | 127 | 1.4 |
| 6.6 | 0.013 | 0.208 | 0.003 | 0.058 | 0.003 | 0.000 | 0.001 | 0.010 | 0.012 | 0.077 | 130 | 1.5 |
| 6.8 | 0.012 | 0.208 | 0.004 | 0.058 | 0.003 | 0.000 | 0.001 | 0.014 | 0.010 | 0.076 | 132 | 1.59 |
| 7.0 | 0.010 | 0.200 | 0.004 | 0.057 | 0.003 | 0.000 | 0.000 | 0.017 | 0.008 | 0.082 | 131 | 1.6 |
| 7.2 | 0.008 | 0.177 | 0.004 | 0.050 | 0.003 | 0.000 | 0.000 | 0.015 | 0.006 | 0.094 | 120 | 1.42 |
| 7.4 | 0.005 | 0.123 | 0.002 | 0.035 | 0.002 | 0.000 | 0.000 | 0.011 | 0.003 | 0.072 | 90.7 | 1.05 |
| 7.6 | 0.002 | 0.052 | 0.001 | 0.015 | 0.001 | 0.000 | 0.000 | 0.005 | 0.001 | 0.032 | 52.9 | 0.618 |
| 7.8 | 0.001 | 0.012 | 0.001 | 0.003 | 0.000 | 0.000 | 0.000 | 0.001 | 0.000 | 0.008 | 27.9 | 0.404 |
| 8.0 | 0.004 | 0.012 | 0.006 | 0.000 | 0.000 | 0.000 | 0.000 | 0.000 | 0.001 | 0.002 | 28.1 | 0.605 |
| 8.2 | 0.014 | 0.038 | 0.021 | 0.001 | 0.000 | 0.000 | 0.000 | 0.002 | 0.002 | 0.005 | 49.6 | 1.19 |
| 8.4 | 0.021 | 0.060 | 0.033 | 0.002 | 0.000 | 0.000 | 0.000 | 0.003 | 0.004 | 0.009 | 82 | 1.97 |
| 8.6 | 0.032 | 0.095 | 0.050 | 0.003 | 0.000 | 0.000 | 0.000 | 0.006 | 0.006 | 0.017 | 117 | 2.8 |
| 8.8 | 0.041 | 0.124 | 0.066 | 0.004 | 0.001 | 0.000 | 0.000 | 0.009 | 0.008 | 0.026 | 141 | 3.35 |
| 9.0 | 0.040 | 0.121 | 0.064 | 0.004 | 0.001 | 0.000 | 0.000 | 0.009 | 0.007 | 0.029 | 135 | 3.22 |
| 9.2 | 0.025 | 0.079 | 0.042 | 0.002 | 0.000 | 0.000 | 0.000 | 0.008 | 0.004 | 0.017 | 98.4 | 2.37 |
| 9.4 | 0.009 | 0.030 | 0.017 | 0.001 | 0.000 | 0.000 | 0.000 | 0.004 | 0.001 | 0.005 | 52.2 | 1.29 |
| 9.6 | 0.002 | 0.006 | 0.004 | 0.000 | 0.000 | 0.000 | 0.000 | 0.001 | 0.000 | 0.001 | 19.6 | 0.499 |
| 9.8 | 0.000 | 0.001 | 0.000 | 0.000 | 0.000 | 0.000 | 0.000 | 0.000 | 0.000 | 0.000 | 5.05 | 0.133 |
| 18.2 | 0.000 | 0.000 | 0.000 | 0.000 | 0.000 | 0.000 | 0.000 | 0.000 | 0.000 | 0.000 | 11.8 | 0.198 |
| 18.4 | 0.007 | 0.000 | 0.000 | 0.001 | 0.000 | 0.000 | 0.005 | 0.000 | 0.000 | 0.000 | 56.3 | 0.956 |
| 18.6 | 0.058 | 0.003 | 0.000 | 0.008 | 0.003 | 0.000 | 0.033 | 0.000 | 0.000 | 0.000 | 176 | 3.03 |
| 18.8 | 0.230 | 0.010 | 0.001 | 0.031 | 0.011 | 0.001 | 0.093 | 0.001 | 0.002 | 0.002 | 370 | 6.46 |
| 19.0 | 0.434 | 0.017 | 0.001 | 0.058 | 0.020 | 0.002 | 0.131 | 0.002 | 0.005 | 0.005 | 545 | 9.65 |
| 19.2 | 0.442 | 0.015 | 0.002 | 0.056 | 0.019 | 0.002 | 0.098 | 0.002 | 0.005 | 0.005 | 626 | 11.3 |
| 19.4 | 0.497 | 0.014 | 0.003 | 0.059 | 0.020 | 0.002 | 0.059 | 0.004 | 0.007 | 0.006 | 645 | 11.9 |
| 19.6 | 0.560 | 0.015 | 0.003 | 0.065 | 0.023 | 0.003 | 0.047 | 0.005 | 0.007 | 0.007 | 610 | 11.3 |
| 19.8 | 0.356 | 0.010 | 0.002 | 0.041 | 0.014 | 0.002 | 0.049 | 0.004 | 0.004 | 0.004 | 512 | 9.37 |
| 20.0 | 0.214 | 0.006 | 0.002 | 0.025 | 0.008 | 0.001 | 0.105 | 0.003 | 0.003 | 0.002 | 428 | 7.46 |
| 20.2 | 0.186 | 0.005 | 0.002 | 0.021 | 0.007 | 0.001 | 0.177 | 0.002 | 0.002 | 0.002 | 389 | 6.43 |
| 20.4 | 0.162 | 0.004 | 0.002 | 0.018 | 0.006 | 0.001 | 0.175 | 0.002 | 0.002 | 0.002 | 326 | 5.24 |
| 20.6 | 0.085 | 0.002 | 0.001 | 0.009 | 0.003 | 0.000 | 0.085 | 0.001 | 0.001 | 0.001 | 204 | 3.27 |
| 20.8 | 0.015 | 0.000 | 0.000 | 0.002 | 0.001 | 0.000 | 0.013 | 0.000 | 0.000 | 0.000 | 85.8 | 1.38 |
| 21.0 | 0.001 | 0.000 | 0.000 | 0.000 | 0.000 | 0.000 | 0.001 | 0.000 | 0.000 | 0.000 | 26.1 | 0.448 |
| 21.2 | 0.002 | 0.000 | 0.001 | 0.000 | 0.000 | 0.000 | 0.000 | 0.000 | 0.000 | 0.000 | 25.2 | 0.554 |
| 21.4 | 0.025 | 0.002 | 0.010 | 0.000 | 0.000 | 0.001 | 0.000 | 0.000 | 0.000 | 0.000 | 73.3 | 1.68 |
| 21.6 | 0.105 | 0.008 | 0.041 | 0.000 | 0.000 | 0.002 | 0.002 | 0.000 | 0.001 | 0.001 | 155 | 3.55 |
| 21.8 | 0.173 | 0.013 | 0.068 | 0.000 | 0.000 | 0.004 | 0.003 | 0.001 | 0.002 | 0.002 | 225 | 5.14 |
| 22.0 | 0.157 | 0.012 | 0.061 | 0.000 | 0.000 | 0.003 | 0.005 | 0.002 | 0.002 | 0.001 | 252 | 5.74 |
| 22.2 | 0.176 | 0.013 | 0.069 | 0.000 | 0.000 | 0.004 | 0.010 | 0.002 | 0.001 | 0.001 | 237 | 5.4 |
| 22.4 | 0.115 | 0.009 | 0.045 | 0.000 | 0.000 | 0.002 | 0.006 | 0.001 | 0.001 | 0.001 | 182 | 4.13 |
| 22.6 | 0.061 | 0.005 | 0.024 | 0.000 | 0.000 | 0.001 | 0.002 | 0.001 | 0.001 | 0.000 | 109 | 2.48 |
| 22.8 | 0.022 | 0.002 | 0.009 | 0.000 | 0.000 | 0.000 | 0.001 | 0.000 | 0.000 | 0.000 | 50.3 | 1.15 |
| 23.0 | 0.002 | 0.000 | 0.001 | 0.000 | 0.000 | 0.000 | 0.000 | 0.000 | 0.000 | 0.000 | 16.7 | 0.384 |

The peaks at 1.5 keV are below. A peak's place in LAK is the energy that has the same share of the electrons above it.

| Phase | Binding energy (eV) | In LAK (eV) | Height (b/eV per atom) | Made of |
| --- | --- | --- | --- | --- |
| F2-2 | 3.3 ± 0.1 | 3.4 | 533 | Cu d 90% |
| F2-2 | 8.9 ± 0.1 | 9.0 | 142 | P s 44%, O s 28%, Cu d 13% |
| F2-2 | 19.4 ± 0.5 | 19.9 | 645 | O s 83%, Ca p 12% |
| F2-2 | 22.0 ± 0.4 | 22.4 | 252 | O s 69%, P s 27% |

### Cu3P2O8, a competing phase

In r²SCAN+U, on a 6×6×5 mesh, the highest filled level is at 3.8840 eV. The settings and the last cycles are below, and then, as a sample of VASP's projections, those of the highest filled band of spin up at the first k-point. The atoms are 8 O, 2 P, 3 Cu, in that order.

```
ENCUT = 500
ISMEAR = 0
SIGMA = 0.03
ISPIN = 2
LDAU = True
LDAUL = -1 -1 2
LDAUU = 0.0 0.0 3.3
METAGGA = R2SCAN
LORBIT = 1
RWIGS = 0.85 1.1 1.32

       N       E                     dE             d eps       ncg     rms          rms(c)
DAV:  17    -0.117643318371E+03    0.52022E-04   -0.19599E-05 21376   0.390E-01    0.103E-02
DAV:  18    -0.117643320316E+03   -0.19448E-05   -0.39793E-05 27016   0.111E-01
   1 F= -.11764332E+03 E0= -.11764332E+03  d E =-.567528E-27  mag=     3.0000

band    59 # energy    3.74382081 # occ.  1.00000000
ion      s     py     pz     px    dxy    dyz    dz2    dxz  x2-y2  fy3x2   fxyz   fyz2    fz3   fxz2   fzx2    fx3    tot
    1  0.000  0.019  0.011  0.047  0.000  0.000  0.000  0.000  0.000  0.000  0.000  0.000  0.000  0.000  0.000  0.000  0.078
    2  0.000  0.019  0.011  0.047  0.000  0.000  0.000  0.000  0.000  0.000  0.000  0.000  0.000  0.000  0.000  0.000  0.078
    3  0.000  0.013  0.015  0.048  0.000  0.000  0.000  0.000  0.000  0.000  0.000  0.000  0.000  0.000  0.000  0.000  0.076
    4  0.000  0.013  0.015  0.048  0.000  0.000  0.000  0.000  0.000  0.000  0.000  0.000  0.000  0.000  0.000  0.000  0.076
    5  0.000  0.079  0.003  0.010  0.000  0.000  0.000  0.000  0.000  0.000  0.000  0.000  0.000  0.000  0.000  0.000  0.092
    6  0.000  0.010  0.018  0.034  0.000  0.000  0.000  0.000  0.000  0.000  0.000  0.000  0.000  0.000  0.000  0.000  0.062
    7  0.000  0.010  0.018  0.034  0.000  0.000  0.000  0.000  0.000  0.000  0.000  0.000  0.000  0.000  0.000  0.000  0.062
    8  0.000  0.079  0.003  0.010  0.000  0.000  0.000  0.000  0.000  0.000  0.000  0.000  0.000  0.000  0.000  0.000  0.092
    9  0.000  0.001  0.000  0.000  0.001  0.000  0.002  0.000  0.001  0.003  0.002  0.000  0.001  0.000  0.000  0.000  0.011
   10  0.000  0.001  0.000  0.000  0.001  0.000  0.002  0.000  0.001  0.003  0.002  0.000  0.001  0.000  0.000  0.000  0.011
   11  0.001  0.000  0.000  0.000  0.007  0.006  0.033  0.000  0.002  0.000  0.000  0.000  0.000  0.000  0.000  0.000  0.050
   12  0.001  0.000  0.000  0.000  0.007  0.006  0.033  0.000  0.002  0.000  0.000  0.000  0.000  0.000  0.000  0.000  0.050
   13  0.000  0.000  0.000  0.000  0.059  0.005  0.025  0.019  0.002  0.000  0.000  0.000  0.000  0.000  0.000  0.000  0.110
tot    0.003  0.243  0.094  0.279  0.074  0.018  0.095  0.020  0.008  0.007  0.005  0.000  0.002  0.000  0.000  0.001  0.847
```

In LAK+U, on a 6×6×5 mesh, the highest filled level is at 4.0136 eV. The settings and the last cycles are below, and then, as a sample of VASP's projections, those of the highest filled band of spin up at the first k-point. The atoms are 8 O, 2 P, 3 Cu, in that order.

```
ENCUT = 500
ISMEAR = 0
SIGMA = 0.03
ISPIN = 2
LDAU = True
LDAUL = -1 -1 2
LDAUU = 0.0 0.0 3.3
METAGGA = LAK
LORBIT = 1
RWIGS = 0.85 1.1 1.32

       N       E                     dE             d eps       ncg     rms          rms(c)
DAV:  17    -0.319903565766E+02   -0.70411E-04   -0.45146E-05 27624   0.281E-01    0.123E-02
DAV:  18    -0.319903672469E+02   -0.10670E-04   -0.62114E-05 27520   0.100E-01
   1 F= -.31990367E+02 E0= -.31990367E+02  d E =-.114360E-41  mag=     3.0000

band    59 # energy    3.87500892 # occ.  1.00000000
ion      s     py     pz     px    dxy    dyz    dz2    dxz  x2-y2  fy3x2   fxyz   fyz2    fz3   fxz2   fzx2    fx3    tot
    1  0.000  0.020  0.011  0.047  0.000  0.000  0.000  0.000  0.000  0.000  0.000  0.000  0.000  0.000  0.000  0.000  0.079
    2  0.000  0.020  0.011  0.047  0.000  0.000  0.000  0.000  0.000  0.000  0.000  0.000  0.000  0.000  0.000  0.000  0.079
    3  0.000  0.013  0.015  0.047  0.000  0.000  0.000  0.000  0.000  0.000  0.000  0.000  0.000  0.000  0.000  0.000  0.076
    4  0.000  0.013  0.015  0.047  0.000  0.000  0.000  0.000  0.000  0.000  0.000  0.000  0.000  0.000  0.000  0.000  0.076
    5  0.000  0.078  0.003  0.010  0.000  0.000  0.000  0.000  0.000  0.000  0.000  0.000  0.000  0.000  0.000  0.000  0.091
    6  0.000  0.010  0.018  0.035  0.000  0.000  0.000  0.000  0.000  0.000  0.000  0.000  0.000  0.000  0.000  0.000  0.063
    7  0.000  0.010  0.018  0.035  0.000  0.000  0.000  0.000  0.000  0.000  0.000  0.000  0.000  0.000  0.000  0.000  0.063
    8  0.000  0.078  0.003  0.010  0.000  0.000  0.000  0.000  0.000  0.000  0.000  0.000  0.000  0.000  0.000  0.000  0.091
    9  0.000  0.001  0.000  0.000  0.001  0.000  0.002  0.000  0.001  0.003  0.002  0.000  0.001  0.000  0.000  0.000  0.011
   10  0.000  0.001  0.000  0.000  0.001  0.000  0.002  0.000  0.001  0.003  0.002  0.000  0.001  0.000  0.000  0.000  0.011
   11  0.000  0.000  0.000  0.000  0.007  0.006  0.033  0.000  0.002  0.000  0.000  0.000  0.000  0.000  0.000  0.000  0.050
   12  0.000  0.000  0.000  0.000  0.007  0.006  0.033  0.000  0.002  0.000  0.000  0.000  0.000  0.000  0.000  0.000  0.050
   13  0.000  0.000  0.000  0.000  0.058  0.004  0.024  0.018  0.002  0.000  0.000  0.000  0.000  0.000  0.000  0.000  0.106
tot    0.003  0.244  0.094  0.278  0.073  0.017  0.094  0.018  0.008  0.007  0.005  0.000  0.002  0.000  0.000  0.001  0.845
```

The filled states of r²SCAN+U, per eV and atom, summed from VASP's projections with a Gaussian of standard deviation 0.15 eV, and the two spectra in barns per eV and atom, are below. Rows with next to no filled states are left out.

| Binding energy (eV) | O s | O p | P s | P p | P d | P f | Cu s | Cu p | Cu d | Cu f | At 1.5 keV | At 6 keV |
| --- | --- | --- | --- | --- | --- | --- | --- | --- | --- | --- | --- | --- |
| -0.2 | 0.000 | 0.005 | 0.000 | 0.000 | 0.000 | 0.000 | 0.000 | 0.000 | 0.002 | 0.000 | 8.1 | 0.0452 |
| 0.0 | 0.000 | 0.038 | 0.000 | 0.000 | 0.000 | 0.001 | 0.000 | 0.000 | 0.015 | 0.000 | 25.9 | 0.152 |
| 0.2 | 0.001 | 0.109 | 0.000 | 0.000 | 0.001 | 0.002 | 0.001 | 0.002 | 0.045 | 0.001 | 62.5 | 0.384 |
| 0.4 | 0.002 | 0.244 | 0.000 | 0.001 | 0.003 | 0.005 | 0.003 | 0.004 | 0.107 | 0.002 | 118 | 0.751 |
| 0.6 | 0.003 | 0.430 | 0.000 | 0.002 | 0.007 | 0.008 | 0.006 | 0.008 | 0.179 | 0.003 | 175 | 1.14 |
| 0.8 | 0.003 | 0.550 | 0.000 | 0.002 | 0.011 | 0.010 | 0.008 | 0.009 | 0.209 | 0.004 | 213 | 1.39 |
| 1.0 | 0.003 | 0.543 | 0.001 | 0.003 | 0.014 | 0.009 | 0.007 | 0.010 | 0.211 | 0.004 | 225 | 1.47 |
| 1.2 | 0.004 | 0.449 | 0.000 | 0.003 | 0.017 | 0.007 | 0.006 | 0.009 | 0.203 | 0.003 | 230 | 1.48 |
| 1.4 | 0.004 | 0.404 | 0.001 | 0.004 | 0.021 | 0.005 | 0.006 | 0.009 | 0.231 | 0.003 | 248 | 1.57 |
| 1.6 | 0.005 | 0.387 | 0.001 | 0.005 | 0.025 | 0.004 | 0.006 | 0.010 | 0.288 | 0.003 | 279 | 1.73 |
| 1.8 | 0.006 | 0.348 | 0.001 | 0.006 | 0.024 | 0.003 | 0.006 | 0.011 | 0.335 | 0.003 | 309 | 1.88 |
| 2.0 | 0.006 | 0.292 | 0.001 | 0.006 | 0.021 | 0.003 | 0.006 | 0.010 | 0.348 | 0.003 | 336 | 2.01 |
| 2.2 | 0.007 | 0.273 | 0.001 | 0.008 | 0.019 | 0.002 | 0.005 | 0.011 | 0.392 | 0.003 | 376 | 2.19 |
| 2.4 | 0.008 | 0.268 | 0.001 | 0.010 | 0.019 | 0.002 | 0.005 | 0.011 | 0.484 | 0.003 | 431 | 2.47 |
| 2.6 | 0.008 | 0.248 | 0.001 | 0.011 | 0.017 | 0.002 | 0.006 | 0.011 | 0.551 | 0.003 | 494 | 2.8 |
| 2.8 | 0.008 | 0.248 | 0.002 | 0.012 | 0.016 | 0.002 | 0.008 | 0.011 | 0.638 | 0.003 | 556 | 3.14 |
| 3.0 | 0.008 | 0.264 | 0.002 | 0.013 | 0.017 | 0.002 | 0.009 | 0.012 | 0.706 | 0.003 | 607 | 3.41 |
| 3.2 | 0.007 | 0.284 | 0.002 | 0.013 | 0.019 | 0.002 | 0.009 | 0.013 | 0.753 | 0.003 | 633 | 3.53 |
| 3.4 | 0.007 | 0.285 | 0.002 | 0.012 | 0.019 | 0.002 | 0.008 | 0.014 | 0.743 | 0.003 | 616 | 3.44 |
| 3.6 | 0.006 | 0.277 | 0.002 | 0.010 | 0.019 | 0.002 | 0.007 | 0.014 | 0.629 | 0.003 | 559 | 3.17 |
| 3.8 | 0.007 | 0.294 | 0.002 | 0.010 | 0.021 | 0.002 | 0.007 | 0.017 | 0.547 | 0.003 | 485 | 2.82 |
| 4.0 | 0.006 | 0.294 | 0.002 | 0.011 | 0.021 | 0.002 | 0.006 | 0.016 | 0.435 | 0.003 | 408 | 2.45 |
| 4.2 | 0.006 | 0.281 | 0.002 | 0.013 | 0.020 | 0.002 | 0.006 | 0.015 | 0.341 | 0.002 | 338 | 2.1 |
| 4.4 | 0.006 | 0.263 | 0.001 | 0.015 | 0.019 | 0.002 | 0.006 | 0.015 | 0.290 | 0.002 | 281 | 1.85 |
| 4.6 | 0.006 | 0.241 | 0.001 | 0.014 | 0.018 | 0.001 | 0.008 | 0.015 | 0.231 | 0.002 | 232 | 1.65 |
| 4.8 | 0.005 | 0.207 | 0.001 | 0.014 | 0.014 | 0.001 | 0.010 | 0.013 | 0.165 | 0.002 | 187 | 1.48 |
| 5.0 | 0.006 | 0.181 | 0.001 | 0.016 | 0.011 | 0.001 | 0.011 | 0.011 | 0.126 | 0.002 | 156 | 1.4 |
| 5.2 | 0.009 | 0.184 | 0.001 | 0.026 | 0.009 | 0.001 | 0.012 | 0.010 | 0.110 | 0.002 | 140 | 1.39 |
| 5.4 | 0.011 | 0.201 | 0.001 | 0.039 | 0.008 | 0.001 | 0.013 | 0.009 | 0.093 | 0.002 | 131 | 1.39 |
| 5.6 | 0.011 | 0.186 | 0.001 | 0.041 | 0.006 | 0.001 | 0.011 | 0.009 | 0.080 | 0.002 | 124 | 1.35 |
| 5.8 | 0.012 | 0.185 | 0.002 | 0.046 | 0.004 | 0.000 | 0.008 | 0.009 | 0.073 | 0.002 | 123 | 1.32 |
| 6.0 | 0.015 | 0.214 | 0.002 | 0.056 | 0.004 | 0.000 | 0.007 | 0.012 | 0.080 | 0.003 | 129 | 1.37 |
| 6.2 | 0.014 | 0.211 | 0.003 | 0.054 | 0.004 | 0.000 | 0.008 | 0.012 | 0.088 | 0.002 | 137 | 1.45 |
| 6.4 | 0.013 | 0.205 | 0.003 | 0.054 | 0.003 | 0.000 | 0.009 | 0.012 | 0.092 | 0.002 | 143 | 1.55 |
| 6.6 | 0.013 | 0.220 | 0.004 | 0.059 | 0.004 | 0.000 | 0.012 | 0.013 | 0.099 | 0.002 | 149 | 1.68 |
| 6.8 | 0.012 | 0.220 | 0.005 | 0.060 | 0.004 | 0.000 | 0.016 | 0.013 | 0.093 | 0.002 | 151 | 1.8 |
| 7.0 | 0.010 | 0.219 | 0.005 | 0.061 | 0.004 | 0.000 | 0.020 | 0.010 | 0.094 | 0.002 | 147 | 1.81 |
| 7.2 | 0.007 | 0.194 | 0.004 | 0.055 | 0.004 | 0.000 | 0.020 | 0.007 | 0.105 | 0.001 | 131 | 1.58 |
| 7.4 | 0.004 | 0.122 | 0.002 | 0.034 | 0.002 | 0.000 | 0.012 | 0.003 | 0.080 | 0.001 | 92.2 | 1.06 |
| 7.6 | 0.001 | 0.031 | 0.001 | 0.009 | 0.001 | 0.000 | 0.003 | 0.001 | 0.020 | 0.000 | 45.4 | 0.511 |
| 7.8 | 0.000 | 0.002 | 0.000 | 0.001 | 0.000 | 0.000 | 0.000 | 0.000 | 0.001 | 0.000 | 16.9 | 0.226 |
| 8.0 | 0.001 | 0.003 | 0.001 | 0.000 | 0.000 | 0.000 | 0.000 | 0.000 | 0.000 | 0.000 | 16.9 | 0.376 |
| 8.2 | 0.009 | 0.024 | 0.013 | 0.001 | 0.000 | 0.000 | 0.001 | 0.002 | 0.003 | 0.000 | 42 | 1.01 |
| 8.4 | 0.025 | 0.071 | 0.038 | 0.002 | 0.000 | 0.000 | 0.004 | 0.005 | 0.010 | 0.001 | 80.8 | 1.95 |
| 8.6 | 0.032 | 0.096 | 0.051 | 0.003 | 0.001 | 0.000 | 0.006 | 0.007 | 0.015 | 0.001 | 117 | 2.82 |
| 8.8 | 0.038 | 0.121 | 0.062 | 0.005 | 0.001 | 0.001 | 0.009 | 0.009 | 0.025 | 0.002 | 140 | 3.35 |
| 9.0 | 0.038 | 0.128 | 0.065 | 0.005 | 0.001 | 0.001 | 0.011 | 0.008 | 0.031 | 0.001 | 138 | 3.29 |
| 9.2 | 0.025 | 0.089 | 0.046 | 0.004 | 0.001 | 0.000 | 0.010 | 0.005 | 0.022 | 0.001 | 105 | 2.51 |
| 9.4 | 0.009 | 0.035 | 0.018 | 0.001 | 0.000 | 0.000 | 0.005 | 0.001 | 0.007 | 0.000 | 57.3 | 1.4 |
| 9.6 | 0.002 | 0.007 | 0.004 | 0.000 | 0.000 | 0.000 | 0.001 | 0.000 | 0.001 | 0.000 | 21.7 | 0.546 |
| 9.8 | 0.000 | 0.001 | 0.000 | 0.000 | 0.000 | 0.000 | 0.000 | 0.000 | 0.000 | 0.000 | 5.53 | 0.143 |
| 18.6 | 0.005 | 0.000 | 0.000 | 0.001 | 0.000 | 0.000 | 0.000 | 0.000 | 0.000 | 0.000 | 61.4 | 1.17 |
| 18.8 | 0.093 | 0.004 | 0.000 | 0.013 | 0.004 | 0.001 | 0.000 | 0.001 | 0.001 | 0.000 | 209 | 3.99 |
| 19.0 | 0.416 | 0.016 | 0.001 | 0.058 | 0.019 | 0.002 | 0.001 | 0.004 | 0.006 | 0.001 | 447 | 8.54 |
| 19.2 | 0.632 | 0.022 | 0.002 | 0.084 | 0.028 | 0.004 | 0.002 | 0.008 | 0.009 | 0.002 | 664 | 12.7 |
| 19.4 | 0.702 | 0.020 | 0.003 | 0.084 | 0.029 | 0.004 | 0.004 | 0.011 | 0.010 | 0.003 | 768 | 14.8 |
| 19.6 | 0.733 | 0.018 | 0.004 | 0.082 | 0.029 | 0.004 | 0.009 | 0.013 | 0.010 | 0.003 | 721 | 14 |
| 19.8 | 0.459 | 0.010 | 0.002 | 0.048 | 0.018 | 0.002 | 0.009 | 0.007 | 0.007 | 0.002 | 519 | 10.1 |
| 20.0 | 0.163 | 0.003 | 0.001 | 0.016 | 0.006 | 0.001 | 0.005 | 0.002 | 0.003 | 0.001 | 269 | 5.26 |
| 20.2 | 0.027 | 0.000 | 0.000 | 0.003 | 0.001 | 0.000 | 0.001 | 0.000 | 0.000 | 0.000 | 96 | 1.89 |
| 20.4 | 0.001 | 0.000 | 0.000 | 0.000 | 0.000 | 0.000 | 0.000 | 0.000 | 0.000 | 0.000 | 22.7 | 0.449 |
| 21.2 | 0.001 | 0.000 | 0.000 | 0.000 | 0.000 | 0.000 | 0.000 | 0.000 | 0.000 | 0.000 | 25 | 0.576 |
| 21.4 | 0.025 | 0.002 | 0.010 | 0.000 | 0.000 | 0.001 | 0.000 | 0.000 | 0.000 | 0.000 | 93.6 | 2.15 |
| 21.6 | 0.140 | 0.011 | 0.056 | 0.000 | 0.000 | 0.003 | 0.000 | 0.002 | 0.002 | 0.000 | 214 | 4.93 |
| 21.8 | 0.257 | 0.020 | 0.101 | 0.000 | 0.000 | 0.006 | 0.001 | 0.003 | 0.003 | 0.001 | 317 | 7.29 |
| 22.0 | 0.251 | 0.018 | 0.096 | 0.001 | 0.000 | 0.005 | 0.003 | 0.004 | 0.002 | 0.001 | 317 | 7.31 |
| 22.2 | 0.146 | 0.010 | 0.055 | 0.000 | 0.000 | 0.003 | 0.003 | 0.002 | 0.001 | 0.000 | 219 | 5.06 |
| 22.4 | 0.036 | 0.002 | 0.013 | 0.000 | 0.000 | 0.001 | 0.001 | 0.000 | 0.000 | 0.000 | 102 | 2.36 |
| 22.6 | 0.003 | 0.000 | 0.001 | 0.000 | 0.000 | 0.000 | 0.000 | 0.000 | 0.000 | 0.000 | 30.5 | 0.706 |

The peaks at 1.5 keV are below. A peak's place in LAK is the energy that has the same share of the electrons above it.

| Phase | Binding energy (eV) | In LAK (eV) | Height (b/eV per atom) | Made of |
| --- | --- | --- | --- | --- |
| Cu3P2O8 | 3.2 ± 0.1 | 3.3 | 633 | Cu d 92% |
| Cu3P2O8 | 8.9 ± 0.1 | 9.0 | 143 | P s 44%, O s 27%, Cu d 14% |
| Cu3P2O8 | 19.4 ± 0.5 | 19.9 | 768 | O s 94% |
| Cu3P2O8 | 21.9 ± 0.4 | 22.3 | 332 | O s 71%, P s 27% |

### Ca3Cu3P4O16, a competing phase

In r²SCAN+U, on a 6×3×2 mesh, the highest filled level is at 3.4374 eV. The settings and the last cycles are below, and then, as a sample of VASP's projections, those of the highest filled band of spin up at the first k-point. The atoms are 32 O, 8 P, 6 Ca, 6 Cu, in that order.

```
ENCUT = 500
ISMEAR = 0
SIGMA = 0.03
ISPIN = 2
LDAU = True
LDAUL = -1 -1 -1 2
LDAUU = 0.0 0.0 0.0 3.3
METAGGA = R2SCAN
LORBIT = 1
RWIGS = 0.85 1.1 1.45 1.32

       N       E                     dE             d eps       ncg     rms          rms(c)
DAV:  19    -0.522028662931E+03   -0.69872E-04   -0.22664E-04 15744   0.196E-01    0.350E-02
DAV:  20    -0.522028663734E+03   -0.80266E-06   -0.18576E-04 15392   0.169E-01
   1 F= -.52202866E+03 E0= -.52202866E+03  d E =-.165353E-23  mag=     6.0000

band   206 # energy    3.33994020 # occ.  1.00000000
ion      s     py     pz     px    dxy    dyz    dz2    dxz  x2-y2  fy3x2   fxyz   fyz2    fz3   fxz2   fzx2    fx3    tot
    1  0.000  0.004  0.014  0.020  0.000  0.000  0.000  0.000  0.000  0.000  0.000  0.000  0.000  0.000  0.000  0.000  0.038
    2  0.000  0.004  0.014  0.020  0.000  0.000  0.000  0.000  0.000  0.000  0.000  0.000  0.000  0.000  0.000  0.000  0.038
    3  0.000  0.004  0.014  0.020  0.000  0.000  0.000  0.000  0.000  0.000  0.000  0.000  0.000  0.000  0.000  0.000  0.038
    4  0.000  0.004  0.014  0.020  0.000  0.000  0.000  0.000  0.000  0.000  0.000  0.000  0.000  0.000  0.000  0.000  0.038
    5  0.000  0.004  0.004  0.019  0.000  0.000  0.000  0.000  0.000  0.000  0.000  0.000  0.000  0.000  0.000  0.000  0.027
    6  0.000  0.004  0.004  0.019  0.000  0.000  0.000  0.000  0.000  0.000  0.000  0.000  0.000  0.000  0.000  0.000  0.027
    7  0.000  0.004  0.004  0.019  0.000  0.000  0.000  0.000  0.000  0.000  0.000  0.000  0.000  0.000  0.000  0.000  0.027
    8  0.000  0.004  0.004  0.019  0.000  0.000  0.000  0.000  0.000  0.000  0.000  0.000  0.000  0.000  0.000  0.000  0.027
    9  0.000  0.009  0.003  0.000  0.000  0.000  0.000  0.000  0.000  0.000  0.000  0.000  0.000  0.000  0.000  0.000  0.012
   10  0.000  0.009  0.003  0.000  0.000  0.000  0.000  0.000  0.000  0.000  0.000  0.000  0.000  0.000  0.000  0.000  0.012
   11  0.000  0.009  0.003  0.000  0.000  0.000  0.000  0.000  0.000  0.000  0.000  0.000  0.000  0.000  0.000  0.000  0.012
   12  0.000  0.009  0.003  0.000  0.000  0.000  0.000  0.000  0.000  0.000  0.000  0.000  0.000  0.000  0.000  0.000  0.012
   13  0.000  0.025  0.043  0.000  0.000  0.000  0.000  0.000  0.000  0.000  0.000  0.000  0.000  0.000  0.000  0.000  0.068
   14  0.000  0.025  0.043  0.000  0.000  0.000  0.000  0.000  0.000  0.000  0.000  0.000  0.000  0.000  0.000  0.000  0.068
   15  0.000  0.025  0.043  0.000  0.000  0.000  0.000  0.000  0.000  0.000  0.000  0.000  0.000  0.000  0.000  0.000  0.068
   16  0.000  0.025  0.043  0.000  0.000  0.000  0.000  0.000  0.000  0.000  0.000  0.000  0.000  0.000  0.000  0.000  0.068
   17  0.000  0.001  0.002  0.002  0.000  0.000  0.000  0.000  0.000  0.000  0.000  0.000  0.000  0.000  0.000  0.000  0.005
   18  0.000  0.001  0.002  0.002  0.000  0.000  0.000  0.000  0.000  0.000  0.000  0.000  0.000  0.000  0.000  0.000  0.005
   19  0.000  0.001  0.002  0.002  0.000  0.000  0.000  0.000  0.000  0.000  0.000  0.000  0.000  0.000  0.000  0.000  0.005
   20  0.000  0.001  0.002  0.002  0.000  0.000  0.000  0.000  0.000  0.000  0.000  0.000  0.000  0.000  0.000  0.000  0.005
   21  0.000  0.000  0.005  0.005  0.000  0.000  0.000  0.000  0.000  0.000  0.000  0.000  0.000  0.000  0.000  0.000  0.010
   22  0.000  0.000  0.005  0.005  0.000  0.000  0.000  0.000  0.000  0.000  0.000  0.000  0.000  0.000  0.000  0.000  0.010
   23  0.000  0.000  0.005  0.005  0.000  0.000  0.000  0.000  0.000  0.000  0.000  0.000  0.000  0.000  0.000  0.000  0.010
   24  0.000  0.000  0.005  0.005  0.000  0.000  0.000  0.000  0.000  0.000  0.000  0.000  0.000  0.000  0.000  0.000  0.010
   25  0.000  0.000  0.003  0.003  0.000  0.000  0.000  0.000  0.000  0.000  0.000  0.000  0.000  0.000  0.000  0.000  0.006
   26  0.000  0.000  0.003  0.003  0.000  0.000  0.000  0.000  0.000  0.000  0.000  0.000  0.000  0.000  0.000  0.000  0.006
   27  0.000  0.000  0.003  0.003  0.000  0.000  0.000  0.000  0.000  0.000  0.000  0.000  0.000  0.000  0.000  0.000  0.006
   28  0.000  0.000  0.003  0.003  0.000  0.000  0.000  0.000  0.000  0.000  0.000  0.000  0.000  0.000  0.000  0.000  0.006
   29  0.000  0.000  0.001  0.000  0.000  0.000  0.000  0.000  0.000  0.000  0.000  0.000  0.000  0.000  0.000  0.000  0.001
   30  0.000  0.000  0.001  0.000  0.000  0.000  0.000  0.000  0.000  0.000  0.000  0.000  0.000  0.000  0.000  0.000  0.001
   31  0.000  0.000  0.001  0.000  0.000  0.000  0.000  0.000  0.000  0.000  0.000  0.000  0.000  0.000  0.000  0.000  0.001
   32  0.000  0.000  0.001  0.000  0.000  0.000  0.000  0.000  0.000  0.000  0.000  0.000  0.000  0.000  0.000  0.000  0.001
   33  0.000  0.000  0.000  0.000  0.000  0.000  0.001  0.000  0.000  0.000  0.000  0.000  0.001  0.001  0.000  0.001  0.004
   34  0.000  0.000  0.000  0.000  0.000  0.000  0.001  0.000  0.000  0.000  0.000  0.000  0.001  0.001  0.000  0.001  0.004
   35  0.000  0.000  0.000  0.000  0.000  0.000  0.001  0.000  0.000  0.000  0.000  0.000  0.001  0.001  0.000  0.001  0.004
   36  0.000  0.000  0.000  0.000  0.000  0.000  0.001  0.000  0.000  0.000  0.000  0.000  0.001  0.001  0.000  0.001  0.004
   37  0.000  0.000  0.000  0.000  0.000  0.000  0.000  0.000  0.000  0.000  0.000  0.000  0.000  0.000  0.000  0.000  0.001
   38  0.000  0.000  0.000  0.000  0.000  0.000  0.000  0.000  0.000  0.000  0.000  0.000  0.000  0.000  0.000  0.000  0.001
   39  0.000  0.000  0.000  0.000  0.000  0.000  0.000  0.000  0.000  0.000  0.000  0.000  0.000  0.000  0.000  0.000  0.001
   40  0.000  0.000  0.000  0.000  0.000  0.000  0.000  0.000  0.000  0.000  0.000  0.000  0.000  0.000  0.000  0.000  0.001
   41  0.000  0.000  0.000  0.000  0.000  0.000  0.000  0.000  0.000  0.000  0.000  0.000  0.000  0.000  0.000  0.000  0.001
   42  0.000  0.000  0.000  0.000  0.000  0.000  0.000  0.000  0.000  0.000  0.000  0.000  0.000  0.000  0.000  0.000  0.001
   43  0.000  0.000  0.000  0.000  0.000  0.000  0.000  0.000  0.000  0.000  0.000  0.000  0.000  0.000  0.000  0.000  0.001
   44  0.000  0.000  0.000  0.000  0.000  0.000  0.000  0.000  0.000  0.000  0.000  0.000  0.000  0.000  0.000  0.000  0.001
   45  0.000  0.000  0.001  0.000  0.000  0.000  0.000  0.000  0.000  0.000  0.000  0.000  0.000  0.000  0.000  0.000  0.002
   46  0.000  0.000  0.001  0.000  0.000  0.000  0.000  0.000  0.000  0.000  0.000  0.000  0.000  0.000  0.000  0.000  0.002
   47  0.001  0.000  0.000  0.001  0.000  0.001  0.016  0.004  0.001  0.000  0.000  0.000  0.000  0.000  0.000  0.000  0.023
   48  0.001  0.000  0.000  0.001  0.000  0.001  0.016  0.004  0.001  0.000  0.000  0.000  0.000  0.000  0.000  0.000  0.023
   49  0.001  0.000  0.000  0.001  0.000  0.001  0.016  0.004  0.001  0.000  0.000  0.000  0.000  0.000  0.000  0.000  0.023
   50  0.001  0.000  0.000  0.001  0.000  0.001  0.016  0.004  0.001  0.000  0.000  0.000  0.000  0.000  0.000  0.000  0.023
   51  0.000  0.000  0.000  0.000  0.000  0.000  0.000  0.000  0.000  0.000  0.000  0.000  0.000  0.000  0.000  0.000  0.001
   52  0.000  0.000  0.000  0.000  0.000  0.000  0.000  0.000  0.000  0.000  0.000  0.000  0.000  0.000  0.000  0.000  0.001
tot    0.009  0.171  0.301  0.200  0.002  0.004  0.068  0.018  0.004  0.001  0.000  0.001  0.005  0.005  0.000  0.004  0.794
```

In LAK+U, on a 6×3×2 mesh, the highest filled level is at 3.5196 eV. The settings and the last cycles are below, and then, as a sample of VASP's projections, those of the highest filled band of spin up at the first k-point. The atoms are 32 O, 8 P, 6 Ca, 6 Cu, in that order.

```
ENCUT = 500
ISMEAR = 0
SIGMA = 0.03
ISPIN = 2
LDAU = True
LDAUL = -1 -1 -1 2
LDAUU = 0.0 0.0 0.0 3.3
METAGGA = LAK
LORBIT = 1
RWIGS = 0.85 1.1 1.45 1.32

       N       E                     dE             d eps       ncg     rms          rms(c)
DAV:  18    -0.255234480482E+03   -0.34943E-03   -0.84259E-04 23704   0.277E-01    0.452E-02
DAV:  19    -0.255234489357E+03   -0.88749E-05   -0.16879E-04 15176   0.190E-01
   1 F= -.25523449E+03 E0= -.25523449E+03  d E =-.136536E-41  mag=     6.0000

band   206 # energy    3.43336784 # occ.  1.00000000
ion      s     py     pz     px    dxy    dyz    dz2    dxz  x2-y2  fy3x2   fxyz   fyz2    fz3   fxz2   fzx2    fx3    tot
    1  0.000  0.004  0.014  0.020  0.000  0.000  0.000  0.000  0.000  0.000  0.000  0.000  0.000  0.000  0.000  0.000  0.038
    2  0.000  0.004  0.014  0.020  0.000  0.000  0.000  0.000  0.000  0.000  0.000  0.000  0.000  0.000  0.000  0.000  0.038
    3  0.000  0.004  0.014  0.020  0.000  0.000  0.000  0.000  0.000  0.000  0.000  0.000  0.000  0.000  0.000  0.000  0.038
    4  0.000  0.004  0.014  0.020  0.000  0.000  0.000  0.000  0.000  0.000  0.000  0.000  0.000  0.000  0.000  0.000  0.038
    5  0.000  0.004  0.004  0.018  0.000  0.000  0.000  0.000  0.000  0.000  0.000  0.000  0.000  0.000  0.000  0.000  0.026
    6  0.000  0.004  0.004  0.018  0.000  0.000  0.000  0.000  0.000  0.000  0.000  0.000  0.000  0.000  0.000  0.000  0.026
    7  0.000  0.004  0.004  0.018  0.000  0.000  0.000  0.000  0.000  0.000  0.000  0.000  0.000  0.000  0.000  0.000  0.026
    8  0.000  0.004  0.004  0.018  0.000  0.000  0.000  0.000  0.000  0.000  0.000  0.000  0.000  0.000  0.000  0.000  0.026
    9  0.000  0.009  0.003  0.000  0.000  0.000  0.000  0.000  0.000  0.000  0.000  0.000  0.000  0.000  0.000  0.000  0.012
   10  0.000  0.009  0.003  0.000  0.000  0.000  0.000  0.000  0.000  0.000  0.000  0.000  0.000  0.000  0.000  0.000  0.012
   11  0.000  0.009  0.003  0.000  0.000  0.000  0.000  0.000  0.000  0.000  0.000  0.000  0.000  0.000  0.000  0.000  0.012
   12  0.000  0.009  0.003  0.000  0.000  0.000  0.000  0.000  0.000  0.000  0.000  0.000  0.000  0.000  0.000  0.000  0.012
   13  0.000  0.025  0.044  0.000  0.000  0.000  0.000  0.000  0.000  0.000  0.000  0.000  0.000  0.000  0.000  0.000  0.069
   14  0.000  0.025  0.044  0.000  0.000  0.000  0.000  0.000  0.000  0.000  0.000  0.000  0.000  0.000  0.000  0.000  0.069
   15  0.000  0.025  0.044  0.000  0.000  0.000  0.000  0.000  0.000  0.000  0.000  0.000  0.000  0.000  0.000  0.000  0.069
   16  0.000  0.025  0.044  0.000  0.000  0.000  0.000  0.000  0.000  0.000  0.000  0.000  0.000  0.000  0.000  0.000  0.069
   17  0.000  0.001  0.002  0.002  0.000  0.000  0.000  0.000  0.000  0.000  0.000  0.000  0.000  0.000  0.000  0.000  0.005
   18  0.000  0.001  0.002  0.002  0.000  0.000  0.000  0.000  0.000  0.000  0.000  0.000  0.000  0.000  0.000  0.000  0.005
   19  0.000  0.001  0.002  0.002  0.000  0.000  0.000  0.000  0.000  0.000  0.000  0.000  0.000  0.000  0.000  0.000  0.005
   20  0.000  0.001  0.002  0.002  0.000  0.000  0.000  0.000  0.000  0.000  0.000  0.000  0.000  0.000  0.000  0.000  0.005
   21  0.000  0.000  0.004  0.005  0.000  0.000  0.000  0.000  0.000  0.000  0.000  0.000  0.000  0.000  0.000  0.000  0.010
   22  0.000  0.000  0.004  0.005  0.000  0.000  0.000  0.000  0.000  0.000  0.000  0.000  0.000  0.000  0.000  0.000  0.010
   23  0.000  0.000  0.004  0.005  0.000  0.000  0.000  0.000  0.000  0.000  0.000  0.000  0.000  0.000  0.000  0.000  0.010
   24  0.000  0.000  0.004  0.005  0.000  0.000  0.000  0.000  0.000  0.000  0.000  0.000  0.000  0.000  0.000  0.000  0.010
   25  0.000  0.000  0.003  0.003  0.000  0.000  0.000  0.000  0.000  0.000  0.000  0.000  0.000  0.000  0.000  0.000  0.006
   26  0.000  0.000  0.003  0.003  0.000  0.000  0.000  0.000  0.000  0.000  0.000  0.000  0.000  0.000  0.000  0.000  0.006
   27  0.000  0.000  0.003  0.003  0.000  0.000  0.000  0.000  0.000  0.000  0.000  0.000  0.000  0.000  0.000  0.000  0.006
   28  0.000  0.000  0.003  0.003  0.000  0.000  0.000  0.000  0.000  0.000  0.000  0.000  0.000  0.000  0.000  0.000  0.006
   29  0.000  0.000  0.001  0.000  0.000  0.000  0.000  0.000  0.000  0.000  0.000  0.000  0.000  0.000  0.000  0.000  0.001
   30  0.000  0.000  0.001  0.000  0.000  0.000  0.000  0.000  0.000  0.000  0.000  0.000  0.000  0.000  0.000  0.000  0.001
   31  0.000  0.000  0.001  0.000  0.000  0.000  0.000  0.000  0.000  0.000  0.000  0.000  0.000  0.000  0.000  0.000  0.001
   32  0.000  0.000  0.001  0.000  0.000  0.000  0.000  0.000  0.000  0.000  0.000  0.000  0.000  0.000  0.000  0.000  0.001
   33  0.000  0.000  0.000  0.000  0.000  0.000  0.001  0.000  0.000  0.000  0.000  0.000  0.001  0.001  0.000  0.001  0.005
   34  0.000  0.000  0.000  0.000  0.000  0.000  0.001  0.000  0.000  0.000  0.000  0.000  0.001  0.001  0.000  0.001  0.005
   35  0.000  0.000  0.000  0.000  0.000  0.000  0.001  0.000  0.000  0.000  0.000  0.000  0.001  0.001  0.000  0.001  0.005
   36  0.000  0.000  0.000  0.000  0.000  0.000  0.001  0.000  0.000  0.000  0.000  0.000  0.001  0.001  0.000  0.001  0.005
   37  0.000  0.000  0.000  0.000  0.000  0.000  0.000  0.000  0.000  0.000  0.000  0.000  0.000  0.000  0.000  0.000  0.001
   38  0.000  0.000  0.000  0.000  0.000  0.000  0.000  0.000  0.000  0.000  0.000  0.000  0.000  0.000  0.000  0.000  0.001
   39  0.000  0.000  0.000  0.000  0.000  0.000  0.000  0.000  0.000  0.000  0.000  0.000  0.000  0.000  0.000  0.000  0.001
   40  0.000  0.000  0.000  0.000  0.000  0.000  0.000  0.000  0.000  0.000  0.000  0.000  0.000  0.000  0.000  0.000  0.001
   41  0.000  0.000  0.000  0.000  0.000  0.000  0.000  0.000  0.000  0.000  0.000  0.000  0.000  0.000  0.000  0.000  0.001
   42  0.000  0.000  0.000  0.000  0.000  0.000  0.000  0.000  0.000  0.000  0.000  0.000  0.000  0.000  0.000  0.000  0.001
   43  0.000  0.000  0.000  0.000  0.000  0.000  0.000  0.000  0.000  0.000  0.000  0.000  0.000  0.000  0.000  0.000  0.001
   44  0.000  0.000  0.000  0.000  0.000  0.000  0.000  0.000  0.000  0.000  0.000  0.000  0.000  0.000  0.000  0.000  0.001
   45  0.000  0.000  0.001  0.000  0.000  0.000  0.000  0.000  0.000  0.000  0.000  0.000  0.000  0.000  0.000  0.000  0.002
   46  0.000  0.000  0.001  0.000  0.000  0.000  0.000  0.000  0.000  0.000  0.000  0.000  0.000  0.000  0.000  0.000  0.002
   47  0.001  0.000  0.000  0.001  0.000  0.001  0.015  0.004  0.001  0.000  0.000  0.000  0.000  0.000  0.000  0.000  0.022
   48  0.001  0.000  0.000  0.001  0.000  0.001  0.015  0.004  0.001  0.000  0.000  0.000  0.000  0.000  0.000  0.000  0.022
   49  0.001  0.000  0.000  0.001  0.000  0.001  0.015  0.004  0.001  0.000  0.000  0.000  0.000  0.000  0.000  0.000  0.022
   50  0.001  0.000  0.000  0.001  0.000  0.001  0.015  0.004  0.001  0.000  0.000  0.000  0.000  0.000  0.000  0.000  0.022
   51  0.000  0.000  0.000  0.000  0.000  0.000  0.000  0.000  0.000  0.000  0.000  0.000  0.000  0.000  0.000  0.000  0.001
   52  0.000  0.000  0.000  0.000  0.000  0.000  0.000  0.000  0.000  0.000  0.000  0.000  0.000  0.000  0.000  0.000  0.001
tot    0.009  0.171  0.304  0.198  0.002  0.003  0.065  0.017  0.004  0.001  0.000  0.001  0.005  0.005  0.000  0.004  0.791
```

The filled states of r²SCAN+U, per eV and atom, summed from VASP's projections with a Gaussian of standard deviation 0.15 eV, and the two spectra in barns per eV and atom, are below. Rows with next to no filled states are left out.

| Binding energy (eV) | O s | O p | P s | P p | P d | P f | Ca p | Ca d | Cu s | Cu p | Cu d | At 1.5 keV | At 6 keV |
| --- | --- | --- | --- | --- | --- | --- | --- | --- | --- | --- | --- | --- | --- |
| -0.4 | 0.000 | 0.001 | 0.000 | 0.000 | 0.000 | 0.000 | 0.000 | 0.000 | 0.000 | 0.000 | 0.000 | 4.23 | 0.0243 |
| -0.2 | 0.000 | 0.018 | 0.000 | 0.000 | 0.000 | 0.000 | 0.000 | 0.000 | 0.000 | 0.000 | 0.005 | 16.5 | 0.0955 |
| 0.0 | 0.000 | 0.118 | 0.000 | 0.000 | 0.001 | 0.002 | 0.000 | 0.001 | 0.000 | 0.001 | 0.032 | 40.5 | 0.238 |
| 0.2 | 0.001 | 0.263 | 0.000 | 0.001 | 0.002 | 0.005 | 0.001 | 0.003 | 0.001 | 0.003 | 0.060 | 68.8 | 0.414 |
| 0.4 | 0.001 | 0.386 | 0.000 | 0.001 | 0.004 | 0.007 | 0.002 | 0.004 | 0.001 | 0.004 | 0.071 | 92 | 0.568 |
| 0.6 | 0.002 | 0.450 | 0.000 | 0.001 | 0.005 | 0.008 | 0.002 | 0.006 | 0.002 | 0.004 | 0.080 | 109 | 0.69 |
| 0.8 | 0.002 | 0.480 | 0.000 | 0.002 | 0.007 | 0.009 | 0.002 | 0.007 | 0.002 | 0.005 | 0.090 | 123 | 0.802 |
| 1.0 | 0.002 | 0.505 | 0.000 | 0.002 | 0.009 | 0.009 | 0.002 | 0.006 | 0.004 | 0.006 | 0.104 | 136 | 0.913 |
| 1.2 | 0.002 | 0.457 | 0.000 | 0.003 | 0.014 | 0.007 | 0.002 | 0.006 | 0.005 | 0.006 | 0.123 | 149 | 0.998 |
| 1.4 | 0.003 | 0.388 | 0.000 | 0.003 | 0.020 | 0.005 | 0.002 | 0.005 | 0.004 | 0.006 | 0.148 | 159 | 1.03 |
| 1.6 | 0.003 | 0.334 | 0.000 | 0.004 | 0.025 | 0.004 | 0.002 | 0.004 | 0.003 | 0.005 | 0.152 | 167 | 1.03 |
| 1.8 | 0.003 | 0.341 | 0.000 | 0.004 | 0.028 | 0.003 | 0.003 | 0.005 | 0.002 | 0.005 | 0.164 | 181 | 1.08 |
| 2.0 | 0.003 | 0.379 | 0.000 | 0.005 | 0.033 | 0.003 | 0.003 | 0.007 | 0.002 | 0.004 | 0.198 | 207 | 1.21 |
| 2.2 | 0.003 | 0.401 | 0.001 | 0.006 | 0.036 | 0.003 | 0.004 | 0.007 | 0.002 | 0.004 | 0.243 | 240 | 1.4 |
| 2.4 | 0.005 | 0.414 | 0.001 | 0.007 | 0.036 | 0.003 | 0.005 | 0.007 | 0.003 | 0.005 | 0.280 | 268 | 1.57 |
| 2.6 | 0.006 | 0.409 | 0.001 | 0.009 | 0.035 | 0.003 | 0.005 | 0.008 | 0.003 | 0.005 | 0.292 | 281 | 1.69 |
| 2.8 | 0.006 | 0.375 | 0.001 | 0.010 | 0.031 | 0.002 | 0.005 | 0.007 | 0.004 | 0.006 | 0.281 | 282 | 1.74 |
| 3.0 | 0.007 | 0.342 | 0.002 | 0.011 | 0.028 | 0.002 | 0.004 | 0.007 | 0.004 | 0.007 | 0.279 | 280 | 1.77 |
| 3.2 | 0.007 | 0.310 | 0.002 | 0.011 | 0.025 | 0.002 | 0.003 | 0.006 | 0.004 | 0.008 | 0.283 | 283 | 1.79 |
| 3.4 | 0.007 | 0.283 | 0.002 | 0.013 | 0.022 | 0.001 | 0.003 | 0.005 | 0.004 | 0.009 | 0.304 | 287 | 1.8 |
| 3.6 | 0.006 | 0.260 | 0.001 | 0.014 | 0.019 | 0.001 | 0.003 | 0.004 | 0.004 | 0.008 | 0.300 | 290 | 1.8 |
| 3.8 | 0.007 | 0.246 | 0.001 | 0.018 | 0.017 | 0.001 | 0.003 | 0.004 | 0.004 | 0.006 | 0.315 | 285 | 1.75 |
| 4.0 | 0.006 | 0.224 | 0.001 | 0.018 | 0.015 | 0.001 | 0.002 | 0.003 | 0.003 | 0.005 | 0.302 | 256 | 1.58 |
| 4.2 | 0.006 | 0.184 | 0.001 | 0.016 | 0.012 | 0.001 | 0.001 | 0.002 | 0.003 | 0.006 | 0.199 | 201 | 1.31 |
| 4.4 | 0.006 | 0.145 | 0.001 | 0.015 | 0.008 | 0.000 | 0.001 | 0.002 | 0.004 | 0.006 | 0.117 | 148 | 1.1 |
| 4.6 | 0.009 | 0.142 | 0.002 | 0.023 | 0.006 | 0.000 | 0.002 | 0.002 | 0.004 | 0.005 | 0.082 | 123 | 1.08 |
| 4.8 | 0.019 | 0.221 | 0.003 | 0.052 | 0.005 | 0.000 | 0.003 | 0.003 | 0.003 | 0.005 | 0.070 | 122 | 1.23 |
| 5.0 | 0.025 | 0.280 | 0.004 | 0.075 | 0.004 | 0.000 | 0.004 | 0.005 | 0.003 | 0.005 | 0.062 | 123 | 1.32 |
| 5.2 | 0.018 | 0.217 | 0.003 | 0.059 | 0.003 | 0.000 | 0.002 | 0.003 | 0.003 | 0.004 | 0.051 | 112 | 1.24 |
| 5.4 | 0.014 | 0.183 | 0.002 | 0.052 | 0.003 | 0.000 | 0.001 | 0.002 | 0.004 | 0.005 | 0.042 | 102 | 1.14 |
| 5.6 | 0.015 | 0.202 | 0.002 | 0.058 | 0.003 | 0.000 | 0.002 | 0.002 | 0.005 | 0.008 | 0.044 | 101 | 1.14 |
| 5.8 | 0.015 | 0.204 | 0.002 | 0.056 | 0.003 | 0.000 | 0.002 | 0.002 | 0.006 | 0.010 | 0.051 | 106 | 1.22 |
| 6.0 | 0.014 | 0.204 | 0.003 | 0.055 | 0.003 | 0.000 | 0.002 | 0.002 | 0.006 | 0.010 | 0.054 | 109 | 1.3 |
| 6.2 | 0.015 | 0.224 | 0.004 | 0.062 | 0.004 | 0.000 | 0.002 | 0.002 | 0.009 | 0.011 | 0.055 | 106 | 1.31 |
| 6.4 | 0.010 | 0.163 | 0.003 | 0.045 | 0.003 | 0.000 | 0.001 | 0.001 | 0.009 | 0.007 | 0.044 | 91.4 | 1.18 |
| 6.6 | 0.006 | 0.109 | 0.003 | 0.031 | 0.002 | 0.000 | 0.001 | 0.001 | 0.009 | 0.003 | 0.034 | 75.8 | 1.02 |
| 6.8 | 0.006 | 0.103 | 0.004 | 0.029 | 0.002 | 0.000 | 0.001 | 0.001 | 0.010 | 0.003 | 0.037 | 66 | 0.876 |
| 7.0 | 0.004 | 0.070 | 0.003 | 0.019 | 0.001 | 0.000 | 0.000 | 0.000 | 0.005 | 0.002 | 0.044 | 55.5 | 0.684 |
| 7.2 | 0.002 | 0.035 | 0.002 | 0.009 | 0.000 | 0.000 | 0.000 | 0.000 | 0.002 | 0.001 | 0.032 | 43.1 | 0.564 |
| 7.4 | 0.004 | 0.015 | 0.005 | 0.002 | 0.000 | 0.000 | 0.000 | 0.000 | 0.000 | 0.001 | 0.006 | 45.5 | 0.868 |
| 7.6 | 0.021 | 0.057 | 0.029 | 0.002 | 0.000 | 0.000 | 0.001 | 0.001 | 0.002 | 0.003 | 0.006 | 74.4 | 1.72 |
| 7.8 | 0.039 | 0.111 | 0.056 | 0.005 | 0.001 | 0.000 | 0.001 | 0.001 | 0.005 | 0.005 | 0.016 | 108 | 2.56 |
| 8.0 | 0.035 | 0.104 | 0.052 | 0.005 | 0.001 | 0.000 | 0.001 | 0.001 | 0.006 | 0.004 | 0.016 | 117 | 2.82 |
| 8.2 | 0.030 | 0.083 | 0.044 | 0.003 | 0.000 | 0.000 | 0.001 | 0.001 | 0.005 | 0.003 | 0.010 | 111 | 2.68 |
| 8.4 | 0.029 | 0.084 | 0.045 | 0.002 | 0.000 | 0.000 | 0.001 | 0.001 | 0.005 | 0.003 | 0.013 | 102 | 2.47 |
| 8.6 | 0.026 | 0.078 | 0.042 | 0.002 | 0.000 | 0.000 | 0.001 | 0.001 | 0.006 | 0.002 | 0.018 | 84.3 | 2.03 |
| 8.8 | 0.012 | 0.037 | 0.020 | 0.001 | 0.000 | 0.000 | 0.000 | 0.000 | 0.004 | 0.001 | 0.008 | 51.9 | 1.25 |
| 9.0 | 0.002 | 0.006 | 0.003 | 0.000 | 0.000 | 0.000 | 0.000 | 0.000 | 0.001 | 0.000 | 0.001 | 21.1 | 0.515 |
| 9.2 | 0.000 | 0.000 | 0.000 | 0.000 | 0.000 | 0.000 | 0.000 | 0.000 | 0.000 | 0.000 | 0.000 | 5.32 | 0.132 |
| 17.4 | 0.000 | 0.000 | 0.000 | 0.000 | 0.000 | 0.000 | 0.000 | 0.000 | 0.000 | 0.000 | 0.000 | 15.7 | 0.261 |
| 17.6 | 0.013 | 0.001 | 0.000 | 0.002 | 0.001 | 0.000 | 0.008 | 0.000 | 0.000 | 0.000 | 0.000 | 56.9 | 0.952 |
| 17.8 | 0.077 | 0.005 | 0.001 | 0.012 | 0.004 | 0.001 | 0.046 | 0.000 | 0.000 | 0.000 | 0.000 | 129 | 2.16 |
| 18.0 | 0.103 | 0.006 | 0.001 | 0.016 | 0.005 | 0.001 | 0.057 | 0.000 | 0.000 | 0.000 | 0.000 | 227 | 3.84 |
| 18.2 | 0.189 | 0.009 | 0.001 | 0.027 | 0.009 | 0.001 | 0.086 | 0.000 | 0.000 | 0.001 | 0.001 | 382 | 6.49 |
| 18.4 | 0.368 | 0.016 | 0.002 | 0.052 | 0.017 | 0.002 | 0.187 | 0.001 | 0.001 | 0.002 | 0.002 | 570 | 9.72 |
| 18.6 | 0.471 | 0.020 | 0.003 | 0.063 | 0.021 | 0.002 | 0.221 | 0.001 | 0.001 | 0.003 | 0.003 | 670 | 11.5 |
| 18.8 | 0.428 | 0.016 | 0.002 | 0.055 | 0.019 | 0.002 | 0.140 | 0.001 | 0.002 | 0.003 | 0.003 | 628 | 10.8 |
| 19.0 | 0.260 | 0.009 | 0.002 | 0.032 | 0.011 | 0.001 | 0.099 | 0.000 | 0.001 | 0.002 | 0.002 | 566 | 9.62 |
| 19.2 | 0.291 | 0.009 | 0.003 | 0.033 | 0.012 | 0.001 | 0.246 | 0.000 | 0.002 | 0.003 | 0.003 | 598 | 9.75 |
| 19.4 | 0.293 | 0.008 | 0.003 | 0.032 | 0.012 | 0.001 | 0.339 | 0.000 | 0.002 | 0.003 | 0.003 | 650 | 10.2 |
| 19.6 | 0.182 | 0.005 | 0.004 | 0.019 | 0.007 | 0.001 | 0.327 | 0.000 | 0.001 | 0.002 | 0.002 | 682 | 10.3 |
| 19.8 | 0.168 | 0.005 | 0.005 | 0.017 | 0.006 | 0.001 | 0.501 | 0.000 | 0.001 | 0.001 | 0.001 | 737 | 10.8 |
| 20.0 | 0.219 | 0.005 | 0.005 | 0.022 | 0.008 | 0.001 | 0.572 | 0.000 | 0.002 | 0.002 | 0.002 | 718 | 10.4 |
| 20.2 | 0.161 | 0.003 | 0.002 | 0.016 | 0.006 | 0.001 | 0.333 | 0.000 | 0.002 | 0.001 | 0.001 | 514 | 7.53 |
| 20.4 | 0.037 | 0.001 | 0.000 | 0.004 | 0.001 | 0.000 | 0.065 | 0.000 | 0.001 | 0.000 | 0.000 | 241 | 3.56 |
| 20.6 | 0.002 | 0.000 | 0.000 | 0.000 | 0.000 | 0.000 | 0.003 | 0.000 | 0.000 | 0.000 | 0.000 | 71.7 | 1.09 |
| 20.8 | 0.000 | 0.000 | 0.000 | 0.000 | 0.000 | 0.000 | 0.000 | 0.000 | 0.000 | 0.000 | 0.000 | 31.4 | 0.617 |
| 21.0 | 0.016 | 0.001 | 0.006 | 0.000 | 0.000 | 0.000 | 0.002 | 0.000 | 0.000 | 0.000 | 0.000 | 77.8 | 1.73 |
| 21.2 | 0.115 | 0.009 | 0.046 | 0.000 | 0.000 | 0.003 | 0.012 | 0.000 | 0.000 | 0.001 | 0.001 | 172 | 3.83 |
| 21.4 | 0.190 | 0.015 | 0.074 | 0.000 | 0.000 | 0.004 | 0.020 | 0.000 | 0.001 | 0.001 | 0.001 | 240 | 5.36 |
| 21.6 | 0.136 | 0.010 | 0.053 | 0.000 | 0.000 | 0.003 | 0.012 | 0.000 | 0.001 | 0.001 | 0.001 | 248 | 5.57 |
| 21.8 | 0.155 | 0.012 | 0.060 | 0.000 | 0.000 | 0.003 | 0.009 | 0.000 | 0.001 | 0.001 | 0.001 | 230 | 5.19 |
| 22.0 | 0.141 | 0.010 | 0.054 | 0.000 | 0.000 | 0.003 | 0.007 | 0.000 | 0.002 | 0.001 | 0.001 | 185 | 4.18 |
| 22.2 | 0.056 | 0.004 | 0.021 | 0.000 | 0.000 | 0.001 | 0.003 | 0.000 | 0.001 | 0.000 | 0.000 | 107 | 2.44 |
| 22.4 | 0.006 | 0.000 | 0.002 | 0.000 | 0.000 | 0.000 | 0.000 | 0.000 | 0.000 | 0.000 | 0.000 | 40.1 | 0.911 |

The peaks at 1.5 keV are below. A peak's place in LAK is the energy that has the same share of the electrons above it.

| Phase | Binding energy (eV) | In LAK (eV) | Height (b/eV per atom) | Made of |
| --- | --- | --- | --- | --- |
| Ca3Cu3P4O16 | 3.6 ± 0.1 | 3.7 | 290 | Cu d 84% |
| Ca3Cu3P4O16 | 8.0 ± 0.1 | 8.1 | 117 | P s 45%, O s 31% |
| Ca3Cu3P4O16 | 18.6 ± 0.4 | 19.0 | 670 | O s 66%, Ca p 30% |
| Ca3Cu3P4O16 | 19.9 ± 0.3 | 20.2 | 747 | Ca p 71%, O s 27% |
| Ca3Cu3P4O16 | 21.5 ± 0.4 | 21.9 | 250 | O s 67%, P s 26% |

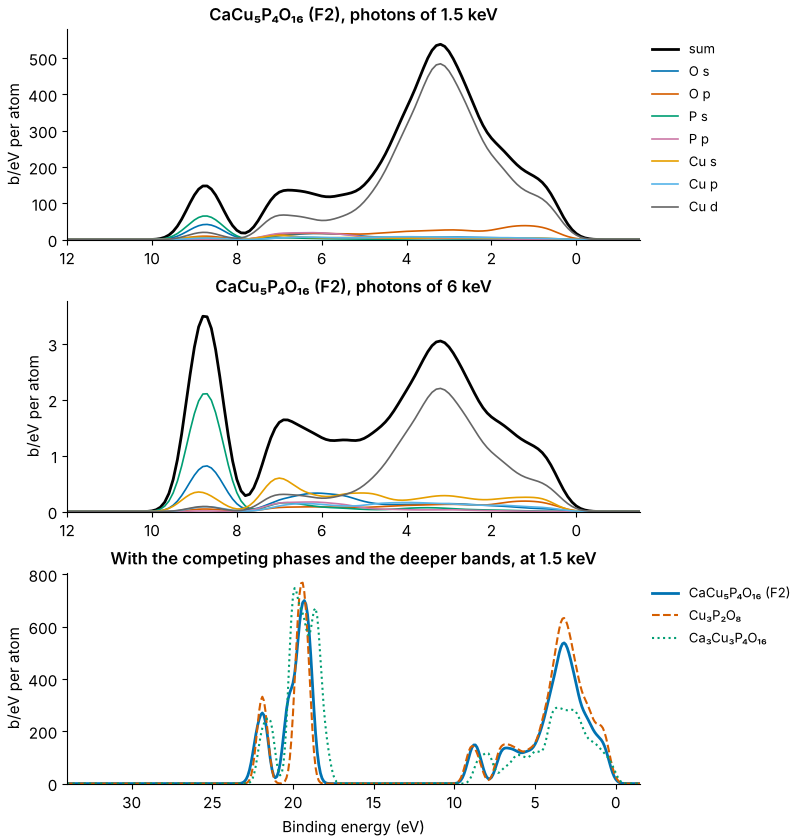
The valence photoemission of CaCu5P4O16 (F2) in r²SCAN+U without spin–orbit coupling, by orbital at two photon energies, and beside its competing phases. Each crystal's energies are counted from its own valence top, or Fermi level if it has no gap, and lines are drawn 0.6 eV wide. The first two panels are scaled to the upper band, so a deeper peak may run off them.

### Wall times

Each is the whole time from the start to the converged result. Like runs can differ several times over from one machine to another.

```
VASP, r²SCAN+U, valence states, CaCu5P4O16 (F2-1), 52 atoms, 500 eV, 6×6×1 k-points: 48.8 min on 16 virtual CPU cores (AMD EPYC)
VASP, LAK+U, valence states, CaCu5P4O16 (F2-1), 52 atoms, 500 eV, 6×6×1 k-points: 59.8 min on 16 virtual CPU cores (AMD EPYC)
VASP, r²SCAN+U, valence states, CaCu5P4O16 (F2-2), 52 atoms, 500 eV, 6×6×1 k-points: 49.1 min on 16 virtual CPU cores (AMD EPYC)
VASP, LAK+U, valence states, CaCu5P4O16 (F2-2), 52 atoms, 500 eV, 6×6×1 k-points: 67.7 min on 16 virtual CPU cores (AMD EPYC)
VASP, r²SCAN+U, valence states, Cu3P2O8, 13 atoms, 500 eV, 6×6×5 k-points: 6.8 min on 16 virtual CPU cores (AMD EPYC)
VASP, LAK+U, valence states, Cu3P2O8, 13 atoms, 500 eV, 6×6×5 k-points: 4.5 min on 16 virtual CPU cores (AMD EPYC)
VASP, r²SCAN+U, valence states, Ca3Cu3P4O16, 52 atoms, 500 eV, 6×3×2 k-points: 42.0 min on 16 virtual CPU cores (AMD EPYC)
VASP, LAK+U, valence states, Ca3Cu3P4O16, 52 atoms, 500 eV, 6×3×2 k-points: 38.1 min on 16 virtual CPU cores (AMD EPYC)
```

## Surface energies, cleavage and equilibrium shape of CaCu₅P₄O₁₆, polymorph F2

### Set-up

The slabs are cut from F2-1, the ordering of polymorph F2 that stands for the most weight at 300 K, 53%. Some spins start up and the others down, as in the crystal's lowest order. No other order or filling of the orbitals was tried in the slabs. U is 3.3 eV on Cu, as calculated for this crystal. The crystal's cell and atoms were relaxed without U, and are kept. Miller indices refer to the conventional P-1 cell with a = 4.800, b = 5.404 and c = 24.112 Å, α = 93.2°, β = 91.7° and γ = 110.7°.

A face's energy γ is what it costs to make a unit of its area, found from a slab with two faces: γ = (E_slab − N e_crystal)/2A, where the slab has N atoms and A is the area of one side. It sets which faces a crystal shows, where it cleaves, and how much small particles or thin films pay for their surface.

The many faces and cuts are ranked first in PET-OMat, an open machine-learned potential trained on PBE and PBE+U, with the D3 dispersion correction added. The faces tried are the lattice's densest planes and those whose planes of atoms lie furthest apart. Each is cut between every two planes of atoms, through a plane whose atoms can be shared between the two sides, and along the path that breaks the weakest bonds, which needn't be flat. Every slab has the crystal's own composition. The lowest cuts are relaxed with their middle held, first in their own symmetry and then after a random shake of 0.1 Å.

### The ranking in PET-OMat

| Face | Spacing of lattice planes (Å) | Widest empty space between planes of atoms (Å) | Faces of its kind, with their opposites |
| --- | --- | --- | --- |
| (001) | 24.04 | 2.22 | 2 |
| (010) | 5.04 | 0.32 | 2 |
| (0 1 −1) | 5.01 | 0.32 | 2 |
| (011) | 4.87 | 0.44 | 2 |
| (0 1 −2) | 4.77 | 0.34 | 2 |
| (012) | 4.54 | 0.32 | 2 |
| (100) | 4.48 | 0.99 | 2 |
| (1 0 −1) | 4.45 | 0.41 | 2 |
| (0 1 −3) | 4.41 | 0.48 | 2 |
| (101) | 4.37 | 0.24 | 2 |
| (1 −1 3) | 3.71 | 0.90 | 2 |
| (−2 1 1) | 2.38 | 0.64 | 2 |
| (1 −1 1) | 4.11 | 0.59 | 2 |

(−2 1 1) gave no usable slab, being too large or rejected as below.

For the cuts that were relaxed the program returned the following, with energies in J/m². Each relaxation has at most 90 steps, and a shake is kept only if it gains over 0.02 J/m² and 4%. A result is rejected if an atom moves over 3 Å, atoms come too close, the slab swells by 2.4 Å or its surface energy falls below −0.03 J/m², which may also drop a real reconstruction. Broken bonds are counted for one surface cell, whose area is given. A bond's cutoff is put in the widest gap among that pair's distances in the crystal, between 1.15 and 1.4 times the shortest, which gives 2.54 Å for Cu–O, 2.97 Å for Ca–O and 1.93 Å for P–O.

| Face | Atoms | Area (Å²) | Like sides | Broken bonds | Largest move (Å) | As cut | Relaxed | Shaken |
| --- | --- | --- | --- | --- | --- | --- | --- | --- |
| (001) | 52 | 24.3 | yes | 4 Ca–O | 0.26 | 0.716 | 0.620 | 0.620 |
| (001) | 52 | 24.3 | no | 2 Cu–O | 0.62 | 0.826 | 0.620 | 0.620 |
| (001) | 52 | 24.3 | no | 2 Cu–O | 0.58 | 0.826 | 0.620 | 0.620 |
| (001) | 52 | 24.3 | yes | 2 Cu–O | 0.46 | 0.827 | 0.634 | 0.634 |
| (100) | 156 | 130.1 | no | 14 Cu–O, 2 Ca–O | 1.15 | 1.409 | 0.671 | 0.671 |
| (101) | 156 | 133.6 | no | 16 Cu–O, 2 Ca–O | 1.47 | 1.488 | 0.726 | 0.726 |
| (0 1 −3) | 156 | 132.3 | yes | 12 Cu–O, 4 Ca–O | 0.89 | 1.173 | 0.752 | 0.752 |
| (100) | 156 | 130.1 | yes | 14 Cu–O, 2 Ca–O | 1.15 | 1.400 | 0.768 | 0.766 |
| (100) | 156 | 130.1 | no | 14 Cu–O, 2 Ca–O | 1.10 | 1.404 | 0.780 | 0.780 |
| (101) | 156 | 133.6 | yes | 20 Cu–O, 2 Ca–O | 2.83 | 1.651 | 0.965 | 0.866 |
| (101) | 156 | 133.6 | no | 6 Ca–O, 14 Cu–O | 1.21 | 1.599 | 0.875 | 0.875 |
| (0 1 −3) | 156 | 132.3 | no | 13 Cu–O, 4 Ca–O | 1.23 | 1.333 | 0.903 | 0.901 |
| (1 0 −1) | 156 | 131.1 | no | 14 Cu–O, 6 Ca–O | 1.21 | 1.621 | 0.910 | 0.910 |
| (0 1 −2) | 104 | 122.2 | yes | 12 Cu–O, 4 Ca–O | 1.39 | 1.252 | 0.939 | 0.939 |
| (1 0 −1) | 156 | 131.1 | no | 2 P–O, 12 Cu–O, 2 Ca–O | 1.18 | 1.666 | 0.953 | 0.953 |
| (011) | 104 | 119.9 | no | 14 Cu–O, 2 Ca–O | 1.39 | 1.430 | 1.086 | 1.086 |
| (0 1 −1) | 104 | 116.5 | yes | 12 Cu–O, 6 Ca–O | 1.39 | 1.476 | 1.115 | 1.115 |
| (1 −1 3) | 156 | 157.2 | yes | 20 Cu–O, 8 Ca–O | 1.98 | 1.611 | 1.115 | 1.112 |
| (011) | 104 | 119.9 | yes | 12 Cu–O, 6 Ca–O | 0.46 | 1.253 | 1.122 | 1.122 |
| (1 0 −1) | 156 | 131.1 | yes | 22 Cu–O, 2 Ca–O | 2.94 | 1.720 | 1.122 | 1.122 |
| (0 1 −1) | 104 | 116.5 | no | 12 Cu–O, 4 Ca–O | 1.40 | 1.286 | 1.125 | 1.125 |
| (1 −1 3) | 156 | 157.2 | yes | 20 Cu–O, 8 Ca–O | 1.10 | 1.546 | 1.149 | 1.149 |
| (010) | 104 | 115.7 | yes | 12 Cu–O, 4 Ca–O | 1.37 | 1.269 | 1.149 | 1.149 |
| (1 −1 3) | 156 | 157.2 | yes | 20 Cu–O, 8 Ca–O | 0.74 | 1.547 | 1.158 | 1.158 |
| (1 −1 1) | 156 | 141.8 | yes | 16 Cu–O, 2 P–O, 2 Ca–O | 2.52 | 1.667 | 1.164 | 1.163 |
| (101) | 156 | 133.6 | yes | 20 Cu–O, 4 Ca–O | 1.52 | 1.422 | 1.202 | 1.202 |
| (010) | 104 | 115.7 | no | 12 Cu–O, 6 Ca–O | 1.36 | 1.395 | 1.203 | 1.203 |
| (100) | 156 | 130.1 | yes | 20 Cu–O, 8 Ca–O | 1.16 | 1.691 | 1.284 | 1.284 |
| (101) | 156 | 133.6 | no | 12 Cu–O, 4 P–O, 4 Ca–O | 1.39 | 2.299 | 1.293 | 1.293 |
| (0 1 −1) | 104 | 116.5 | no | 1 P–O, 11 Cu–O, 4 Ca–O | 2.58 | 1.456 | 1.324 | 1.324 |
| (012) | 104 | 128.6 | yes | 2 P–O, 14 Cu–O, 2 Ca–O | 1.11 | 1.569 | 1.328 | 1.328 |
| (0 1 −2) | 104 | 122.2 | no | 1 P–O, 12 Cu–O, 5 Ca–O | 1.83 | 1.679 | 1.342 | 1.342 |
| (0 1 −1) | 104 | 116.5 | yes | 10 Cu–O, 4 P–O, 2 Ca–O | 1.02 | 2.109 | 1.354 | 1.354 |
| (0 1 −3) | 156 | 132.3 | yes | 12 Cu–O, 2 P–O, 4 Ca–O | 1.44 | 1.750 | 1.440 | 1.440 |
| (1 0 −1) | 156 | 131.1 | yes | 6 P–O, 8 Cu–O, 2 Ca–O | 1.10 | 2.376 | 1.457 | 1.457 |
| (1 −1 1) | 156 | 141.8 | yes | 12 Cu–O, 4 P–O, 2 Ca–O | 1.32 | 1.949 | 1.471 (cut to 40 steps, as more were rejected) | rejected |
| (012) | 104 | 128.6 | yes | 10 Ca–O, 12 Cu–O | 0.33 | 1.564 | 1.494 | 1.494 |
| (0 1 −2) | 104 | 122.2 | no | 4 P–O, 9 Cu–O, 4 Ca–O | 2.06 | 2.209 | 1.540 | 1.538 |
| (010) | 104 | 115.7 | yes | 4 P–O, 10 Cu–O, 2 Ca–O | 1.03 | 2.115 | 1.560 | 1.560 |
| (0 1 −2) | 104 | 122.2 | no | 6 Cu–O, 6 P–O, 4 Ca–O | 2.43 | 2.500 | 1.669 | 1.667 |
| (012) | 104 | 128.6 | no | 12 Cu–O, 4 P–O, 3 Ca–O | 1.85 | 2.193 | 1.717 | 1.694 |
| (012) | 104 | 128.6 | yes | 4 P–O, 2 Ca–O, 14 Cu–O | 1.71 | 2.557 | 2.025 | 2.025 |
| (100) | 156 | 130.1 | yes | 6 Cu–O, 8 P–O, 4 Ca–O | 1.09 | 2.881 | 2.082 | 2.082 |
| (011) | 104 | 119.9 | no | 4 Ca–O, 8 P–O, 6 Cu–O | 1.42 | 3.143 | 2.819 | 2.818 |

A face's best cut is its lowest, though a tie within 5% goes to one with like sides, and then to the one with fewest atoms. The whole ranking took 13 minutes on a machine with 16 CPU cores.

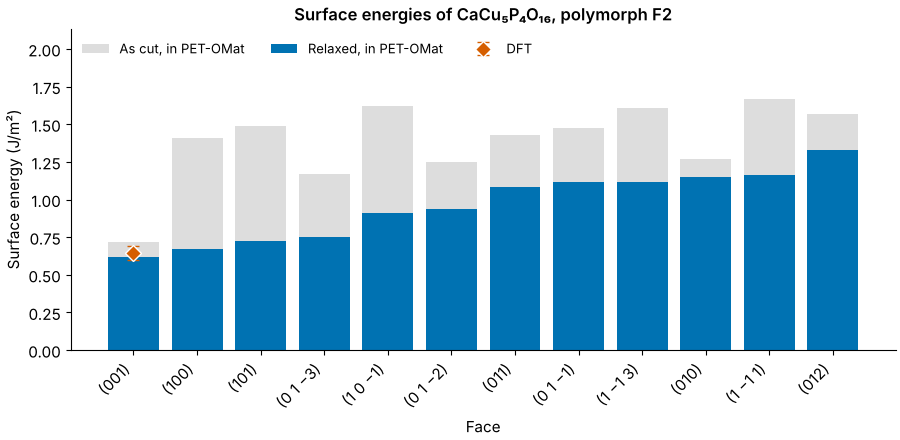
The energy of each face's best cut, before and after relaxing in PET-OMat, and in DFT for the faces that were run there, with their numerical errors where those are larger than the markers.

### The equilibrium shape

By Wulff's construction, the shape of least surface energy for its volume has each face at a distance from the centre in proportion to its γ. A face whose plane lies outside the others' doesn't appear. Where a slab's sides differ, both get their mean energy.

| Face | γ (J/m²) | Share of the area |
| --- | --- | --- |
| (001) | 0.620 | 34% |
| (100) | 0.671 | 27% |
| (101) | 0.726 | 6% |
| (0 1 −3) | 0.752 | 23% |
| (1 0 −1) | 0.910 | none |
| (0 1 −2) | 0.939 | none |
| (011) | 1.086 | 6% |
| (0 1 −1) | 1.115 | none |
| (1 −1 3) | 1.115 | 1% |
| (010) | 1.149 | none |
| (1 −1 1) | 1.164 | 4% |
| (012) | 1.328 | none |

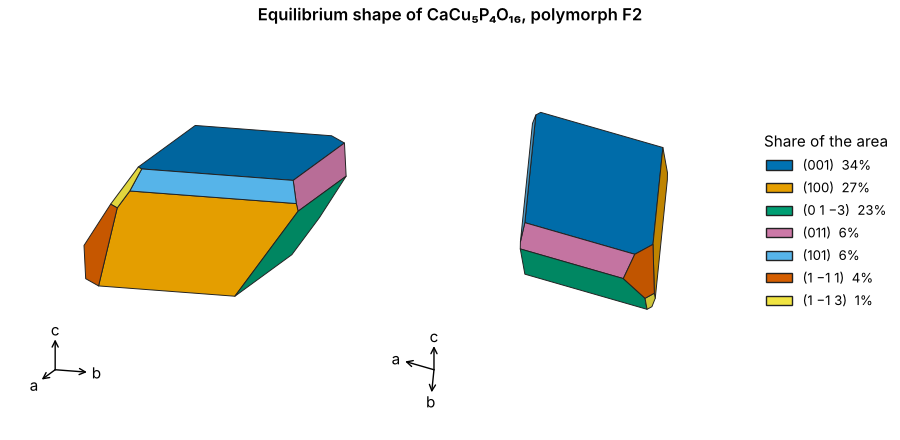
The equilibrium shape by Wulff's construction from PET-OMat's surface energies, seen from two directions. Faces that symmetry makes equal share a colour with their opposites, and the arrows are the cell's edges. It lacks (−2 1 1), which gave no usable slab.

The mean over the area is Σ share × γ = 0.722 J/m², and the faces' spread about it is 20% of that. With the distances in units of γ, the shape has an area of 12.03 and a volume of 2.896, so its shape factor A/V^(2/3) is 5.92, against (36π)^(1/3) = 4.84 for a sphere. The crystal has 11.22 Å³ an atom, so a particle whose volume is that of a cube of side L has a surface energy per atom of 45.09 meV/Å² × 5.92 × 11.22 Å³/L, which is 60 meV for 5 nm, 15 meV for 20 nm and 3 meV for 100 nm.

### Slabs in DFT

The face (001) is calculated in r²SCAN+rVV10+U, in VASP with a 600 eV cutoff. Each run starts from PET-OMat's slab. After each DFT point, the next geometry is the least of PET-OMat's energy with its slope corrected to DFT's forces, within 0.2 Å.

#### The (001) face

The slab has 52 atoms in 1 repeat of the crystal, and as cut is 21.8 Å thick between its outermost atoms, with 15.0 Å of vacuum. Its surface cell is 4.800 by 5.404 Å at 110.7°, with an area of 24.27 Å², and its k-mesh is 4×4×1. The cut breaks 4 Ca–O bonds in each surface cell. For speed the projectors are applied in real space, here and in the crystal's run. A symmetry turns one side into the other, so the slab has no dipole. The 26 atoms nearest the middle are held.

The crystal itself is calculated first, in a cell with the same surface vectors and a 4×4×1 mesh, so that errors of the mesh cancel. VASP printed:

```
  FREE ENERGIE OF THE ION-ELECTRON SYSTEM (eV)
  ---------------------------------------------------
  free  energy   TOTEN  =      -473.87586645 eV

  energy  without entropy=     -473.87586645  energy(sigma->0) =     -473.87586645

 POSITION                                       TOTAL-FORCE (eV/Angst)
 -----------------------------------------------------------------------------------
     -1.02969      1.28950     15.90885        -0.018148     -0.001247      0.016604
      1.26875      1.03664     14.89219        -0.035184      0.008236      0.066349
      0.92585      2.44706     16.96590        -0.040474     -0.000796     -0.048316
      0.50197      1.79952     11.21014        -0.033783      0.011816     -0.025742
      1.48352      0.35312      8.13227         0.017100      0.001760     -0.017903
      0.95131      2.91384      9.06219        -0.037919      0.010916      0.065103
      2.73790      2.36600     12.91244         0.041122      0.007432      0.043225
      2.41621      4.24953      7.07700         0.040676      0.001404      0.049672
      2.39122      3.78409     14.97990         0.038502     -0.009637     -0.067456
      2.51570     -0.72361     11.12989        -0.042597     -0.007506     -0.043094
     -0.10816      3.53405     13.95958         0.020532      0.004201     -0.021665
     -0.04888     -0.15712     12.83185         0.033276     -0.009443      0.028350
      0.81654     -0.08449     17.03675        -0.038611      0.020043     -0.030592
     -1.34883      3.16469     10.08197        -0.020647     -0.003018      0.020888
     -0.36384      1.72563      7.00435         0.036674     -0.019789      0.030409
      3.98512      0.60609      9.14970         0.033407     -0.003260     -0.064854
      0.25194      0.02918      4.27137        -0.004813     -0.004601      0.037162
      2.51258     -0.21084      3.22918        -0.027770      0.022860      0.040317
      2.20963      1.15378      5.34001        -0.041086     -0.011450     -0.044454
     -0.59667      3.13616     22.93198         0.027544     -0.020837     -0.006110
      0.20023      1.60898     19.76898         0.003079      0.005982     -0.035686
      1.61882     -0.80991     20.75143        -0.039189     -0.012144      0.063512
      4.22709      1.12273      1.13472        -0.016391     -0.019422      0.000815
      3.04235      0.48541     18.69979         0.039922      0.012221      0.044069
      3.63377      2.44754      3.28916         0.043383      0.010813     -0.065497
      1.02515      0.51531     22.90532         0.016557      0.024161      0.001810
      1.16011      2.44037      2.25216        -0.033113      0.017292     -0.002189
     -0.86188      3.55730      1.10883        -0.028723      0.020560      0.006873
      0.17633      3.67459      5.37708        -0.051993      0.015934     -0.038933
     -0.70765     -0.80276     21.78829         0.031794     -0.016042      0.003246
     -1.63531      3.02021     18.66530         0.051493     -0.013624      0.037487
      2.73956      1.84807     20.81180         0.029220     -0.021991     -0.040650
      0.14989      3.09105     10.39383         0.055907      0.049344      0.022888
     -1.60700      3.60685     13.64842        -0.055327     -0.044923     -0.020898
     -0.01406      0.43076      7.81767        -0.058269     -0.031535     -0.016576
      0.46753      1.21107     16.22393         0.056309      0.033574      0.016726
      0.80616     -0.76349     22.07721        -0.009742      0.031420     -0.063256
     -0.35371      2.40132      1.96322         0.007797     -0.025854      0.063589
     -1.30823      1.71059     19.46795        -0.026312     -0.089856     -0.002315
      1.76042     -0.07215      4.57296         0.025583      0.087609     -0.000099
      1.92528      0.56929      1.10866        -0.006115      0.015191      0.008365
     -1.47276      1.06848     22.93210         0.004791     -0.014306     -0.007170
      0.64616      3.45308      7.23915        -0.062023      0.151092      0.051849
      2.46831      1.75949      9.10642        -0.022356      0.008974     -0.005296
      0.96493      1.57606     13.07003        -0.087444      0.152561      0.028250
     -0.51140      0.06609     10.97175         0.070217     -0.149822     -0.029252
      2.78685     -0.11503     14.93338         0.029422     -0.018076      0.008914
     -2.10734      3.24700     16.80485         0.066729     -0.163774     -0.074446
      1.29005     -0.31415     18.89638        -0.071546      0.154289      0.044712
      1.18484      2.96260     20.74449         0.042159     -0.047294      0.037317
      2.15641      3.72998      3.29654        -0.027435      0.021908     -0.037792
     -0.83646      1.95138      5.14355         0.073815     -0.141343     -0.028264
 -----------------------------------------------------------------------------------
    total drift:                                0.020974     -0.031259     -0.002314
```

Its 52 atoms have −473.8759 eV, or −9.11300 eV each, and its largest force is 0.192 eV/Å. Those leftover forces are taken off the slab's, and the work that they do is added back to its energy, so that only the face moves the atoms.

The slab's point 1:

```
       N       E                     dE             d eps       ncg     rms          rms(c)
DAV:   1    -0.471623575836E+03   -0.47162E+03   -0.10831E+01 21704   0.686E+01    0.360E+00
DAV:   2    -0.471972337178E+03   -0.34876E+00   -0.36977E+00 21848   0.136E+01    0.364E+00
DAV:   3    -0.471976429114E+03   -0.40919E-02   -0.22088E-01 22400   0.374E+00    0.370E+00
DAV:   4    -0.471973905349E+03    0.25238E-02   -0.27547E-02 21120   0.154E+00    0.367E+00
DAV:   5    -0.471933402214E+03    0.40503E-01   -0.35509E-02 21184   0.839E+00    0.217E+00
DAV:   6    -0.471898491044E+03    0.34911E-01   -0.31260E-01 21640   0.180E+01    0.199E+00
DAV:   7    -0.471917190964E+03   -0.18700E-01   -0.23746E-01 21112   0.334E+00    0.156E+00
DAV:   8    -0.471930855009E+03   -0.13664E-01   -0.31092E-02 21792   0.170E+00    0.194E+00
DAV:   9    -0.471905946736E+03    0.24908E-01   -0.28742E-02 20656   0.151E+00    0.119E+00
DAV:  10    -0.471900781270E+03    0.51655E-02   -0.84922E-02 20688   0.253E+00    0.407E-01
DAV:  11    -0.471897608279E+03    0.31730E-02   -0.98138E-03 21464   0.195E+00    0.408E-01
DAV:  12    -0.471896973546E+03    0.63473E-03   -0.28857E-03 20656   0.210E+00    0.229E-01
DAV:  13    -0.471898847276E+03   -0.18737E-02   -0.74400E-03 20952   0.201E+00    0.554E-01
DAV:  14    -0.471897110594E+03    0.17367E-02   -0.44086E-03 21128   0.126E+00    0.411E-01
DAV:  15    -0.471897430468E+03   -0.31987E-03   -0.17825E-03 17816   0.421E-01    0.433E-01
DAV:  16    -0.471897369519E+03    0.60950E-04   -0.17376E-04 15240   0.159E-01    0.424E-01
DAV:  17    -0.471896085665E+03    0.12839E-02   -0.46446E-04 18328   0.156E+00    0.325E-01
DAV:  18    -0.471894769568E+03    0.13161E-02   -0.80016E-03 20440   0.306E+00    0.954E-02
DAV:  19    -0.471895722968E+03   -0.95340E-03   -0.92010E-03 19968   0.358E-01    0.174E-01
DAV:  20    -0.471895655727E+03    0.67241E-04   -0.50431E-04 19280   0.156E-01    0.164E-01
DAV:  21    -0.471895680733E+03   -0.25006E-04   -0.98132E-06  8880   0.955E-02    0.167E-01
DAV:  22    -0.471895119881E+03    0.56085E-03   -0.23787E-04 14208   0.573E-01    0.113E-01
DAV:  23    -0.471895048779E+03    0.71102E-04   -0.24052E-03 19904   0.454E-01    0.811E-02
DAV:  24    -0.471895071642E+03   -0.22863E-04   -0.36405E-04 19232   0.125E-01    0.765E-02
DAV:  25    -0.471895072086E+03   -0.44380E-06   -0.10480E-05  8904   0.456E-02
   1 F= -.47189507E+03 E0= -.47189507E+03  d E =-.373434E-15  mag=     0.0000

  FREE ENERGIE OF THE ION-ELECTRON SYSTEM (eV)
  ---------------------------------------------------
  free  energy   TOTEN  =      -471.89507209 eV

  energy  without entropy=     -471.89507209  energy(sigma->0) =     -471.89507209

 POSITION                                       TOTAL-FORCE (eV/Angst)
 -----------------------------------------------------------------------------------
     -0.73957      3.44140      7.31543         0.000567      0.013600      0.103144
      4.27179      0.94586      7.62964         0.012920      0.048069     -0.109045
      1.22954      2.39156      8.55015        -0.043432      0.014707     -0.035217
      0.62962      4.77796      9.63127        -0.011680      0.045584     -0.064290
      3.71312      2.47219      9.60723         0.035892     -0.020264     -0.142812
      0.27435      0.00700     10.65020         0.005019     -0.022213      0.003658
      2.24191      1.14460     11.69482        -0.047937     -0.031406     -0.063984
      0.17800      3.66058     11.78819        -0.048104      0.040017     -0.108081
     -0.36384      1.72563     13.40568         0.008352     -0.054850     -0.228001
      2.41621      4.24953     13.47834         0.042515      0.009945      0.040612
      1.48352      0.35312     14.53361         0.047296     -0.003525     -0.039809
      0.95131      2.91384     15.46353        -0.036879      0.011399      0.074762
      3.98512      0.60609     15.55103         0.034636     -0.009719     -0.054186
      3.45107      3.16469     16.48331        -0.017217     -0.002296      0.025379
      0.60483      4.33178     17.53122        -0.041598     -0.008881     -0.042755
      0.50197      1.79952     17.61147        -0.035072      0.014482     -0.021150
      2.84015      4.89828     19.23319         0.034070     -0.011357      0.033578
      2.73790      2.36600     19.31377         0.045072      0.007328      0.052408
     -0.10816      3.53406     20.36092         0.015933      0.005073     -0.016811
      1.26875      1.03664     21.29353        -0.037735      0.012637      0.062768
      2.39122      3.78409     21.38123         0.040243     -0.013018     -0.065460
      3.77021      1.28950     22.31019        -0.042961      0.003983      0.047348
      0.92585      2.44706     23.36724        -0.039207     -0.009525     -0.030493
     -1.09432      4.97091     23.43809        -0.009014      0.050397      0.237040
      3.16047      3.03603     25.05800         0.054893     -0.049324      0.114925
      3.00895      0.49620     25.14598         0.053761      0.042543      0.074920
      0.17630      1.63247     26.19360        -0.022671      0.020020     -0.007833
     -0.37044      4.22118     27.23548        -0.041061      0.024857      0.172213
      2.70931      1.91358     27.21211         0.012555     -0.040243      0.066846
      2.11386      4.30169     28.29110         0.052070     -0.008706      0.044401
      0.98349      0.68879     29.21761        -0.018794     -0.057732      0.090721
     -0.71948      3.24795     29.52620         0.013383      0.003035     -0.106290
     -0.29806      2.33268      8.24996        -0.002450     -0.018015      0.212053
     -0.13110      4.95635     10.96541         0.010604      0.048358      0.070092
     -0.01406      0.43076     14.21901        -0.091088      0.004047     -0.051243
      0.14989      3.09105     16.79517         0.059326      0.047459      0.008481
      3.19290      3.60685     20.04976        -0.056792     -0.046786     -0.025813
      0.46753      1.21107     22.62527         0.091255     -0.003840      0.028281
      3.47063      1.73850     25.87830         0.011259     -0.054367     -0.102760
     -1.15861      4.35914     28.59371        -0.014144      0.023171     -0.242048
      1.95442      0.44593      7.58988         0.001128     -0.017211      0.173430
      3.29899      1.19151     29.25103        -0.000782     -0.006535     -0.169921
      2.20541      3.69109      9.63491        -0.019956      0.049146     -0.052488
      4.00504      1.93151     11.49510         0.062190     -0.121983      0.044107
      0.64616      3.45308     13.64049        -0.065165      0.099792      0.154352
      2.46831      1.75949     15.50776        -0.009643      0.012570      0.010748
      4.28850      0.06609     17.37308         0.075575     -0.148036     -0.019574
      0.96493      1.57606     19.47136        -0.082779      0.161942      0.023167
      0.87599      4.94036     21.33471        -0.007028     -0.011017      0.005053
      2.69256      3.24700     23.20619         0.067683     -0.106136     -0.184703
     -0.66108      4.76013     25.34664        -0.085524      0.132642     -0.039925
      1.13543      3.00259     27.20719         0.040517     -0.069815      0.050205
 -----------------------------------------------------------------------------------
    total drift:                               -0.034280      0.014885      0.079952
```

The slab's point 2:

```
       N       E                     dE             d eps       ncg     rms          rms(c)
DAV:   1    -0.455202565245E+03   -0.45520E+03   -0.39393E+02 17376   0.268E+02    0.724E+00
DAV:   2    -0.471592818576E+03   -0.16390E+02   -0.16610E+02 21736   0.625E+01    0.249E+00
DAV:   3    -0.471969055401E+03   -0.37624E+00   -0.46883E+00 21912   0.162E+01    0.219E+00
DAV:   4    -0.471968708625E+03    0.34678E-03   -0.48596E-01 22272   0.454E+00    0.188E+00
DAV:   5    -0.471904582132E+03    0.64126E-01   -0.14771E-01 21584   0.374E+00    0.872E-01
DAV:   6    -0.471905171722E+03   -0.58959E-03   -0.11006E-01 21792   0.178E+00    0.545E-01
DAV:   7    -0.471905623335E+03   -0.45161E-03   -0.17877E-02 21832   0.125E+00    0.379E-01
DAV:   8    -0.471907395286E+03   -0.17720E-02   -0.10645E-02 21144   0.911E-01    0.212E-01
DAV:   9    -0.471907059709E+03    0.33558E-03   -0.30574E-03 21800   0.410E-01    0.153E-01
DAV:  10    -0.471907206149E+03   -0.14644E-03   -0.99519E-04 19536   0.403E-01    0.772E-02
DAV:  11    -0.471907153882E+03    0.52266E-04   -0.50642E-04 19088   0.255E-01    0.350E-02
DAV:  12    -0.471907198612E+03   -0.44730E-04   -0.24308E-04 16912   0.102E-01    0.193E-02
DAV:  13    -0.471907245773E+03   -0.47161E-04   -0.27560E-05 10256   0.787E-02    0.142E-02
DAV:  14    -0.471907307143E+03   -0.61369E-04   -0.13089E-05  8856   0.121E-01    0.857E-03
DAV:  15    -0.471907318173E+03   -0.11031E-04   -0.47554E-05 10720   0.652E-02
   1 F= -.47190732E+03 E0= -.47190732E+03  d E =-.355080E-20  mag=     0.0000

  FREE ENERGIE OF THE ION-ELECTRON SYSTEM (eV)
  ---------------------------------------------------
  free  energy   TOTEN  =      -471.90731817 eV

  energy  without entropy=     -471.90731817  energy(sigma->0) =     -471.90731817
```

The slab's point 3, which is its lowest:

```
       N       E                     dE             d eps       ncg     rms          rms(c)
DAV:   1    -0.467942072698E+03   -0.46794E+03   -0.11928E+02 19624   0.179E+02    0.381E+00
DAV:   2    -0.471816202243E+03   -0.38741E+01   -0.40244E+01 21304   0.257E+01    0.125E+00
DAV:   3    -0.471921509452E+03   -0.10531E+00   -0.12570E+00 21816   0.861E+00    0.107E+00
DAV:   4    -0.471925289870E+03   -0.37804E-02   -0.13040E-01 22024   0.251E+00    0.920E-01
DAV:   5    -0.471914449024E+03    0.10841E-01   -0.30678E-02 21496   0.160E+00    0.467E-01
DAV:   6    -0.471913569997E+03    0.87903E-03   -0.21967E-02 21520   0.103E+00    0.187E-01
DAV:   7    -0.471914533797E+03   -0.96380E-03   -0.62520E-03 21952   0.599E-01    0.131E-01
DAV:   8    -0.471914820786E+03   -0.28699E-03   -0.10478E-03 22072   0.358E-01    0.105E-01
DAV:   9    -0.471914682193E+03    0.13859E-03   -0.55706E-04 20696   0.312E-01    0.509E-02
DAV:  10    -0.471914710419E+03   -0.28226E-04   -0.89861E-05 12080   0.218E-01    0.157E-02
DAV:  11    -0.471914718634E+03   -0.82148E-05   -0.24096E-04 18840   0.132E-01    0.146E-02
DAV:  12    -0.471914725694E+03   -0.70603E-05   -0.10037E-05  8880   0.540E-02
   1 F= -.47191473E+03 E0= -.47191473E+03  d E =-.306740-104  mag=    -0.0000

  FREE ENERGIE OF THE ION-ELECTRON SYSTEM (eV)
  ---------------------------------------------------
  free  energy   TOTEN  =      -471.91472569 eV

  energy  without entropy=     -471.91472569  energy(sigma->0) =     -471.91472569

 POSITION                                       TOTAL-FORCE (eV/Angst)
 -----------------------------------------------------------------------------------
     -0.74053      3.48797      7.36341        -0.058787      0.050797      0.029598
      4.27177      0.99151      7.61551        -0.013185     -0.021147     -0.013793
      1.22281      2.41122      8.58098        -0.036754      0.017059     -0.015804
      0.63421      4.79882      9.63955        -0.010415      0.029009      0.031474
      3.69975      2.47326      9.62307         0.046934     -0.012781     -0.058446
      0.27832      0.01583     10.65660         0.005277     -0.000314      0.018235
      2.24350      1.14448     11.71396        -0.048085     -0.011975     -0.047962
      0.18286      3.66110     11.78598        -0.050904      0.022577     -0.066718
     -0.36384      1.72563     13.40568         0.026186     -0.047302     -0.189024
      2.41621      4.24953     13.47834         0.045772      0.009410      0.039919
      1.48352      0.35312     14.53361         0.042826     -0.008372     -0.034113
      0.95131      2.91384     15.46353        -0.038883      0.013151      0.071297
      3.98512      0.60609     15.55103         0.032011     -0.008319     -0.058670
      3.45107      3.16469     16.48331        -0.018817     -0.002582      0.021939
      0.60483      4.33178     17.53122        -0.041592     -0.007757     -0.046643
      0.50197      1.79952     17.61147        -0.034450      0.012320     -0.024930
      2.84015      4.89828     19.23319         0.035032     -0.013491      0.028253
      2.73790      2.36600     19.31377         0.043958      0.008793      0.047677
     -0.10816      3.53406     20.36092         0.017634      0.003991     -0.022638
      1.26875      1.03664     21.29353        -0.038513      0.013218      0.059756
      2.39122      3.78409     21.38123         0.039151     -0.012591     -0.069980
      3.77021      1.28950     22.31019        -0.038025      0.007851      0.033082
      0.92585      2.44706     23.36724        -0.044785     -0.006707     -0.036188
     -1.09432      4.97091     23.43809        -0.024559      0.039278      0.173361
      3.15849      3.03157     25.05829         0.053279     -0.022310      0.060589
      3.01135      0.49246     25.12527         0.044908      0.010707      0.051169
      0.17376      1.62055     26.18691        -0.003904      0.006622     -0.018582
     -0.35724      4.21876     27.21660        -0.031399      0.007504      0.063562
      2.70497      1.88985     27.20140         0.015234     -0.029283     -0.029058
      2.12100      4.27619     28.26240         0.034244     -0.020090      0.016787
      0.98337      0.63728     29.22993         0.012692      0.023417      0.014489
     -0.71049      3.19516     29.47071         0.050344     -0.039897     -0.019341
     -0.30202      2.36044      8.27258         0.016408     -0.018766      0.062006
     -0.12822      4.96249     10.97518         0.030691      0.075061      0.041797
     -0.01406      0.43076     14.21901        -0.085952      0.003740     -0.032744
      0.14989      3.09105     16.79517         0.058213      0.048036      0.016242
      3.19290      3.60685     20.04976        -0.058488     -0.046245     -0.018563
      0.46753      1.21107     22.62527         0.085687     -0.006522      0.034601
      3.47020      1.72876     25.86735        -0.029310     -0.080573     -0.048087
     -1.15370      4.32628     28.56844        -0.017892      0.026811     -0.073080
      1.95306      0.48387      7.62087         0.024835     -0.014619      0.027250
      3.29869      1.14788     29.21862        -0.013920      0.007402     -0.023429
      2.20588      3.70924      9.64454        -0.004097      0.008184     -0.021646
      4.00582      1.93190     11.50122         0.035179     -0.114406      0.035622
      0.64616      3.45308     13.64049        -0.058384      0.098577      0.160025
      2.46831      1.75949     15.50776        -0.010546      0.018607      0.004622
      4.28850      0.06609     17.37308         0.080992     -0.149983     -0.017387
      0.96493      1.57606     19.47136        -0.082039      0.159469      0.018970
      0.87599      4.94036     21.33471        -0.005603     -0.003356     -0.004279
      2.69256      3.24700     23.20619         0.062696     -0.112351     -0.184915
     -0.65506      4.75212     25.33667        -0.069051      0.146729      0.001472
      1.13502      2.98244     27.19765         0.028157     -0.056582      0.012227
 -----------------------------------------------------------------------------------
    total drift:                               -0.008952     -0.004711      0.012275

 magnetization (x)

# of ion       s       p       d       f       tot
--------------------------------------------------
    1       -0.000  -0.006  -0.000   0.000  -0.006
    2        0.000   0.007   0.000   0.000   0.007
    3        0.006   0.045   0.001   0.000   0.052
    4        0.005   0.049   0.001   0.000   0.056
    5       -0.001   0.012  -0.000   0.000   0.011
    6        0.005   0.049   0.001   0.000   0.055
    7       -0.003  -0.036  -0.000   0.000  -0.040
    8        0.001   0.004   0.001   0.000   0.005
    9       -0.000  -0.000  -0.000   0.000  -0.001
   10        0.003   0.038   0.001   0.000   0.042
   11       -0.006  -0.047  -0.001   0.000  -0.053
   12        0.001  -0.012   0.000   0.000  -0.011
   13        0.001  -0.013   0.000   0.000  -0.012
   14       -0.006  -0.047  -0.001   0.000  -0.054
   15        0.003   0.039   0.001   0.000   0.043
   16       -0.000   0.003  -0.000   0.000   0.002
   17        0.000  -0.003   0.000   0.000  -0.002
   18       -0.003  -0.039  -0.001   0.000  -0.043
   19        0.006   0.047   0.001   0.000   0.053
   20       -0.001   0.013  -0.000   0.000   0.012
   21       -0.001   0.012  -0.000   0.000   0.011
   22        0.006   0.047   0.001   0.000   0.054
   23       -0.003  -0.038  -0.001   0.000  -0.042
   24        0.000   0.000   0.000   0.000   0.001
   25       -0.001  -0.004  -0.000   0.000  -0.005
   26        0.003   0.037   0.000   0.000   0.041
   27       -0.005  -0.049  -0.001   0.000  -0.055
   28        0.001  -0.012   0.000   0.000  -0.011
   29       -0.005  -0.049  -0.001   0.000  -0.055
   30       -0.006  -0.045  -0.001   0.000  -0.052
   31       -0.000  -0.007  -0.000   0.000  -0.007
   32        0.000   0.006   0.000   0.000   0.006
   33       -0.000  -0.000   0.000   0.000  -0.001
   34        0.000   0.001   0.000   0.000   0.001
   35        0.000   0.000   0.000   0.000   0.000
   36        0.000   0.000   0.000   0.000   0.000
   37       -0.000  -0.000   0.000   0.000  -0.000
   38       -0.000  -0.000   0.000   0.000  -0.000
   39       -0.000  -0.001   0.000   0.000  -0.001
   40        0.000   0.000   0.000   0.000   0.001
   41        0.000   0.000   0.001   0.000   0.002
   42       -0.000  -0.000  -0.001   0.000  -0.002
   43       -0.003  -0.004   0.778  -0.000   0.770
   44        0.001   0.001  -0.806   0.000  -0.804
   45       -0.000  -0.001   0.802  -0.000   0.800
   46        0.003   0.004  -0.775   0.000  -0.768
   47       -0.000  -0.001   0.802  -0.000   0.800
   48        0.000   0.001  -0.802   0.000  -0.800
   49       -0.003  -0.004   0.775  -0.000   0.768
   50        0.000   0.001  -0.802   0.000  -0.800
   51       -0.001  -0.001   0.806  -0.000   0.804
   52        0.003   0.004  -0.778   0.000  -0.770
--------------------------------------------------
tot          0.000   0.000  -0.000   0.000  -0.000
```

The whole job in r²SCAN+rVV10+U, with the crystal's run, took 140 minutes on a machine with 16 CPU cores. For each point the relaxation's driver returned the following. Its force is the largest on a free atom, after the crystal's are taken off.

| Point | Energy (eV) | Work added back (eV) | Largest force (eV/Å) | Surface energy (J/m²) | Expected further fall (J/m²) | Electronic cycles |
| --- | --- | --- | --- | --- | --- | --- |
| 1 | −471.8951 | −0.0028 | 0.184 | 0.6530 | 0.0082 | 25 |
| 2 | −471.9073 | −0.0092 | 0.088 | 0.6469 | 0.0023 | 15 |
| 3 | −471.9147 | −0.0023 | 0.077 | 0.6467 | 0.0017 | 12 |

At the lowest point, γ = (E_slab + W − N e_crystal)/2A = (−471.9147 + (−0.0023) − 52 × (−9.11300))/(2 × 24.27) = 0.04036 eV/Å², or 0.647 J/m². PET-OMat gave 0.620. The largest force on a held atom is 0.23 eV/Å. The relaxation ends here, since a further step is expected to gain under 0.004 J/m².

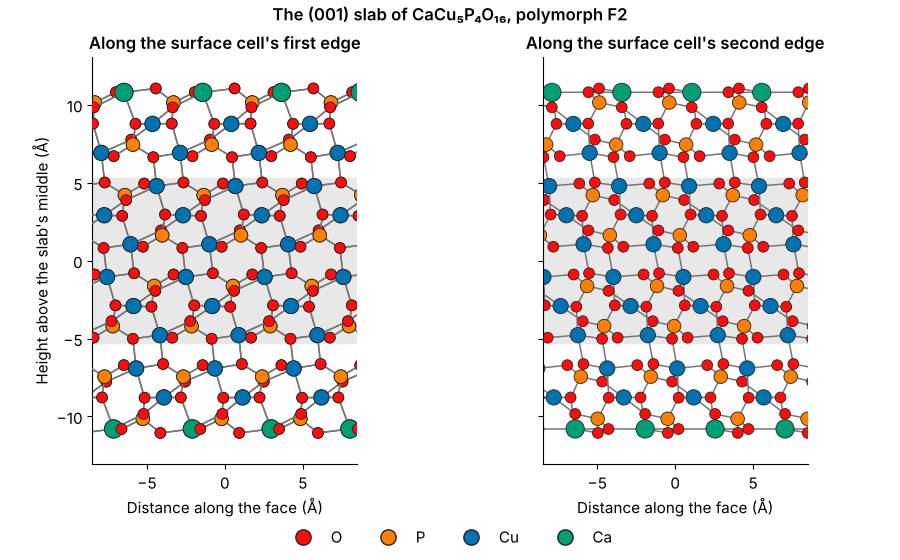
The (001) slab at its lowest point in DFT, seen edge on from two directions, with vacuum above and below. The grey band spans the atoms that were held where the crystal has them.

To test the thickness, the same cut is relaxed in PET-OMat with more repeats and a deeper skin of free atoms, in the cut's own symmetry. It returned:

| Atoms | Thickness (Å) | Energy (eV) | Crystal's energy per atom (eV) | γ (J/m²) |
| --- | --- | --- | --- | --- |
| 52 | 21.82 | −338.8109 | −6.551693 | 0.6197 |
| 104 | 45.86 | −679.5112 | −6.551693 | 0.6157 |
| 156 | 69.90 | −1020.3282 | −6.551693 | 0.5731 |

The last repeat changes γ about as much as the one before, or more, so this test hasn't settled. The freed atoms may be relaxing as they would in the crystal, and not because of the face.

To test the mesh, the first point is run again on 6×5×1, with the crystal on 6×5×1. The crystal's energy and then the slab's:

```
  FREE ENERGIE OF THE ION-ELECTRON SYSTEM (eV)
  ---------------------------------------------------
  free  energy   TOTEN  =      -473.87465935 eV

  energy  without entropy=     -473.87465935  energy(sigma->0) =     -473.87465935

  FREE ENERGIE OF THE ION-ELECTRON SYSTEM (eV)
  ---------------------------------------------------
  free  energy   TOTEN  =      -471.89551655 eV

  energy  without entropy=     -471.89551655  energy(sigma->0) =     -471.89551655
```

With −0.0023 eV of work added back, they give 0.6526 J/m² against 0.6530, a change of −0.0004.

Once relaxed it has O and Ca outermost. The atom that moved most is O 1, by 0.20 Å. The atoms are numbered in the order of VASP's output. In the table x and y lie in the face and z is the height above the slab's middle, all in Å. The move is from the atom's place in the crystal, and a positive outward move is away from the middle. Neighbours are counted out to the bonds' cutoffs.

| Atom | x | y | z | Move | Outward | Neighbours in the crystal, as cut and relaxed |
| --- | --- | --- | --- | --- | --- | --- |
| O 1 | −0.741 | 3.488 | −11.058 | 0.203 | +0.147 | 3, 2, 2 |
| O 2 | 4.272 | 0.992 | −10.806 | 0.160 | −0.079 | 4, 3, 3 |
| O 3 | 1.223 | 2.411 | −9.841 | 0.100 | +0.073 | 3, 3, 3 |
| O 4 | 0.634 | 4.799 | −8.782 | 0.057 | −0.009 | 3, 3, 3 |
| O 5 | 3.700 | 2.473 | −8.799 | 0.098 | +0.067 | 3, 3, 3 |
| O 6 | 0.278 | 0.016 | −7.765 | 0.034 | +0.016 | 3, 3, 3 |
| O 7 | 2.244 | 1.144 | −6.708 | 0.045 | +0.027 | 2, 2, 2 |
| O 8 | 0.183 | 3.661 | −6.636 | 0.017 | −0.008 | 3, 3, 3 |
| O 9 | −0.364 | 1.726 | −5.016 | held |  | 3, 3, 3 |
| O 10 | 2.416 | 4.250 | −4.943 | held |  | 2, 2, 2 |
| O 11 | 1.484 | 0.353 | −3.888 | held |  | 3, 3, 3 |
| O 12 | 0.951 | 2.914 | −2.958 | held |  | 3, 3, 3 |
| O 13 | 3.985 | 0.606 | −2.871 | held |  | 3, 3, 3 |
| O 14 | 3.451 | 3.165 | −1.938 | held |  | 3, 3, 3 |
| O 15 | 0.605 | 4.332 | −0.890 | held |  | 2, 2, 2 |
| O 16 | 0.502 | 1.800 | −0.810 | held |  | 3, 3, 3 |
| O 17 | 2.840 | 4.898 | 0.811 | held |  | 3, 3, 3 |
| O 18 | 2.738 | 2.366 | 0.892 | held |  | 2, 2, 2 |
| O 19 | −0.108 | 3.534 | 1.939 | held |  | 3, 3, 3 |
| O 20 | 1.269 | 1.037 | 2.872 | held |  | 3, 3, 3 |
| O 21 | 2.391 | 3.784 | 2.960 | held |  | 3, 3, 3 |
| O 22 | 3.770 | 1.290 | 3.888 | held |  | 3, 3, 3 |
| O 23 | 0.926 | 2.447 | 4.946 | held |  | 2, 2, 2 |
| O 24 | −1.094 | 4.971 | 5.016 | held |  | 3, 3, 3 |
| O 25 | 3.158 | 3.032 | 6.637 | 0.015 | −0.008 | 3, 3, 3 |
| O 26 | 3.011 | 0.492 | 6.704 | 0.040 | +0.024 | 2, 2, 2 |
| O 27 | 0.174 | 1.621 | 7.765 | 0.033 | +0.017 | 3, 3, 3 |
| O 28 | −0.357 | 4.219 | 8.795 | 0.095 | +0.064 | 3, 3, 3 |
| O 29 | 2.705 | 1.890 | 8.780 | 0.056 | −0.012 | 3, 3, 3 |
| O 30 | 2.121 | 4.276 | 9.841 | 0.097 | +0.073 | 3, 3, 3 |
| O 31 | 0.983 | 0.637 | 10.808 | 0.150 | −0.077 | 4, 3, 3 |
| O 32 | −0.710 | 3.195 | 11.049 | 0.188 | +0.137 | 3, 2, 2 |
| P 33 | −0.302 | 2.360 | −10.149 | 0.113 | +0.092 | 4, 4, 4 |
| P 34 | −0.128 | 4.962 | −7.447 | 0.030 | −0.001 | 4, 4, 4 |
| P 35 | −0.014 | 0.431 | −4.203 | held |  | 4, 4, 4 |
| P 36 | 0.150 | 3.091 | −1.627 | held |  | 4, 4, 4 |
| P 37 | 3.193 | 3.607 | 1.628 | held |  | 4, 4, 4 |
| P 38 | 0.468 | 1.211 | 4.204 | held |  | 4, 4, 4 |
| P 39 | 3.470 | 1.729 | 7.446 | 0.028 | −0.002 | 4, 4, 4 |
| P 40 | −1.154 | 4.326 | 10.147 | 0.108 | +0.090 | 4, 4, 4 |
| Ca 41 | 1.953 | 0.484 | −10.801 | 0.143 | −0.111 | 7, 5, 5 |
| Ca 42 | 3.299 | 1.148 | 10.797 | 0.142 | −0.115 | 7, 5, 5 |
| Cu 43 | 2.206 | 3.709 | −8.777 | 0.076 | +0.053 | 4, 4, 4 |
| Cu 44 | 4.006 | 1.932 | −6.920 | 0.064 | +0.044 | 5, 5, 5 |
| Cu 45 | 0.646 | 3.453 | −4.781 | held |  | 5, 5, 5 |
| Cu 46 | 2.468 | 1.759 | −2.914 | held |  | 4, 4, 4 |
| Cu 47 | 4.288 | 0.066 | −1.049 | held |  | 5, 5, 5 |
| Cu 48 | 0.965 | 1.576 | 1.050 | held |  | 5, 5, 5 |
| Cu 49 | 0.876 | 4.940 | 2.913 | held |  | 4, 4, 4 |
| Cu 50 | 2.693 | 3.247 | 4.784 | held |  | 5, 5, 5 |
| Cu 51 | −0.655 | 4.752 | 6.915 | 0.053 | +0.039 | 5, 5, 5 |
| Cu 52 | 1.135 | 2.982 | 8.776 | 0.075 | +0.052 | 4, 4, 4 |

These are the cut slab's bonds that have an atom within 2 Å of the outermost ones, with the same pairs of atoms after relaxing.

| Bond | Count | Mean and range as cut (Å) | Relaxed (Å) |
| --- | --- | --- | --- |
| Cu–O | 2 | 1.936 (1.94) | 1.944 (1.94) |
| Ca–O | 10 | 2.366 (2.25 to 2.56) | 2.324 (2.21 to 2.54) |
| P–O | 8 | 1.540 (1.52 to 1.56) | 1.544 (1.51 to 1.57) |

The surface stress f is the face's pull on the crystal along it. VASP printed these stresses for the slab's lowest point and then for the crystal, where a negative one is tension. x and y are those of the coordinates above, in which the surface cell's edges are (4.800, 0.000) and (−1.911, 5.055) Å.

```
  Direction    XX          YY          ZZ          XY          YZ          ZX
  in kB      -9.55634   -11.96529    -6.47447    -3.21871    -1.95861     2.75003

  Direction    XX          YY          ZZ          XY          YZ          ZX
  in kB      -9.45546   -12.97887    -8.79900     1.25439    -2.24948     4.11116
```

With the slab's cell of 894.0 Å³, and the 583.4 Å³ that its atoms fill in the crystal, f = −0.01 (σ_slab V_slab − σ_crystal V_crystal)/2A in N/m. So f_xx = −0.01 × (−9.556 × 894.0 − (−9.455) × 583.4)/(2 × 24.27) = 0.62 N/m, and likewise f_yy = 0.64 and f_xy = 0.74. Its principal values are −0.11 and 1.38 N/m. A positive value means that the face would shrink, and each is the mean of the slab's two sides.

At point 2, one step from the lowest, the slab's stress was:

```
  Direction    XX          YY          ZZ          XY          YZ          ZX
  in kB      -9.42541   -11.20540    -6.29526    -2.65015    -2.15010     3.19752
```

That step changes a principal value by at most 0.19 N/m.

At the starting geometry the slab's stress on the usual mesh, and then the slab's and the crystal's on the finer mesh, were:

```
  Direction    XX          YY          ZZ          XY          YZ          ZX
  in kB     -10.73699   -14.41575    -9.02224    -3.15354    -2.47599     1.97836

  Direction    XX          YY          ZZ          XY          YZ          ZX
  in kB      -9.18943   -12.88383    -7.57589    -3.41751    -2.48940     2.07982

  Direction    XX          YY          ZZ          XY          YZ          ZX
  in kB     -13.67178   -17.21844   -12.96017     1.29674    -2.23344     4.20344
```

There f_xx, f_yy and f_xy are 0.84, 1.10 and 0.73 N/m on the usual mesh, and 0.05, 0.30 and 0.79 on the finer. The largest change of a principal value is 0.84 N/m.

The error bar of this face's principal stresses, in N/m, is 0.185 for the last step and 0.845 for the mesh, which combine as √(0.185² + 0.845²) = 0.865. It leaves out the thickness and the held atoms.

By Tersoff and Hamann's rule, an STM's current follows the density of the states between the Fermi level and the bias, at the tip. The tip is set to follow the density that those states have on average 2.5 Å above the outermost atom, or 8 times their largest near 5 Å if that is more. From VASP's partial densities the program returned:

| States | Window on the slab's zero (eV) | Levels in it | Density followed (e/Å³) | Lowest and highest tip (Å) | Corrugation (Å) |
| --- | --- | --- | --- | --- | --- |
| filled | 0.14 to 0.65 | 48 | 1.47e−05 | −0.26 and 2.28 | at least 2.54 |
| empty | 3.14 to 3.65 | 100 | 2.38e−05 | 0.14 and 2.32 | at least 2.18 |

The tip is kept between −2.0 and 5 Å. An image that rests on few levels depends on the k-mesh. A crystal with a gap would have to be doped, or be a thin film on a conductor, to be imaged.

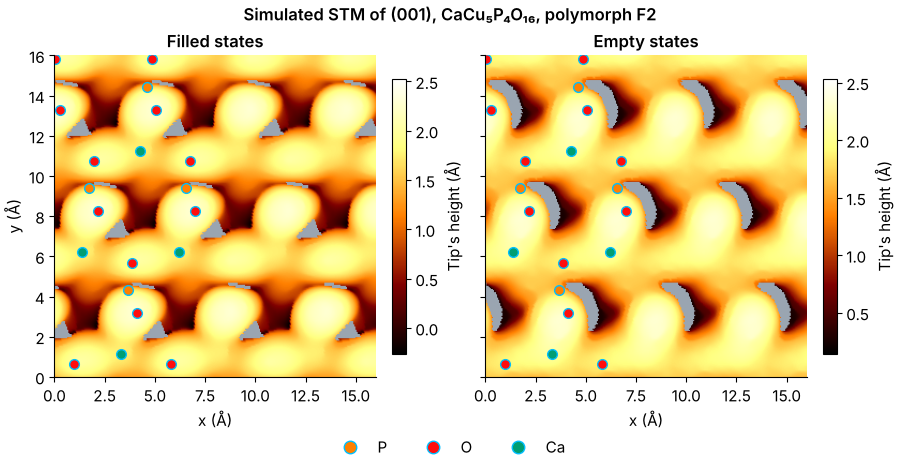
The (001) slab's upper side in a simulated constant-current STM, from its filled and empty states within 0.5 eV of the gap. Heights are from the outermost atom, and the atoms within 1.2 Å of that are marked in the left half. In the grey areas the tip came within 1.5 Å of an atom, or within 0.15 Å of its lowest allowed height, before it reached that current, and gaps of under about 1 Å between such areas are grey too.

### What the slabs give

| Face | DFT (J/m²) | PET-OMat (J/m²) | Ratio | 2γ in DFT (meV/Å²) |
| --- | --- | --- | --- | --- |
| (001) | 0.647 | 0.620 | 1.04 | 80.7 |

The errors of (001) in J/m² are 0.002 for further relaxation, 0.047 for the thickness and 0.000 for the mesh, which combine as √(0.002² + 0.047² + 0.000²) = 0.047. The error bars cover further relaxation, the thickness and the mesh. They don't cover any difference between the slab's and the crystal's filling of the orbitals or the functional's own error.

The least work that parts the crystal along (001) is that of making two faces, 2γ = 1.293 J/m². A real crack takes more.

### Other orderings of this polymorph

Each of these is ranked in the same way, and the faces below are calculated in DFT. Its indices refer to its own conventional cell, so they needn't name the same plane.

#### F2-2

It stands for 45% of the weight, and its P-1 cell has a = 4.786, b = 5.390 and c = 24.217 Å, α = 92.8°, β = 91.0° and γ = 110.8°. In PET-OMat its faces have (001) 0.598, (101) 0.714, (0 1 −3) 0.737, (100) 0.748, (1 0 −1) 0.868, (0 1 −2) 0.952, (011) 1.075, (1 −1 3) 1.081, (010) 1.181, (0 1 −1) 1.286 and (012) 1.358 J/m².

##### The (001) face of F2-2

The slab has 52 atoms in 1 repeat of the crystal, and as cut is 22.6 Å thick between its outermost atoms, with 15.0 Å of vacuum. Its surface cell is 4.786 by 5.390 Å at 110.8°, with an area of 24.10 Å², and its k-mesh is 4×4×1. The cut breaks 2 Cu–O bonds in each surface cell. For speed the projectors are applied in real space, here and in the crystal's run. Its two sides differ, so a dipole correction is applied, and the energy is the mean of the two. The 26 atoms nearest the middle are held.

The crystal itself is calculated first, in a cell with the same surface vectors and a 4×4×1 mesh, so that errors of the mesh cancel. VASP printed:

```
  FREE ENERGIE OF THE ION-ELECTRON SYSTEM (eV)
  ---------------------------------------------------
  free  energy   TOTEN  =      -473.78692745 eV

  energy  without entropy=     -473.78692745  energy(sigma->0) =     -473.78692745

 POSITION                                       TOTAL-FORCE (eV/Angst)
 -----------------------------------------------------------------------------------
     -0.12437      3.51998     10.30757         0.015106     -0.009108      0.038119
      2.12820      3.23571      9.26638        -0.021679      0.024853      0.027872
      3.76133     -0.38080     11.33814        -0.062322     -0.034642     -0.058253
      1.44901      3.31762      4.94823        -0.000430      0.089125     -0.057821
      2.17503      2.06739      2.04440        -0.001031      0.005383     -0.013171
      1.80675      4.68475      2.92809        -0.099964      0.031652      0.136738
     -0.83797      4.37556      7.32722        -0.021922     -0.045931     -0.017956
      0.15715      1.10371      0.86205         0.024701      0.000065      0.041237
      0.43527      0.91963      9.25221         0.073790     -0.023829     -0.085196
      3.45792      0.70323      5.24394        -0.034606      0.002817     -0.066559
      2.76119      0.87532      8.22393        -0.068630      0.003417     -0.022969
      0.73606      1.80374      6.96329         0.004980     -0.057032      0.003135
      1.69826      2.11809     11.42966        -0.021059      0.059180     -0.078924
     -0.47936      4.77969      4.06053         0.005329     -0.010123      0.013633
      0.24598      3.52764      1.15438        -0.005021     -0.079342      0.061951
     -0.11035      2.15345      3.17389         0.069069      0.009621     -0.098767
      0.44726     -0.49518     22.05078         0.065135     -0.005060      0.026200
      2.77155     -0.54245     21.01940        -0.068516      0.029771      0.097419
      2.12852      1.04354     22.94312         0.020212      0.046745      0.017231
      2.02236      0.23537     17.26542        -0.036131      0.063553     -0.062295
      1.11565      3.81568     14.14905         0.000492      0.005628     -0.023067
      2.47354      1.32875     15.10371        -0.064757      0.036691      0.103163
     -0.55191      0.76101     18.93531         0.058580      0.036728      0.058327
     -0.83948      2.64553     13.11108         0.048455      0.020883      0.051437
     -0.83776      2.17940     21.00857         0.025141     -0.021392     -0.030291
      2.13191      2.76847     17.15887        -0.048255     -0.018017     -0.048118
      1.41500      1.89808     19.96489        -0.015448      0.009908     -0.035814
     -0.41159      3.29879     18.84577         0.032646     -0.057697      0.072869
      0.55931      3.61688     23.30948        -0.024789      0.052337      0.005246
      0.17899      1.59614     16.12113        -0.000619     -0.004600      0.026693
      1.18972      0.14092     13.00743         0.029438     -0.063177      0.059042
     -1.17782      4.08207     15.16868         0.059721     -0.031524     -0.098905
      1.02793      4.66276      4.27889         0.129670      0.041214      0.000488
      1.25604      0.72288      7.93813        -0.005962      0.087730      0.098784
      0.66768      2.18366      1.82413        -0.111157     -0.057357     -0.006128
      1.38530      3.41219     10.60865        -0.011248      0.094191      0.001155
      1.67901      1.51913     16.43800         0.051043      0.004331      0.009270
     -0.09486      2.00469     19.66608        -0.000613     -0.091876     -0.009540
     -0.38457      3.89315     13.83373        -0.056213     -0.006828     -0.017945
      1.95268     -0.34167     22.33443         0.008665     -0.083294     -0.112057
      1.63517      3.97937      7.17411        -0.013133      0.026759      0.033922
     -0.34366      1.43936     23.10134         0.008593     -0.026257     -0.036257
      3.30164      0.05944      1.05528        -0.038587      0.149707      0.013006
      3.24109      3.42014      3.06026        -0.000247     -0.016441     -0.025426
      0.30466      1.75523      5.04866         0.059198     -0.140543      0.027792
     -1.06636      2.16856      9.28709        -0.008207      0.003486     -0.014884
      0.74270      0.38693     11.13085         0.074608     -0.145660     -0.010565
      2.15677      1.88574     13.28828        -0.078022      0.109894      0.012911
      3.99971      0.18683     15.13610         0.006314     -0.007233     -0.013467
      2.46972     -0.01017     19.14171        -0.083034      0.129949     -0.016102
     -0.86279      3.52611     16.98512         0.075198     -0.095853     -0.001876
      2.35667      3.24702     20.98844         0.055521     -0.042797      0.024712
 -----------------------------------------------------------------------------------
    total drift:                                0.081342     -0.061388      0.022847
```

Its 52 atoms have −473.7869 eV, or −9.11129 eV each, and its largest force is 0.172 eV/Å. Those leftover forces are taken off the slab's, and the work that they do is added back to its energy, so that only the face moves the atoms.

The slab's point 1:

```
       N       E                     dE             d eps       ncg     rms          rms(c)
DAV:   1    -0.471695679461E+03   -0.47170E+03   -0.14401E+01 21384   0.988E+01    0.573E+00
DAV:   2    -0.471519196412E+03    0.17648E+00   -0.33105E+00 20072   0.445E+01    0.406E+00
DAV:   3    -0.471439592679E+03    0.79604E-01   -0.80242E-01 21712   0.240E+01    0.318E+00
DAV:   4    -0.471425123136E+03    0.14470E-01   -0.24661E-01 21880   0.752E+00    0.219E+00
DAV:   5    -0.471415871312E+03    0.92518E-02   -0.16366E-01 22328   0.789E+00    0.877E-01
DAV:   6    -0.471418919029E+03   -0.30477E-02   -0.10625E-01 21064   0.597E+00    0.620E-01
DAV:   7    -0.471418166648E+03    0.75238E-03   -0.19748E-02 21752   0.224E+00    0.389E-01
DAV:   8    -0.471417095119E+03    0.10715E-02   -0.54126E-03 18064   0.171E+00    0.183E-01
DAV:   9    -0.471416852358E+03    0.24276E-03   -0.34640E-03 21664   0.752E-01    0.120E-01
DAV:  10    -0.471416851047E+03    0.13114E-05   -0.11308E-03 21848   0.890E-01    0.793E-02
DAV:  11    -0.471417059417E+03   -0.20837E-03   -0.60334E-04 20008   0.120E+00    0.496E-02
DAV:  12    -0.471417256688E+03   -0.19727E-03   -0.10983E-03 21056   0.545E-01    0.411E-02
DAV:  13    -0.471417439050E+03   -0.18236E-03   -0.52241E-04 20160   0.322E-01    0.326E-02
DAV:  14    -0.471417639914E+03   -0.20086E-03   -0.88582E-05 13352   0.415E-01    0.235E-02
DAV:  15    -0.471417769711E+03   -0.12980E-03   -0.10975E-04 12048   0.438E-01    0.155E-02
DAV:  16    -0.471417876663E+03   -0.10695E-03   -0.42851E-04 18176   0.249E-01    0.126E-02
DAV:  17    -0.471417892655E+03   -0.15992E-04   -0.12782E-04 14328   0.137E-01    0.117E-02
DAV:  18    -0.471417891851E+03    0.80386E-06   -0.66821E-06  8952   0.683E-02
   1 F= -.47141789E+03 E0= -.47141789E+03  d E =-.585919E-30  mag=     8.0000

  FREE ENERGIE OF THE ION-ELECTRON SYSTEM (eV)
  ---------------------------------------------------
  free  energy   TOTEN  =      -471.41789185 eV

  energy  without entropy=     -471.41789185  energy(sigma->0) =     -471.41789185

 dipolmoment           0.000000      0.000000     -0.018354 electrons x Angstroem

 POSITION                                       TOTAL-FORCE (eV/Angst)
 -----------------------------------------------------------------------------------
      1.16534      0.31429      7.42508        -0.008690     -0.068385      0.287712
     -1.07932      2.86979      7.32064         0.073504     -0.034258      0.275499
      1.06266      3.78023      8.37524        -0.136327     -0.001308     -0.047062
      2.51155      1.25120      9.56983        -0.036538      0.123772      0.074525
     -1.15795      4.02990      9.54945         0.005813      0.048382     -0.143265
      0.20623      1.53638     10.57022         0.032083     -0.030659     -0.035757
      2.16421      2.72493     11.59336        -0.035802     -0.005159     -0.071053
      2.03266      0.18984     11.75031        -0.028840      0.088879     -0.162252
     -0.41159      3.29879     13.34835        -0.028094     -0.089167     -0.289238
      4.23359      0.76101     13.43788         0.040376      0.030323      0.036795
      1.41500      1.89808     14.46746         0.022907     -0.008911     -0.064731
      3.94774      2.17940     15.51114         0.026447     -0.031201     -0.009440
      0.85333      4.49450     15.52197        -0.068647      0.046040      0.111033
     -1.47096      4.54177     16.55335         0.067275     -0.007123      0.028890
      2.12852      1.04354     17.44569         0.020712      0.045910      0.018675
      0.55931      3.61688     17.81205        -0.037685      0.049667      0.006939
      2.61691      4.71462     19.53616         0.019977      0.003275      0.034111
     -0.16155      2.10160     19.82849        -0.007362     -0.100279      0.050748
      1.76750      0.64135     20.71851         0.005273     -0.004002     -0.010627
      1.39922      3.25871     21.60220        -0.130460      0.068078      0.165469
      4.26762      0.72741     21.84800         0.068552      0.002469     -0.094035
     -0.88689      3.35365     22.73464        -0.016555      0.007167      0.048725
      1.04148      1.89157     23.62234         0.021959      0.175220      0.247073
      1.13217      4.31414     23.91805        -0.004368      0.030751      0.025635
      0.31968      0.40200     25.64066         0.063745     -0.112692      0.193861
      3.55206      2.98258     26.10505        -0.023045     -0.042184      0.074915
      0.43019      4.59150     26.93141        -0.098031      0.001234      0.088929
      2.87338      4.61315     27.95804        -0.000747     -0.088952     -0.007167
      1.71189      1.86695     28.12118         0.018318     -0.067156      0.227141
     -0.48669      2.13261     29.26495         0.112509      0.018392      0.082864
      1.65826      2.98533     30.37013        -0.049709      0.043054     -0.375127
      1.25710      0.51423     30.23407         0.103842      0.003571     -0.228745
     -0.45551      4.00639      8.12970        -0.080158      0.046221     -0.052167
      1.70647      1.46140     10.89445         0.054160     -0.043616     -0.005338
     -0.09486      2.00469     14.16865        -0.027442     -0.033849     -0.058528
      0.03446      4.69528     16.83700         0.016737     -0.088692     -0.119887
      0.26015      0.75762     20.49824        -0.104494     -0.050193     -0.007708
      0.62040      3.23672     22.95300         0.210272     -0.083253      0.105680
     -1.07696      4.39815     26.66022        -0.016344      0.145565     -0.089299
      1.03452      1.86760     29.52990        -0.003371      0.073657      0.028754
     -0.34366      1.43936     17.60391         0.008777     -0.028850     -0.043188
      1.22145      2.57511     25.93951        -0.019580      0.040372     -0.135953
      2.12684      1.90941      7.73855         0.142407      0.038229      0.189374
      4.00973      0.10508      9.54603        -0.004614      0.015850      0.012528
     -0.82918      3.48921     11.42186         0.056416     -0.091992      0.067968
      0.55150      5.02678     13.64428        -0.129027      0.055080     -0.072187
      2.35667      3.24702     15.49101         0.046524     -0.025877      0.024611
      0.97589      3.67034     19.72939        -0.014770      0.141089      0.019873
      2.83356      1.99409     21.73437        -0.026575     -0.007926     -0.043746
     -0.10287      0.32918     23.72277         0.076918     -0.075568     -0.045032
      3.31862      0.83205     28.07183        -0.002825      0.036984     -0.113705
      3.20378      3.95920     29.88727        -0.175402     -0.157979     -0.203090
 -----------------------------------------------------------------------------------
    total drift:                                0.029536      0.013090     -0.077414
```

The slab's point 2:

```
       N       E                     dE             d eps       ncg     rms          rms(c)
DAV:   1    -0.321637447172E+03   -0.32164E+03   -0.25752E+03 17632   0.102E+03    0.253E+01
DAV:   2    -0.466592617439E+03   -0.14496E+03   -0.15138E+03 21712   0.184E+02    0.787E+00
DAV:   3    -0.471694601881E+03   -0.51020E+01   -0.59967E+01 21672   0.551E+01    0.642E+00
DAV:   4    -0.471853768738E+03   -0.15917E+00   -0.38296E+00 21856   0.156E+01    0.526E+00
DAV:   5    -0.471516812858E+03    0.33696E+00   -0.88054E-01 22120   0.113E+01    0.290E+00
DAV:   6    -0.471455956947E+03    0.60856E-01   -0.62293E-01 22064   0.604E+00    0.142E+00
DAV:   7    -0.471459262513E+03   -0.33056E-02   -0.20033E-01 22200   0.452E+00    0.545E-01
DAV:   8    -0.471467841934E+03   -0.85794E-02   -0.57510E-02 21632   0.264E+00    0.463E-01
DAV:   9    -0.471469060163E+03   -0.12182E-02   -0.10295E-02 21552   0.230E+00    0.292E-01
DAV:  10    -0.471469972652E+03   -0.91249E-03   -0.43738E-03 21920   0.936E-01    0.130E-01
DAV:  11    -0.471470339524E+03   -0.36687E-03   -0.29116E-03 21064   0.908E-01    0.757E-02
DAV:  12    -0.471470658782E+03   -0.31926E-03   -0.66542E-04 21056   0.461E-01    0.566E-02
DAV:  13    -0.471470824571E+03   -0.16579E-03   -0.27996E-04 19456   0.246E-01    0.449E-02
DAV:  14    -0.471471195169E+03   -0.37060E-03   -0.85872E-05 11112   0.396E-01    0.259E-02
DAV:  15    -0.471471546799E+03   -0.35163E-03   -0.47052E-04 16536   0.343E-01    0.192E-02
DAV:  16    -0.471471688707E+03   -0.14191E-03   -0.30036E-04 18088   0.145E-01    0.158E-02
DAV:  17    -0.471471840093E+03   -0.15139E-03   -0.11238E-05  9104   0.103E-01    0.131E-02
DAV:  18    -0.471472079932E+03   -0.23984E-03   -0.15569E-05  9464   0.968E-02    0.859E-03
DAV:  19    -0.471472202009E+03   -0.12208E-03   -0.58496E-05 11384   0.720E-02    0.710E-03
DAV:  20    -0.471472250112E+03   -0.48103E-04   -0.41569E-05 10952   0.505E-02    0.589E-03
DAV:  21    -0.471472299922E+03   -0.49810E-04   -0.13572E-05  9336   0.492E-02    0.460E-03
DAV:  22    -0.471472330024E+03   -0.30103E-04   -0.77809E-06  9040   0.533E-02    0.332E-03
DAV:  23    -0.471472341714E+03   -0.11690E-04   -0.33877E-05 10616   0.368E-02
   1 F= -.47147234E+03 E0= -.47147234E+03  d E =-.137731E-27  mag=     8.0000

  FREE ENERGIE OF THE ION-ELECTRON SYSTEM (eV)
  ---------------------------------------------------
  free  energy   TOTEN  =      -471.47234171 eV

  energy  without entropy=     -471.47234171  energy(sigma->0) =     -471.47234171

 dipolmoment           0.000000      0.000000      0.021593 electrons x Angstroem
```

The slab's point 3:

```
       N       E                     dE             d eps       ncg     rms          rms(c)
DAV:   1    -0.382617494806E+03   -0.38262E+03   -0.15020E+03 14872   0.784E+02    0.211E+01
DAV:   2    -0.468525960160E+03   -0.85908E+02   -0.90528E+02 21672   0.140E+02    0.597E+00
DAV:   3    -0.471472363040E+03   -0.29464E+01   -0.34914E+01 21128   0.469E+01    0.451E+00
DAV:   4    -0.471622393042E+03   -0.15003E+00   -0.22395E+00 21864   0.162E+01    0.350E+00
DAV:   5    -0.471554595759E+03    0.67797E-01   -0.35833E-01 22144   0.781E+00    0.238E+00
DAV:   6    -0.471487742212E+03    0.66854E-01   -0.19690E-01 21944   0.867E+00    0.856E-01
DAV:   7    -0.471510055357E+03   -0.22313E-01   -0.25178E-01 22008   0.524E+00    0.471E-01
DAV:   8    -0.471514786331E+03   -0.47310E-02   -0.42615E-02 21072   0.251E+00    0.367E-01
DAV:   9    -0.471515362109E+03   -0.57578E-03   -0.61181E-03 22120   0.153E+00    0.241E-01
DAV:  10    -0.471515201839E+03    0.16027E-03   -0.22086E-03 20752   0.164E+00    0.129E-01
DAV:  11    -0.471514931644E+03    0.27020E-03   -0.20322E-03 20920   0.135E+00    0.531E-02
DAV:  12    -0.471515078904E+03   -0.14726E-03   -0.22842E-03 21824   0.101E+00    0.587E-02
DAV:  13    -0.471515261476E+03   -0.18257E-03   -0.18160E-03 18904   0.483E-01    0.471E-02
DAV:  14    -0.471515288083E+03   -0.26607E-04   -0.22342E-04 15368   0.135E-01    0.451E-02
DAV:  15    -0.471515290206E+03   -0.21230E-05   -0.36766E-05 10608   0.704E-02
   1 F= -.47151529E+03 E0= -.47151529E+03  d E =-.719140E-27  mag=     8.0000

  FREE ENERGIE OF THE ION-ELECTRON SYSTEM (eV)
  ---------------------------------------------------
  free  energy   TOTEN  =      -471.51529021 eV

  energy  without entropy=     -471.51529021  energy(sigma->0) =     -471.51529021

 dipolmoment           0.000000      0.000000      0.000051 electrons x Angstroem
```

The slab's point 4:

```
       N       E                     dE             d eps       ncg     rms          rms(c)
DAV:   1    -0.278717218348E+03   -0.27872E+03   -0.38999E+03 16120   0.102E+03    0.586E+01
DAV:   2    -0.545914350118E+03   -0.26720E+03   -0.22360E+03 21792   0.506E+02    0.713E+01
DAV:   3    -0.557918724138E+03   -0.12004E+02   -0.52558E+02 21544   0.337E+02    0.966E+01
DAV:   4    -0.488973988026E+03    0.68945E+02   -0.32594E+02 21696   0.152E+02    0.304E+01
DAV:   5    -0.478849401258E+03    0.10125E+02   -0.28796E+01 21200   0.113E+02    0.224E+01
DAV:   6    -0.475403216341E+03    0.34462E+01   -0.74079E+00 21832   0.630E+01    0.171E+01
DAV:   7    -0.474357336806E+03    0.10459E+01   -0.24137E+00 21720   0.364E+01    0.147E+01
DAV:   8    -0.472922738182E+03    0.14346E+01   -0.18745E+00 21832   0.387E+01    0.115E+01
DAV:   9    -0.471395082375E+03    0.15277E+01   -0.22492E+00 21784   0.478E+01    0.794E+00
DAV:  10    -0.471135059241E+03    0.26002E+00   -0.94958E-01 22048   0.180E+01    0.595E+00
DAV:  11    -0.471312522028E+03   -0.17746E+00   -0.14878E-01 19680   0.145E+01    0.597E+00
DAV:  12    -0.471206774371E+03    0.10575E+00   -0.15708E-01 21320   0.156E+01    0.468E+00
DAV:  13    -0.471296073480E+03   -0.89299E-01   -0.36481E-01 21608   0.177E+01    0.319E+00
DAV:  14    -0.471319220043E+03   -0.23147E-01   -0.13320E-01 21600   0.572E+00    0.290E+00
DAV:  15    -0.471391099965E+03   -0.71880E-01   -0.10114E-01 21960   0.116E+01    0.178E+00
DAV:  16    -0.471430366176E+03   -0.39266E-01   -0.15887E-01 21752   0.700E+00    0.132E+00
DAV:  17    -0.471435388078E+03   -0.50219E-02   -0.42056E-02 20560   0.226E+00    0.121E+00
DAV:  18    -0.471450168599E+03   -0.14781E-01   -0.13599E-02 21704   0.458E+00    0.895E-01
DAV:  19    -0.471455570386E+03   -0.54018E-02   -0.25369E-02 21864   0.526E+00    0.578E-01
DAV:  20    -0.471456071371E+03   -0.50099E-03   -0.19824E-02 21664   0.195E+00    0.456E-01
DAV:  21    -0.471455983211E+03    0.88160E-04   -0.19877E-03 21688   0.778E-01    0.399E-01
DAV:  22    -0.471455242448E+03    0.74076E-03   -0.23128E-03 21104   0.279E+00    0.227E-01
DAV:  23    -0.471454985621E+03    0.25683E-03   -0.59747E-03 21744   0.195E+00    0.164E-01
DAV:  24    -0.471454820220E+03    0.16540E-03   -0.17641E-03 20728   0.603E-01    0.161E-01
DAV:  25    -0.471454422429E+03    0.39779E-03   -0.14461E-04 16448   0.434E-01    0.142E-01
DAV:  26    -0.471453234341E+03    0.11881E-02   -0.11903E-03 20904   0.162E+00    0.128E-01
DAV:  27    -0.471453036476E+03    0.19786E-03   -0.11975E-03 20896   0.504E-01    0.122E-01
DAV:  28    -0.471452789216E+03    0.24726E-03   -0.21473E-04 15520   0.518E-01    0.987E-02
DAV:  29    -0.471452139733E+03    0.64948E-03   -0.27624E-04 17312   0.128E+00    0.685E-02
DAV:  30    -0.471451688549E+03    0.45118E-03   -0.87546E-04 20000   0.117E+00    0.580E-02
DAV:  31    -0.471451561663E+03    0.12689E-03   -0.10436E-03 20088   0.417E-01    0.558E-02
DAV:  32    -0.471451442401E+03    0.11926E-03   -0.15961E-04 16752   0.276E-01    0.501E-02
DAV:  33    -0.471451234407E+03    0.20799E-03   -0.15314E-05  9256   0.425E-01    0.416E-02
DAV:  34    -0.471450921530E+03    0.31288E-03   -0.10070E-04 13576   0.806E-01    0.390E-02
DAV:  35    -0.471450741859E+03    0.17967E-03   -0.11889E-04 13024   0.480E-01    0.361E-02
DAV:  36    -0.471450703498E+03    0.38361E-04   -0.31753E-04 16496   0.210E-01    0.350E-02
DAV:  37    -0.471450718355E+03   -0.14856E-04   -0.97396E-05 12992   0.123E-01
   1 F= -.47145072E+03 E0= -.47145072E+03  d E =-.184069E-17  mag=     8.0008

  FREE ENERGIE OF THE ION-ELECTRON SYSTEM (eV)
  ---------------------------------------------------
  free  energy   TOTEN  =      -471.45071835 eV

  energy  without entropy=     -471.45071835  energy(sigma->0) =     -471.45071835

 dipolmoment           0.000000      0.000000      0.064573 electrons x Angstroem
```

The slab's point 5:

```
       N       E                     dE             d eps       ncg     rms          rms(c)
DAV:   1    -0.293524228909E+03   -0.29352E+03   -0.37552E+03 15640   0.993E+02    0.581E+01
DAV:   2    -0.557974533706E+03   -0.26445E+03   -0.21541E+03 22040   0.521E+02    0.707E+01
DAV:   3    -0.618422543617E+03   -0.60448E+02   -0.70762E+02 21520   0.352E+02    0.120E+02
DAV:   4    -0.490064688332E+03    0.12836E+03   -0.38014E+02 21624   0.149E+02    0.298E+01
DAV:   5    -0.480126851017E+03    0.99378E+01   -0.25876E+01 20896   0.108E+02    0.225E+01
DAV:   6    -0.475768710396E+03    0.43581E+01   -0.80363E+00 21632   0.672E+01    0.170E+01
DAV:   7    -0.474794529238E+03    0.97418E+00   -0.25695E+00 21888   0.338E+01    0.147E+01
DAV:   8    -0.473243943003E+03    0.15506E+01   -0.19230E+00 21264   0.382E+01    0.118E+01
DAV:   9    -0.471903244775E+03    0.13407E+01   -0.21151E+00 21664   0.436E+01    0.949E+00
DAV:  10    -0.471226267463E+03    0.67698E+00   -0.10257E+00 22112   0.240E+01    0.638E+00
DAV:  11    -0.471291597018E+03   -0.65330E-01   -0.23624E-01 20464   0.112E+01    0.595E+00
DAV:  12    -0.471289215792E+03    0.23812E-02   -0.37715E-01 21352   0.196E+01    0.408E+00
DAV:  13    -0.471397874708E+03   -0.10866E+00   -0.23897E-01 21360   0.885E+00    0.375E+00
DAV:  14    -0.471493664163E+03   -0.95789E-01   -0.55546E-02 21920   0.906E+00    0.282E+00
DAV:  15    -0.471576968884E+03   -0.83305E-01   -0.13397E-01 21536   0.136E+01    0.189E+00
DAV:  16    -0.471573230523E+03    0.37384E-02   -0.12430E-01 22008   0.825E+00    0.117E+00
DAV:  17    -0.471559637433E+03    0.13593E-01   -0.80187E-02 21632   0.963E+00    0.756E-01
DAV:  18    -0.471553449218E+03    0.61882E-02   -0.28467E-02 21960   0.332E+00    0.599E-01
DAV:  19    -0.471544131795E+03    0.93174E-02   -0.10902E-02 21568   0.356E+00    0.442E-01
DAV:  20    -0.471532759638E+03    0.11372E-01   -0.87150E-03 21472   0.598E+00    0.284E-01
DAV:  21    -0.471530380414E+03    0.23792E-02   -0.22703E-02 21664   0.292E+00    0.231E-01
DAV:  22    -0.471530517367E+03   -0.13695E-03   -0.98811E-03 21376   0.143E+00    0.197E-01
DAV:  23    -0.471529688664E+03    0.82870E-03   -0.13795E-03 21216   0.575E-01    0.167E-01
DAV:  24    -0.471526038032E+03    0.36506E-02   -0.17687E-03 20480   0.202E+00    0.144E-01
DAV:  25    -0.471524686737E+03    0.13513E-02   -0.20671E-03 20976   0.130E+00    0.134E-01
DAV:  26    -0.471523715553E+03    0.97118E-03   -0.12507E-03 19624   0.123E+00    0.977E-02
DAV:  27    -0.471522029851E+03    0.16857E-02   -0.57759E-04 19832   0.256E+00    0.656E-02
DAV:  28    -0.471521563204E+03    0.46665E-03   -0.31266E-03 20752   0.126E+00    0.683E-02
DAV:  29    -0.471521453410E+03    0.10979E-03   -0.20078E-03 19912   0.540E-01    0.697E-02
DAV:  30    -0.471521410601E+03    0.42809E-04   -0.40108E-04 17296   0.221E-01    0.681E-02
DAV:  31    -0.471521362493E+03    0.48108E-04   -0.45395E-05 10936   0.112E-01    0.659E-02
DAV:  32    -0.471520889028E+03    0.47346E-03   -0.29604E-05 10864   0.717E-01    0.616E-02
DAV:  33    -0.471519951209E+03    0.93782E-03   -0.17378E-04 15144   0.140E+00    0.632E-02
DAV:  34    -0.471519866715E+03    0.84495E-04   -0.70573E-04 19296   0.375E-01    0.670E-02
DAV:  35    -0.471519864181E+03    0.25335E-05   -0.98745E-05 13792   0.911E-02
   1 F= -.47151986E+03 E0= -.47151986E+03  d E =-.470378E-16  mag=     7.9998

  FREE ENERGIE OF THE ION-ELECTRON SYSTEM (eV)
  ---------------------------------------------------
  free  energy   TOTEN  =      -471.51986418 eV

  energy  without entropy=     -471.51986418  energy(sigma->0) =     -471.51986418

 dipolmoment           0.000000      0.000000      0.076800 electrons x Angstroem
```

The slab's point 6, which is its lowest:

```
       N       E                     dE             d eps       ncg     rms          rms(c)
DAV:   1    -0.440016321070E+03   -0.44002E+03   -0.56950E+02 17968   0.602E+02    0.119E+01
DAV:   2    -0.470528567198E+03   -0.30512E+02   -0.32065E+02 21424   0.728E+01    0.340E+00
DAV:   3    -0.471493738302E+03   -0.96517E+00   -0.11675E+01 21528   0.278E+01    0.265E+00
DAV:   4    -0.471558725308E+03   -0.64987E-01   -0.94262E-01 22288   0.729E+00    0.223E+00
DAV:   5    -0.471500701944E+03    0.58023E-01   -0.13164E-01 22000   0.504E+00    0.120E+00
DAV:   6    -0.471486401850E+03    0.14300E-01   -0.10899E-01 21872   0.434E+00    0.445E-01
DAV:   7    -0.471493054539E+03   -0.66527E-02   -0.62493E-02 22096   0.250E+00    0.266E-01
DAV:   8    -0.471494473070E+03   -0.14185E-02   -0.10252E-02 21520   0.121E+00    0.220E-01
DAV:   9    -0.471494528425E+03   -0.55354E-04   -0.19952E-03 21672   0.830E-01    0.126E-01
DAV:  10    -0.471494831739E+03   -0.30331E-03   -0.10933E-03 21640   0.991E-01    0.478E-02
DAV:  11    -0.471495004452E+03   -0.17271E-03   -0.13690E-03 21360   0.575E-01    0.367E-02
DAV:  12    -0.471495088820E+03   -0.84368E-04   -0.43310E-04 17608   0.232E-01    0.318E-02
DAV:  13    -0.471495160389E+03   -0.71569E-04   -0.18619E-05  9568   0.227E-01    0.254E-02
DAV:  14    -0.471495262267E+03   -0.10188E-03   -0.23052E-05  9584   0.512E-01    0.133E-02
DAV:  15    -0.471495338315E+03   -0.76048E-04   -0.26113E-04 16160   0.134E-01    0.111E-02
DAV:  16    -0.471495371425E+03   -0.33110E-04   -0.70346E-05 11232   0.886E-02    0.967E-03
DAV:  17    -0.471495419476E+03   -0.48051E-04   -0.59716E-06  8928   0.954E-02    0.778E-03
DAV:  18    -0.471495474355E+03   -0.54879E-04   -0.64717E-06  8952   0.735E-02    0.534E-03
DAV:  19    -0.471495497792E+03   -0.23437E-04   -0.14387E-05 10040   0.898E-02    0.380E-03
DAV:  20    -0.471495502930E+03   -0.51378E-05   -0.15325E-05  9384   0.407E-02
   1 F= -.47149550E+03 E0= -.47149550E+03  d E =-.307636E-58  mag=     8.0000

  FREE ENERGIE OF THE ION-ELECTRON SYSTEM (eV)
  ---------------------------------------------------
  free  energy   TOTEN  =      -471.49550293 eV

  energy  without entropy=     -471.49550293  energy(sigma->0) =     -471.49550293

 dipolmoment           0.000000      0.000000     -0.003943 electrons x Angstroem

 POSITION                                       TOTAL-FORCE (eV/Angst)
 -----------------------------------------------------------------------------------
      1.12408      0.36299      7.54169         0.069279      0.022370      0.014585
     -1.05382      2.89221      7.45534        -0.013831     -0.010825     -0.041413
      1.03898      3.86525      8.50129         0.002894      0.014156     -0.090924
      2.50667      1.35752      9.64415        -0.071901      0.010973      0.033858
     -1.20127      4.10290      9.64428         0.093168     -0.061620     -0.168885
      0.18356      1.60609     10.61435         0.007981     -0.002800      0.031807
      2.12308      2.78233     11.67614        -0.048592     -0.021933     -0.038556
      2.00937      0.23892     11.77480        -0.018367      0.056449     -0.034518
     -0.41159      3.29879     13.34835         0.012618     -0.051800     -0.035217
      4.23359      0.76101     13.43788         0.050459      0.032495      0.045542
      1.41500      1.89808     14.46746        -0.017173      0.001529     -0.029776
      3.94774      2.17940     15.51114         0.028211     -0.028422     -0.026760
      0.85333      4.49450     15.52197        -0.060863      0.035897      0.102258
     -1.47096      4.54177     16.55335         0.067178     -0.008736      0.027516
      2.12852      1.04354     17.44569         0.022140      0.045028      0.018132
      0.55931      3.61688     17.81205        -0.037163      0.049182      0.007191
      2.61691      4.71462     19.53616         0.019711      0.002017      0.033048
     -0.16155      2.10160     19.82849        -0.005862     -0.100203      0.049004
      1.76750      0.64135     20.71851         0.006339     -0.003851     -0.010865
      1.39922      3.25871     21.60220        -0.127985      0.057238      0.174068
      4.26762      0.72741     21.84800         0.068112      0.006137     -0.088326
     -0.88689      3.35365     22.73464         0.002770     -0.007072      0.027026
      1.04148      1.89157     23.62234         0.015020      0.132437      0.110329
      1.13217      4.31414     23.91805        -0.020762      0.009430     -0.012378
      0.33575      0.37006     25.62481         0.014912     -0.071982      0.053530
      3.55128      2.93364     26.02052        -0.018125     -0.039845      0.012251
      0.41994      4.50191     26.91883        -0.056841      0.005252     -0.008438
      2.84299      4.51332     27.89313         0.061596      0.002593     -0.041227
      1.71262      1.79481     28.02010        -0.040805      0.019406      0.070790
     -0.49090      2.03697     29.17261         0.005879     -0.039824      0.045047
      1.62270      2.95417     30.22699        -0.051880     -0.020170     -0.004178
      1.30520      0.44783     30.10829        -0.094911      0.015873     -0.040964
     -0.47267      4.06189      8.24263        -0.029130     -0.040261      0.157983
      1.67629      1.52861     10.95618         0.024060      0.054827      0.020911
     -0.09486      2.00469     14.16865        -0.004946     -0.064536     -0.021341
      0.03446      4.69528     16.83700         0.017508     -0.089026     -0.128280
      0.26015      0.75762     20.49824        -0.105827     -0.050673     -0.008406
      0.62040      3.23672     22.95300         0.168173     -0.011999      0.046904
     -1.07640      4.33215     26.60948        -0.006325      0.078540      0.032121
      1.02870      1.80106     29.42072         0.017752      0.123425     -0.063551
     -0.34366      1.43936     17.60391         0.009294     -0.030072     -0.048977
      1.22960      2.54186     25.89087        -0.016922      0.028803     -0.028751
      2.18144      1.89952      7.81816        -0.138327      0.137267      0.131626
      3.97984      0.18230      9.62286         0.017888     -0.017046      0.030767
     -0.86865      3.53214     11.47419         0.071994     -0.104243     -0.066475
      0.55150      5.02678     13.64428        -0.098092      0.110735      0.055762
      2.35667      3.24702     15.49101         0.039839     -0.028500      0.023997
      0.97589      3.67034     19.72939        -0.015278      0.139739      0.016847
      2.83356      1.99409     21.73437        -0.017452     -0.004561     -0.047196
     -0.10287      0.32918     23.72277         0.050756     -0.133655     -0.142327
      3.31377      0.76399     28.00013        -0.033819     -0.015750     -0.051800
      3.12773      3.96248     29.78427         0.185645     -0.132393     -0.093370
 -----------------------------------------------------------------------------------
    total drift:                                0.002175      0.046549      0.019430

 magnetization (x)

# of ion       s       p       d       f       tot
--------------------------------------------------
    1        0.003   0.057   0.001   0.000   0.060
    2        0.002   0.058   0.001   0.000   0.061
    3        0.006   0.058   0.001   0.000   0.064
    4        0.012   0.090   0.002   0.000   0.104
    5        0.011   0.081   0.002   0.000   0.093
    6        0.007   0.061   0.001   0.000   0.069
    7        0.004   0.052   0.000   0.000   0.056
    8        0.010   0.079   0.001   0.000   0.091
    9        0.009   0.070   0.001   0.000   0.081
   10        0.004   0.050   0.000   0.000   0.054
   11        0.006   0.056   0.001   0.000   0.062
   12        0.005   0.054   0.001   0.000   0.060
   13        0.011   0.075   0.002   0.000   0.088
   14        0.006   0.045   0.001   0.000   0.052
   15        0.000   0.008   0.000   0.000   0.008
   16        0.006   0.044   0.001   0.000   0.050
   17        0.005   0.048   0.001   0.000   0.054
   18        0.005   0.048   0.001   0.000   0.054
   19        0.005   0.050   0.001   0.000   0.056
   20        0.011   0.081   0.002   0.000   0.093
   21        0.011   0.081   0.002   0.000   0.094
   22        0.005   0.050   0.001   0.000   0.056
   23        0.006   0.049   0.001   0.000   0.055
   24        0.005   0.048   0.001   0.000   0.054
   25        0.006   0.043   0.001   0.000   0.050
   26       -0.000  -0.009  -0.000   0.000  -0.009
   27       -0.007  -0.045  -0.001   0.000  -0.052
   28        0.001   0.005  -0.000   0.000   0.005
   29       -0.005  -0.049  -0.001   0.000  -0.054
   30       -0.004  -0.041  -0.001   0.000  -0.046
   31        0.001   0.047   0.001   0.000   0.049
   32        0.002   0.050   0.001   0.000   0.053
   33        0.000   0.001   0.000   0.000   0.001
   34        0.001   0.003   0.000   0.000   0.004
   35        0.000   0.001   0.000   0.000   0.002
   36        0.001   0.003   0.000   0.000   0.004
   37        0.001   0.003   0.000   0.000   0.004
   38        0.001   0.003   0.000   0.000   0.003
   39        0.000   0.001   0.000   0.000   0.001
   40       -0.000  -0.001   0.000   0.000  -0.001
   41       -0.000   0.000   0.001   0.000   0.001
   42       -0.000  -0.000  -0.001   0.000  -0.001
   43        0.012   0.009   0.766   0.000   0.787
   44       -0.001  -0.004   0.773  -0.000   0.768
   45       -0.000  -0.001   0.815  -0.000   0.813
   46       -0.001  -0.000   0.815  -0.000   0.814
   47       -0.003  -0.004   0.782  -0.000   0.774
   48       -0.002  -0.002   0.805  -0.000   0.801
   49       -0.002  -0.004   0.782  -0.000   0.776
   50       -0.002  -0.002   0.805  -0.000   0.801
   51        0.003   0.004  -0.774   0.000  -0.767
   52        0.016   0.007   0.765   0.000   0.788
--------------------------------------------------
tot          0.173   1.410   6.356  -0.001   7.937
```

The slab's point 7:

```
       N       E                     dE             d eps       ncg     rms          rms(c)
DAV:   1    -0.448248448094E+03   -0.44825E+03   -0.43611E+02 15848   0.488E+02    0.104E+01
DAV:   2    -0.470711640497E+03   -0.22463E+02   -0.23757E+02 21312   0.575E+01    0.285E+00
DAV:   3    -0.471469598035E+03   -0.75796E+00   -0.92681E+00 20776   0.249E+01    0.215E+00
DAV:   4    -0.471545134170E+03   -0.75536E-01   -0.82391E-01 21544   0.679E+00    0.177E+00
DAV:   5    -0.471519692306E+03    0.25442E-01   -0.90394E-02 21560   0.417E+00    0.108E+00
DAV:   6    -0.471508395827E+03    0.11296E-01   -0.62986E-02 22032   0.328E+00    0.321E-01
DAV:   7    -0.471515724011E+03   -0.73282E-02   -0.59543E-02 22192   0.171E+00    0.231E-01
DAV:   8    -0.471516346600E+03   -0.62259E-03   -0.67456E-03 21264   0.809E-01    0.195E-01
DAV:   9    -0.471516018644E+03    0.32796E-03   -0.11359E-03 21264   0.475E-01    0.951E-02
DAV:  10    -0.471516077705E+03   -0.59062E-04   -0.94697E-04 21528   0.378E-01    0.370E-02
DAV:  11    -0.471516126647E+03   -0.48942E-04   -0.31819E-04 18568   0.192E-01    0.240E-02
DAV:  12    -0.471516195225E+03   -0.68578E-04   -0.39214E-05 11504   0.141E-01    0.178E-02
DAV:  13    -0.471516244609E+03   -0.49384E-04   -0.37508E-05 11192   0.689E-02    0.140E-02
DAV:  14    -0.471516323168E+03   -0.78558E-04   -0.12113E-05  9176   0.125E-01    0.747E-03
DAV:  15    -0.471516354305E+03   -0.31137E-04   -0.12528E-04 14688   0.731E-02    0.758E-03
DAV:  16    -0.471516363451E+03   -0.91458E-05   -0.46631E-05 11216   0.523E-02
   1 F= -.47151636E+03 E0= -.47151636E+03  d E =-.232811E-42  mag=     8.0000

  FREE ENERGIE OF THE ION-ELECTRON SYSTEM (eV)
  ---------------------------------------------------
  free  energy   TOTEN  =      -471.51636345 eV

  energy  without entropy=     -471.51636345  energy(sigma->0) =     -471.51636345

 dipolmoment           0.000000      0.000000     -0.001183 electrons x Angstroem
```

The whole job in r²SCAN+rVV10+U, with the crystal's run, took 354 minutes on a machine with 16 CPU cores. For each point the relaxation's driver returned the following. Its force is the largest on a free atom, after the crystal's are taken off.

| Point | Energy (eV) | Work added back (eV) | Largest force (eV/Å) | Surface energy (J/m²) | Expected further fall (J/m²) | Electronic cycles |
| --- | --- | --- | --- | --- | --- | --- |
| 1 | −471.4179 | −0.0241 | 0.372 | 0.7793 | 0.0359 | 18 |
| 2 | −471.4723 | −0.0557 | 0.201 | 0.7507 | 0.0083 | 23 |
| 3 | −471.5153 | −0.0197 | 0.187 | 0.7484 | 0.0124 | 15 |
| 4 | −471.4507 | −0.0670 | 0.224 | 0.7542 | 0.0141 | 37 |
| 5 | −471.5199 | −0.0147 | 0.225 | 0.7486 | 0.0062 | 35 |
| 6 | −471.4955 | −0.0421 | 0.176 | 0.7475 | 0.0042 | 20 |
| 7 | −471.5164 | −0.0207 | 0.166 | 0.7477 | 0.0028 | 16 |

At the lowest point, γ = (E_slab + W − N e_crystal)/2A = (−471.4955 + (−0.0421) − 52 × (−9.11129))/(2 × 24.10) = 0.04666 eV/Å², or 0.748 J/m². The later steps didn't lower it. PET-OMat gave 0.598. The largest force on a held atom is 0.22 eV/Å. The relaxation was stopped before it finished, and a further step is expected to gain 0.004 J/m², so this is an upper bound.

To test the thickness, the same cut is relaxed in PET-OMat with more repeats and a deeper skin of free atoms, in the cut's own symmetry. It returned:

| Atoms | Thickness (Å) | Energy (eV) | Crystal's energy per atom (eV) | γ (J/m²) |
| --- | --- | --- | --- | --- |
| 52 | 22.59 | −338.8592 | −6.551094 | 0.5975 |
| 104 | 46.77 | −679.6055 | −6.551094 | 0.5677 |
| 156 | 70.94 | −1020.3485 | −6.551094 | 0.5391 |

The last repeat changes γ about as much as the one before, or more, so this test hasn't settled. The freed atoms may be relaxing as they would in the crystal, and not because of the face.

Once relaxed it has O and Cu outermost. The atom that moved most is O 31, by 0.40 Å. The atoms are numbered in the order of VASP's output. In the table x and y lie in the face and z is the height above the slab's middle, all in Å. The move is from the atom's place in the crystal, and a positive outward move is away from the middle. Neighbours are counted out to the bonds' cutoffs.

| Atom | x | y | z | Move | Outward | Neighbours in the crystal, as cut and relaxed |
| --- | --- | --- | --- | --- | --- | --- |
| O 1 | 1.124 | 0.363 | −11.265 | 0.234 | −0.032 | 3, 2, 2 |
| O 2 | −1.054 | 2.892 | −11.352 | 0.363 | +0.158 | 2, 2, 2 |
| O 3 | 1.039 | 3.865 | −10.306 | 0.176 | +0.150 | 3, 3, 3 |
| O 4 | 2.507 | 1.358 | −9.163 | 0.058 | −0.038 | 3, 3, 3 |
| O 5 | −1.201 | 4.103 | −9.163 | 0.041 | +0.027 | 3, 3, 3 |
| O 6 | 0.184 | 1.606 | −8.193 | 0.014 | +0.009 | 3, 3, 3 |
| O 7 | 2.123 | 2.782 | −7.131 | 0.022 | −0.015 | 2, 2, 2 |
| O 8 | 2.009 | 0.239 | −7.032 | 0.015 | −0.007 | 3, 3, 3 |
| O 9 | −0.412 | 3.299 | −5.459 | held |  | 3, 3, 3 |
| O 10 | 4.234 | 0.761 | −5.369 | held |  | 2, 2, 2 |
| O 11 | 1.415 | 1.898 | −4.339 | held |  | 3, 3, 3 |
| O 12 | 3.948 | 2.179 | −3.296 | held |  | 3, 3, 3 |
| O 13 | 0.853 | 4.495 | −3.285 | held |  | 3, 3, 3 |
| O 14 | −1.471 | 4.542 | −2.254 | held |  | 3, 3, 3 |
| O 15 | 2.129 | 1.044 | −1.361 | held |  | 3, 3, 3 |
| O 16 | 0.559 | 3.617 | −0.995 | held |  | 3, 3, 3 |
| O 17 | 2.617 | 4.715 | 0.729 | held |  | 3, 3, 3 |
| O 18 | −0.162 | 2.102 | 1.022 | held |  | 3, 3, 3 |
| O 19 | 1.768 | 0.641 | 1.912 | held |  | 2, 2, 2 |
| O 20 | 1.399 | 3.259 | 2.795 | held |  | 3, 3, 3 |
| O 21 | 4.268 | 0.727 | 3.041 | held |  | 3, 3, 3 |
| O 22 | −0.887 | 3.354 | 3.928 | held |  | 2, 2, 2 |
| O 23 | 1.041 | 1.892 | 4.815 | held |  | 3, 3, 3 |
| O 24 | 1.132 | 4.314 | 5.111 | held |  | 3, 3, 3 |
| O 25 | 0.336 | 0.370 | 6.818 | 0.016 | −0.013 | 3, 3, 3 |
| O 26 | 3.551 | 2.934 | 7.214 | 0.027 | +0.019 | 3, 3, 3 |
| O 27 | 0.420 | 4.502 | 8.112 | 0.030 | +0.021 | 3, 3, 3 |
| O 28 | 2.843 | 4.513 | 9.086 | 0.064 | −0.033 | 3, 3, 3 |
| O 29 | 1.713 | 1.795 | 9.213 | 0.081 | +0.080 | 3, 3, 3 |
| O 30 | −0.491 | 2.037 | 10.366 | 0.203 | +0.191 | 3, 3, 3 |
| O 31 | 1.623 | 2.954 | 11.420 | 0.397 | +0.215 | 2, 2, 2 |
| O 32 | 1.305 | 0.448 | 11.301 | 0.245 | +0.005 | 3, 2, 2 |
| P 33 | −0.473 | 4.062 | −10.564 | 0.212 | +0.094 | 4, 4, 4 |
| P 34 | 1.676 | 1.529 | −7.851 | 0.018 | −0.016 | 4, 4, 4 |
| P 35 | −0.095 | 2.005 | −4.638 | held |  | 4, 4, 4 |
| P 36 | 0.034 | 4.695 | −1.970 | held |  | 4, 4, 4 |
| P 37 | 0.260 | 0.758 | 1.691 | held |  | 4, 4, 4 |
| P 38 | 0.620 | 3.237 | 4.146 | held |  | 4, 4, 4 |
| P 39 | −1.076 | 4.332 | 7.803 | 0.007 | −0.003 | 4, 4, 4 |
| P 40 | 1.029 | 1.801 | 10.614 | 0.236 | +0.138 | 4, 4, 4 |
| Ca 41 | −0.344 | 1.439 | −1.203 | held |  | 7, 7, 7 |
| Ca 42 | 1.230 | 2.542 | 7.084 | 0.044 | +0.043 | 7, 7, 7 |
| Cu 43 | 2.181 | 1.900 | −10.989 | 0.039 | −0.027 | 5, 4, 4 |
| Cu 44 | 3.980 | 0.182 | −9.184 | 0.026 | +0.016 | 4, 4, 4 |
| Cu 45 | −0.869 | 3.532 | −7.333 | 0.016 | +0.014 | 5, 5, 5 |
| Cu 46 | 0.551 | 5.027 | −5.163 | held |  | 5, 5, 5 |
| Cu 47 | 2.357 | 3.247 | −3.316 | held |  | 4, 4, 4 |
| Cu 48 | 0.976 | 3.670 | 0.923 | held |  | 4, 4, 4 |
| Cu 49 | 2.834 | 1.994 | 2.927 | held |  | 4, 4, 4 |
| Cu 50 | −0.103 | 0.329 | 4.916 | held |  | 4, 4, 4 |
| Cu 51 | 3.314 | 0.764 | 9.193 | 0.045 | +0.039 | 4, 4, 4 |
| Cu 52 | 3.128 | 3.962 | 10.977 | 0.085 | −0.021 | 5, 4, 4 |

These are the cut slab's bonds that have an atom within 2 Å of the outermost ones, with the same pairs of atoms after relaxing.

| Bond | Count | Mean and range as cut (Å) | Relaxed (Å) |
| --- | --- | --- | --- |
| Cu–O | 10 | 2.040 (1.93 to 2.36) | 2.015 (1.86 to 2.37) |
| P–O | 8 | 1.543 (1.51 to 1.57) | 1.548 (1.53 to 1.58) |

Over the orderings F2-1 and F2-2, which stand for 98% of the weight at 300 K, the lowest face in DFT averages 0.69 J/m², with a spread of 0.05. The weighted mean is (0.533 × 0.647 + 0.450 × 0.748)/0.983 = 0.693 J/m².

### Result

The one face calculated in r²SCAN+rVV10+U, (001), has 0.65 ± 0.05 J/m², with O and Ca outermost. Its cut breaks 4 Ca–O bonds in each surface cell. Making two such faces takes 2γ = 1.29 J/m², or 81 meV/Å². PET-OMat gives 0.62 for it. The error bars cover further relaxation, the thickness and the mesh. They don't cover any difference between the slab's and the crystal's filling of the orbitals or the functional's own error. In PET-OMat the 12 faces run from 0.62 to 1.33 J/m².

By PET-OMat's energies the equilibrium crystal has the most area on (001) (34% of its area), (100) (27%) and (0 1 −3) (23%), with a mean of 0.72 J/m².

### Limits

The faces are clean, in vacuum and at 0 K, and have the crystal's own composition. A rearrangement that one shake missed, a reconstruction in a larger cell, another termination or adsorbed molecules could lower them. The shape lacks (−2 1 1), which gave no usable slab and might take a share of it. In PET-OMat an atom moves over 2 Å on (1 −1 1), which may be a reaction. DFT didn't check that, and the ranking depends on it. PET-OMat's test of the thickness didn't settle on (001), so that part of its error bar is unsure.

Further known sources of error: forms, sites, paths or phases that the search missed.

## Band edges against the vacuum of CaCu₅P₄O₁₆, polymorph F2

### Set-up

The slabs are cut from F2-1, the ordering of polymorph F2 that stands for the most weight at 300 K, 53%. Some spins start up and the others down, as in the crystal's lowest order. No other order or filling of the orbitals was tried in the slabs. U is 3.3 eV on Cu, as calculated for this crystal. The crystal's cell and atoms were relaxed without U, and are kept. The slabs are those of the surface energies, with the same indices.

A crystal's levels have no zero of their own, so a slab ties them to the vacuum. A thin slab's own levels are moved by its faces and by confinement, so the crystal's edges are carried into it instead, by the potential at the cores of the atoms in its middle. The ionisation energy runs from the valence top to the vacuum, and the electron affinity from the conduction bottom. Both depend on the face, through its dipole.

### The crystal

In r²SCAN+rVV10+U on a 4×4×1 mesh, VASP printed the potential at each atom's core, and the levels at the k-points of the two edges:

```
 average (electrostatic) potential at core
       1-119.0742       2-119.6424       3-118.8150       4-119.5508       5-119.0767
       6-119.6417       7-118.7995       8-118.8120       9-119.6386      10-118.8005
      11-119.0763      12-119.5497      13-119.5605      14-119.0800      15-119.5575
      16-119.6427      17-119.2116      18-119.2188      19-118.8124      20-119.0550
      21-119.2112      22-119.8705      23-119.1223      24-118.8143      25-119.8718
      26-119.1211      27-119.5068      28-119.0559      29-119.5904      30-119.5051
      31-119.5935      32-119.2190      33-134.5418      34-134.5404      35-134.5457
      36-134.5466      37-134.7067      38-134.7080      39-134.4773      40-134.4758
      41 -97.5119      42 -97.5116      43 -97.9789      44 -98.0404      45 -97.9740
      46 -97.9740      47 -98.0380      48 -97.9791      49 -98.0374      50 -98.1547
      51 -98.1555      52 -98.0369

 spin component 1
 k-point     3 :       0.5000    0.0000    0.0000
  band No.  band energies     occupation 
    219       3.3023      1.00000
    220       3.5196      1.00000
    221       3.7254      1.00000
    222       6.4342      0.00000
    223       6.4628      0.00000
    224       6.5015      0.00000

 spin component 1
 k-point     1 :       0.0000    0.0000    0.0000
  band No.  band energies     occupation 
    219       3.2161      1.00000
    220       3.2466      1.00000
    221       3.3326      1.00000
    222       6.3605      0.00000
    223       6.3957      0.00000
    224       6.4709      0.00000
```

The highest filled level is 3.725 eV and the lowest empty one 6.361, on the crystal's own zero. The gap on this mesh is 2.636 eV.

### The (001) face

The slab has 52 atoms in 1 repeat of the crystal, and as cut is 21.8 Å thick. No thicker one was run in DFT.

This is VASP's electrostatic energy of an electron, averaged over planes, on the slab's own zero. Each pair is a height above the slab's middle in Å and the energy in eV.

```
−17.92 5.834; −17.42 5.834; −16.92 5.835; −16.42 5.836; −15.92 5.837; −15.42 5.838; −14.92 5.839; −14.42 5.840; −13.92 5.840; −13.42 5.836; −12.92 5.814; −12.42 5.700; −11.92 5.063; −11.42 0.846; −10.92 −9.253; −10.42 −7.657; −9.92 −6.254; −9.42 0.221; −8.92 −5.508; −8.42 −1.763; −7.92 −2.741; −7.42 −6.434; −6.92 −7.047; −6.42 −1.770; −5.92 5.486; −5.42 2.420; −4.92 −6.945; −4.42 −5.523; −3.92 −5.133; −3.42 −0.344; −2.92 −6.169; −2.42 −0.416; −1.92 −5.001; −1.42 −5.566; −0.92 −7.006; −0.42 2.134; 0.08 5.491; 0.58 −1.441; 1.08 −6.973; 1.58 −5.978; 2.08 −3.015; 2.58 −2.340; 3.08 −5.086; 3.58 −0.753; 4.08 −6.059; 4.58 −6.022; 5.08 −5.233; 5.58 4.603; 6.08 4.651; 6.58 −5.168; 7.08 −6.339; 7.58 −6.337; 8.08 −0.611; 8.58 −4.541; 9.08 −3.046; 9.58 −1.452; 10.08 −7.033; 10.58 −8.747; 11.08 −6.935; 11.58 3.211; 12.08 5.400; 12.58 5.759; 13.08 5.826; 13.58 5.839; 14.08 5.841; 14.58 5.841; 15.08 5.840; 15.58 5.838; 16.08 5.837; 16.58 5.836; 17.08 5.835; 17.58 5.835; 18.08 5.834
```

The vacuum level, read 1.5 Å from the cell's edge, is 5.835 eV. It changes by 0.002 eV over the next 0.7 Å inward.

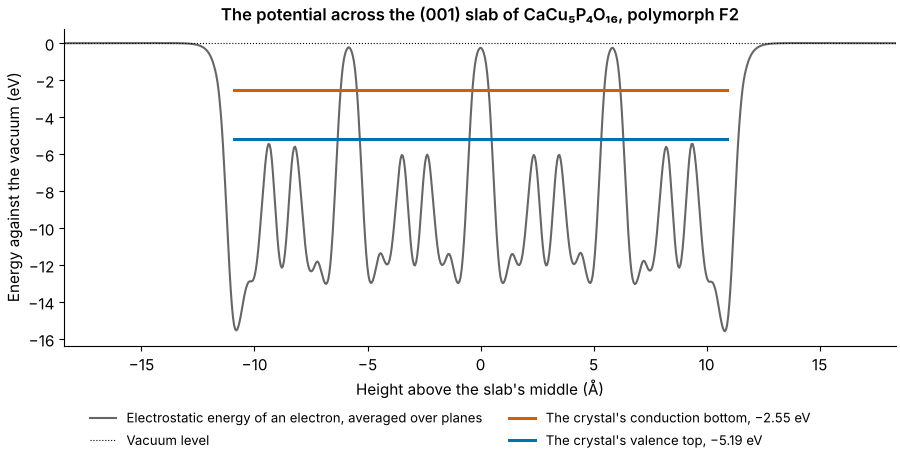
The potential across the (001) slab in r²SCAN+rVV10+U, with the crystal's band edges placed on it.

VASP printed the potential at each atom's core, and the levels at the k-points of the slab's highest filled one and its lowest empty one:

```
 average (electrostatic) potential at core
       1-121.8033       2-122.0283       3-122.5549       4-122.4822       5-122.8326
       6-122.3848       7-121.9831       8-122.7609       9-122.6030      10-121.8888
      11-122.1656      12-122.7249      13-122.7286      14-122.1647      15-121.8846
      16-122.6343      17-122.6338      18-121.8845      19-122.1620      20-122.7296
      21-122.7229      22-122.1651      23-121.8947      24-122.6087      25-122.7680
      26-121.9887      27-122.3733      28-122.8319      29-122.4789      30-122.5578
      31-122.0244      32-121.8051      33-137.6287      34-137.6555      35-137.6151
      36-137.6219      37-137.6215      38-137.6191      39-137.6552      40-137.6287
      41-101.1423      42-101.1351      43-101.3032      44-101.2022      45-101.0612
      46-101.1243      47-101.0571      48-101.0578      49-101.1234      50-101.0638
      51-101.2018      52-101.2982

 spin component 2
 k-point     3 :       0.5000    0.0000    0.0000
  band No.  band energies     occupation 
    219       0.2178      1.00000
    220       0.4007      1.00000
    221       0.6426      1.00000
    222       3.2512      0.00000
    223       3.3444      0.00000
    224       3.3803      0.00000

 spin component 1
 k-point     1 :       0.0000    0.0000    0.0000
  band No.  band energies     occupation 
    219       0.1228      1.00000
    220       0.1582      1.00000
    221       0.2410      1.00000
    222       3.1474      0.00000
    223       3.3133      0.00000
    224       3.3884      0.00000
```

The potential at each atom's core, in eV, is compared with that at the same site of the crystal. The atoms marked as inner give the shift between the two zeros, and the others show how far the face's influence reaches.

| Atom | Height (Å) | In the slab | In the crystal | Shift | Inner |
| --- | --- | --- | --- | --- | --- |
| O 1 | −11.06 | −121.803 | −119.056 | −2.747 |  |
| O 2 | −10.81 | −122.028 | −119.122 | −2.906 |  |
| Ca 41 | −10.80 | −101.142 | −97.512 | −3.630 |  |
| P 33 | −10.15 | −137.629 | −134.708 | −2.921 |  |
| O 3 | −9.84 | −122.555 | −119.507 | −3.048 |  |
| O 5 | −8.80 | −122.833 | −119.872 | −2.961 |  |
| O 4 | −8.78 | −122.482 | −119.219 | −3.263 |  |
| Cu 43 | −8.78 | −101.303 | −98.156 | −3.148 |  |
| O 6 | −7.77 | −122.385 | −119.212 | −3.173 |  |
| P 34 | −7.45 | −137.655 | −134.476 | −3.180 |  |
| Cu 44 | −6.92 | −101.202 | −98.037 | −3.165 |  |
| O 7 | −6.71 | −121.983 | −118.812 | −3.171 |  |
| O 8 | −6.64 | −122.761 | −119.590 | −3.171 |  |
| O 9 | −5.02 | −122.603 | −119.558 | −3.045 | yes |
| O 10 | −4.94 | −121.889 | −118.812 | −3.077 | yes |
| Cu 45 | −4.78 | −101.061 | −97.979 | −3.082 | yes |
| P 35 | −4.20 | −137.615 | −134.546 | −3.069 | yes |
| O 11 | −3.89 | −122.166 | −119.077 | −3.089 | yes |
| O 12 | −2.96 | −122.725 | −119.642 | −3.083 | yes |
| Cu 46 | −2.91 | −101.124 | −98.040 | −3.084 | yes |
| O 13 | −2.87 | −122.729 | −119.643 | −3.086 | yes |
| O 14 | −1.94 | −122.165 | −119.080 | −3.085 | yes |
| P 36 | −1.63 | −137.622 | −134.542 | −3.080 | yes |
| Cu 47 | −1.05 | −101.057 | −97.974 | −3.083 | yes |
| O 15 | −0.89 | −121.885 | −118.800 | −3.084 | yes |
| O 16 | −0.81 | −122.634 | −119.551 | −3.084 | yes |
| O 17 | 0.81 | −122.634 | −119.550 | −3.084 | yes |
| O 18 | 0.89 | −121.885 | −118.799 | −3.085 | yes |
| Cu 48 | 1.05 | −101.058 | −97.974 | −3.084 | yes |
| P 37 | 1.63 | −137.621 | −134.540 | −3.081 | yes |
| O 19 | 1.94 | −122.162 | −119.076 | −3.086 | yes |
| O 20 | 2.87 | −122.730 | −119.642 | −3.087 | yes |
| Cu 49 | 2.91 | −101.123 | −98.038 | −3.085 | yes |
| O 21 | 2.96 | −122.723 | −119.639 | −3.084 | yes |
| O 22 | 3.89 | −122.165 | −119.074 | −3.091 | yes |
| P 38 | 4.20 | −137.619 | −134.547 | −3.072 | yes |
| Cu 50 | 4.78 | −101.064 | −97.979 | −3.085 | yes |
| O 23 | 4.95 | −121.895 | −118.815 | −3.080 | yes |
| O 24 | 5.02 | −122.609 | −119.561 | −3.048 | yes |
| O 25 | 6.64 | −122.768 | −119.594 | −3.174 |  |
| O 26 | 6.70 | −121.989 | −118.814 | −3.174 |  |
| Cu 51 | 6.91 | −101.202 | −98.037 | −3.164 |  |
| P 39 | 7.45 | −137.655 | −134.477 | −3.178 |  |
| O 27 | 7.77 | −122.373 | −119.211 | −3.162 |  |
| Cu 52 | 8.78 | −101.298 | −98.155 | −3.143 |  |
| O 29 | 8.78 | −122.479 | −119.219 | −3.260 |  |
| O 28 | 8.79 | −122.832 | −119.871 | −2.961 |  |
| O 30 | 9.84 | −122.558 | −119.505 | −3.053 |  |
| P 40 | 10.15 | −137.629 | −134.707 | −2.922 |  |
| Ca 42 | 10.80 | −101.135 | −97.512 | −3.623 |  |
| O 31 | 10.81 | −122.024 | −119.121 | −2.903 |  |
| O 32 | 11.05 | −121.805 | −119.055 | −2.750 |  |

The 26 inner atoms' mean shift is −3.080 eV, with a scatter of 0.011.

So the crystal's valence top lies at 3.725 + (−3.080) = 0.645 eV on the slab's zero. The ionisation energy is 5.835 − (0.645) = 5.190 eV. The electron affinity is that less the gap, 5.190 − 2.636 = 2.554 eV.

To test the mesh, the slab's starting geometry is run on 4×4×1 and on 6×5×1. The cores' potentials and the planar averages, on each in turn:

```
 average (electrostatic) potential at core
       1-121.7822       2-122.0062       3-122.4869       4-122.4172       5-122.7497
       6-122.3008       7-121.9312       8-122.6904       9-122.5327      10-121.8231
      11-122.1105      12-122.6609      13-122.6768      14-122.1082      15-121.8305
      16-122.5881      17-122.5758      18-121.8328      19-122.1179      20-122.6782
      21-122.6833      22-122.1261      23-121.8528      24-122.5668      25-122.7324
      26-121.9766      27-122.3466      28-122.8031      29-122.4742      30-122.5389
      31-122.0614      32-121.8432      33-137.6047      34-137.5945      35-137.5545
      36-137.5685      37-137.5749      38-137.5720      39-137.6333      40-137.6545
      41-101.1769      42-101.2204      43-101.2579      44-101.1579      45-100.9997
      46-101.0695      47-101.0039      48-101.0080      49-101.0777      50-101.0206
      51-101.1918      52-101.2994

−16.92 5.758; −15.42 5.769; −13.92 5.789; −12.42 5.659; −10.92 −9.136; −9.42 0.560; −7.92 −2.798; −6.42 −1.505; −4.92 −6.887; −3.42 −0.290; −1.92 −4.949; −0.42 2.183; 1.08 −6.927; 2.58 −2.297; 4.08 −6.017; 5.58 4.653; 7.08 −6.377; 8.58 −4.285; 10.08 −7.000; 11.58 2.709; 13.08 5.747; 14.58 5.756; 16.08 5.754; 17.58 5.754

 average (electrostatic) potential at core
       1-121.7182       2-121.9456       3-122.4245       4-122.3397       5-122.6892
       6-122.2261       7-121.8580       8-122.6114       9-122.4575      10-121.7501
      11-122.0273      12-122.5938      13-122.5890      14-122.0425      15-121.7777
      16-122.5162      17-122.5591      18-121.8102      19-122.0852      20-122.6801
      21-122.6484      22-122.1222      23-121.8622      24-122.5687      25-122.7705
      26-122.0098      27-122.3757      28-122.8583      29-122.4928      30-122.5846
      31-122.1120      32-121.8814      33-137.5547      34-137.5245      35-137.4840
      36-137.5170      37-137.5662      38-137.5934      39-137.6902      40-137.7284
      41-101.1255      42-101.2826      43-101.1844      44-101.0781      45-100.9138
      46-100.9909      47-100.9510      48-100.9843      49-101.0731      50-101.0376
      51-101.2380      52-101.3596

−16.92 5.728; −15.42 5.742; −13.92 5.773; −12.42 5.679; −10.92 −9.080; −9.42 0.628; −7.92 −2.724; −6.42 −1.424; −4.92 −6.806; −3.42 −0.215; −1.92 −4.885; −0.42 2.232; 1.08 −6.905; 2.58 −2.289; 4.08 −6.025; 5.58 4.632; 7.08 −6.418; 8.58 −4.334; 10.08 −7.060; 11.58 2.642; 13.08 5.664; 14.58 5.681; 16.08 5.695; 17.58 5.711
```

The vacuum level less the inner cores' mean is 5.756 − (−119.739) = 125.495 eV on the first, and 5.716 − (−119.700) = 125.416 on the second.

At each point of the relaxation the driver returned the mean vacuum level and the held cores' mean potential, in eV.

| Point | Vacuum | Cores | Difference |
| --- | --- | --- | --- |
| 1 | 5.756 | −119.739 | 125.495 |
| 2 | 5.871 | −119.843 | 125.714 |
| 3 | 5.835 | −119.791 | 125.626 |

For both energies the error in eV is 0.011 for the inner cores' scatter, 0.088 for the last step of the relaxation and 0.079 for the mesh, which combine as √(0.011² + 0.088² + 0.079²) = 0.119. The slab's highest filled level lies 0.00 eV below the crystal's valence top. Within the atoms' spheres it is 69% O p and 29% Cu d, with under 1% on the 31% of the atoms that lie within 2.5 Å of the outermost. The slab's lowest empty level lies 0.13 eV below the crystal's conduction bottom. Within the atoms' spheres it is 81% Cu d, 15% O p and 2% O s, with 5% on the 31% of the atoms that lie within 2.5 Å of the outermost.

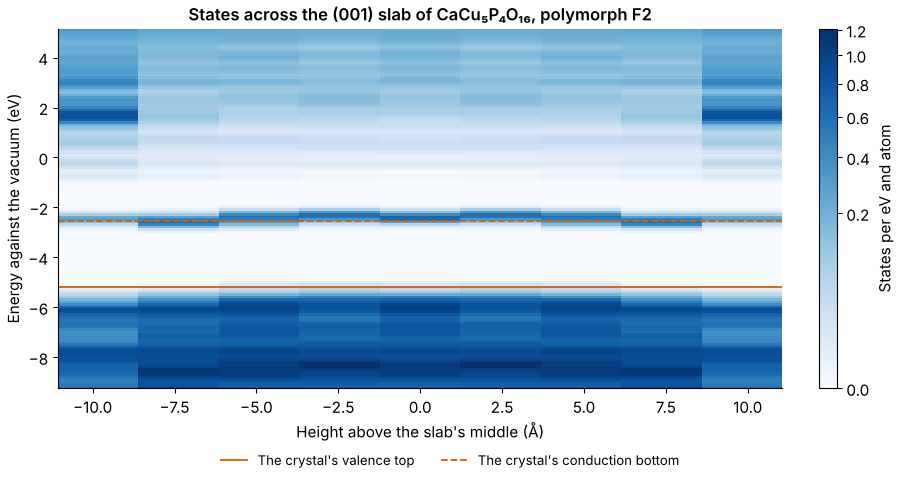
The density of states in slices across the (001) slab in r²SCAN+rVV10+U, counting only what lies within the atoms' spheres, with each atom shared between its two nearest slices. It comes from a 4×4×1 mesh with each level broadened by a Gaussian of 0.1 eV, so edges are blurred and a wide band can show false dips. The colour scale is stretched at its low end, so that faint states show.

These are the states per eV and atom near the edges, by slices of height in Å, for the upper half of the slab. Energies are in eV from the crystal's valence top.

| Energy | −1.2 to 1.2 | 1.2 to 3.7 | 3.7 to 6.1 | 6.1 to 8.6 | 8.6 to 11.1 |
| --- | --- | --- | --- | --- | --- |
| −2.40 | 0.851 | 0.817 | 0.838 | 0.811 | 0.736 |
| −2.20 | 0.746 | 0.735 | 0.708 | 0.692 | 0.436 |
| −2.00 | 0.731 | 0.653 | 0.783 | 0.747 | 0.407 |
| −1.80 | 0.820 | 0.727 | 0.805 | 0.643 | 0.375 |
| −1.60 | 0.807 | 0.729 | 0.807 | 0.695 | 0.553 |
| −1.40 | 0.745 | 0.631 | 0.707 | 0.614 | 0.563 |
| −1.20 | 0.714 | 0.546 | 0.720 | 0.729 | 0.612 |
| −1.00 | 0.922 | 0.736 | 0.926 | 0.877 | 0.863 |
| −0.80 | 1.023 | 0.870 | 1.018 | 0.872 | 0.683 |
| −0.60 | 0.851 | 0.760 | 0.826 | 0.511 | 0.260 |
| −0.40 | 0.484 | 0.464 | 0.397 | 0.220 | 0.105 |
| −0.20 | 0.081 | 0.112 | 0.075 | 0.053 | 0.024 |
| 0.00 | 0.031 | 0.049 | 0.030 | 0.002 | 0.001 |
| 0.20 | 0.002 | 0.003 | 0.002 | 0.000 | 0.000 |
| 0.40 | 0.000 | 0.000 | 0.000 | 0.000 | 0.000 |
| 0.60 | 0.000 | 0.000 | 0.000 | 0.000 | 0.000 |
| 0.80 | 0.000 | 0.000 | 0.000 | 0.000 | 0.000 |
| 1.00 | 0.000 | 0.000 | 0.000 | 0.000 | 0.000 |
| 1.20 | 0.000 | 0.000 | 0.000 | 0.000 | 0.000 |
| 1.40 | 0.000 | 0.000 | 0.000 | 0.000 | 0.000 |
| 1.60 | 0.000 | 0.000 | 0.000 | 0.000 | 0.000 |
| 1.80 | 0.000 | 0.000 | 0.000 | 0.000 | 0.000 |
| 2.00 | 0.000 | 0.000 | 0.000 | 0.000 | 0.000 |
| 2.20 | 0.000 | 0.000 | 0.000 | 0.001 | 0.000 |
| 2.40 | 0.005 | 0.004 | 0.043 | 0.140 | 0.007 |
| 2.60 | 0.287 | 0.133 | 0.329 | 0.608 | 0.148 |
| 2.80 | 0.672 | 0.578 | 0.578 | 0.290 | 0.243 |
| 3.00 | 0.143 | 0.331 | 0.174 | 0.020 | 0.014 |
| 3.20 | 0.002 | 0.009 | 0.003 | 0.000 | 0.000 |
| 3.40 | 0.000 | 0.000 | 0.000 | 0.000 | 0.000 |
| 3.60 | 0.000 | 0.000 | 0.000 | 0.000 | 0.000 |
| 3.80 | 0.000 | 0.000 | 0.000 | 0.000 | 0.000 |
| 4.00 | 0.000 | 0.000 | 0.000 | 0.000 | 0.000 |
| 4.20 | 0.000 | 0.000 | 0.000 | 0.000 | 0.000 |
| 4.40 | 0.000 | 0.001 | 0.001 | 0.003 | 0.008 |
| 4.60 | 0.000 | 0.000 | 0.001 | 0.002 | 0.005 |
| 4.80 | 0.003 | 0.003 | 0.003 | 0.004 | 0.017 |
| 5.00 | 0.006 | 0.006 | 0.006 | 0.011 | 0.049 |

### The alignment

| Face | Ionisation energy, r²SCAN+rVV10+U (eV) | Electron affinity (eV) |
| --- | --- | --- |
| (001) | 5.19 | 2.55 |

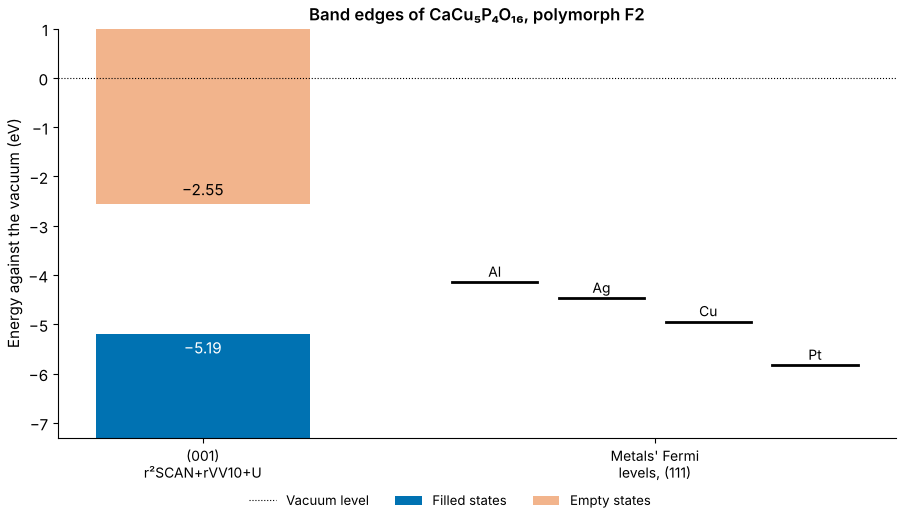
The band edges against the vacuum, face by face, beside the Fermi levels of metals as calculated in r²SCAN+rVV10.

In r²SCAN+rVV10+U the (001) slab has no state as much as 0.15 eV inside the crystal's gap, on its k-mesh.

By the Schottky–Mott rule a metal of work function Φ has a barrier of Φ less the affinity for electrons, and of the ionisation energy less Φ for holes. A negative barrier means that carriers spill in. Real interfaces have states of their own, which draw the barriers toward a common value. The metals' work functions come from (111) slabs, calculated in r²SCAN+rVV10 by the same method. For each, the Fermi level and the planar average were:

```
Al, 9 layers, 20×20×1 mesh

 E-fermi :   4.0038     XC(G=0):  -7.6679     alpha+bet : -9.9940

−14.64 8.146; −13.14 8.146; −11.64 8.032; −10.14 3.371; −8.64 −3.695; −7.14 −11.490; −5.64 3.044; −4.14 −6.661; −2.64 −9.401; −1.14 3.188; 0.36 −9.142; 1.86 −6.858; 3.36 3.047; 4.86 −11.383; 6.36 −4.547; 7.86 2.814; 9.36 −13.411; 10.86 7.278; 12.36 8.130; 13.86 8.147; 15.36 8.145
```

So Al has 8.146 − (4.004) = 4.14 eV.

```
Ag, 9 layers, 20×20×1 mesh

 E-fermi :   3.0705     XC(G=0):  -8.9833     alpha+bet : -6.3007

−15.12 7.538; −13.62 7.537; −12.12 7.489; −10.62 5.384; −9.12 −10.134; −7.62 −4.396; −6.12 2.654; −4.62 −13.264; −3.12 0.235; −1.62 −0.237; −0.12 −13.071; 1.38 2.918; 2.88 −5.026; 4.38 −9.917; 5.88 3.656; 7.38 −9.875; 8.88 −4.741; 10.38 3.585; 11.88 7.450; 13.38 7.536; 14.88 7.538
```

So Ag has 7.538 − (3.070) = 4.47 eV.

```
Cu, 10 layers, 22×22×1 mesh

 E-fermi :   1.7365     XC(G=0):  -9.4817     alpha+bet : -7.3724

−14.81 6.679; −13.31 6.674; −11.81 6.627; −10.31 4.255; −8.81 −5.879; −7.31 −8.695; −5.81 −1.137; −4.31 0.255; −2.81 −7.567; −1.31 −7.301; 0.19 0.661; 1.69 −1.623; 3.19 −9.003; 4.69 −5.147; 6.19 1.355; 7.69 −3.765; 9.19 −9.046; 10.69 5.743; 12.19 6.656; 13.69 6.675; 15.19 6.680
```

So Cu has 6.679 − (1.736) = 4.94 eV.

```
Pt, 9 layers, 20×20×1 mesh

 E-fermi :   4.3449     XC(G=0): -10.1580     alpha+bet : -9.2344

−14.69 10.172; −13.19 10.170; −11.69 10.127; −10.19 6.765; −8.69 −10.223; −7.19 −10.721; −5.69 3.965; −4.19 −12.144; −2.69 −10.215; −1.19 3.995; 0.31 −12.902; 1.81 −9.117; 3.31 3.831; 4.81 −13.684; 6.31 −8.427; 7.81 4.113; 9.31 −14.334; 10.81 9.616; 12.31 10.164; 13.81 10.171; 15.31 10.172
```

So Pt has 10.172 − (4.345) = 5.83 eV.

The barriers are those on (001) in r²SCAN+rVV10+U, whose ionisation energy is 5.19 eV and affinity 2.55 eV.

| Metal | Φ on (111) (eV) | Barrier for electrons (eV) | Barrier for holes (eV) |
| --- | --- | --- | --- |
| Al | 4.14 | 1.59 | 1.05 |
| Ag | 4.47 | 1.91 | 0.72 |
| Cu | 4.94 | 2.39 | 0.25 |
| Pt | 5.83 | 3.27 | −0.64 |

### Other orderings of this polymorph

#### F2-2

It stands for 45% of the weight at 300 K. For its crystal VASP printed:

```
 average (electrostatic) potential at core
       1-119.0793       2-119.0991       3-118.6584       4-119.6116       5-119.5093
       6-120.0146       7-118.8625       8-119.4477       9-119.6698      10-119.4646
      11-119.3024      12-119.3843      13-119.4327      14-119.5199      15-119.5989
      16-120.0183      17-119.2972      18-119.6674      19-118.8580      20-119.3357
      21-118.9282      22-119.4625      23-118.6557      24-118.5989      25-119.0940
      26-118.6004      27-119.0715      28-119.4294      29-119.3811      30-118.9272
      31-119.3382      32-119.4637      33-134.9685      34-134.6383      35-134.9547
      36-134.3218      37-134.3562      38-134.3173      39-134.3574      40-134.6328
      41 -97.3753      42 -97.3736      43 -98.4000      44 -98.4512      45 -98.4271
      46 -98.0150      47 -97.9197      48 -97.8039      49 -97.8771      50 -97.9113
      51 -97.8050      52 -98.0086

 spin component 1
 k-point     2 :       0.2500    0.0000    0.0000
  band No.  band energies     occupation 
    223       3.4607      1.00000
    224       3.5823      1.00000
    225       3.8354      1.00000
    226       6.1345      0.00000
    227       9.1563      0.00000
    228       9.6349      0.00000

 spin component 2
 k-point     7 :      -0.2500    0.2500    0.0000
  band No.  band energies     occupation 
    215       3.2562      1.00000
    216       3.2948      1.00000
    217       3.3889      1.00000
    218       5.9304      0.00000
    219       6.2763      0.00000
    220       6.3685      0.00000
```

On this mesh its valence top is 3.835 eV, and its gap is 2.095 eV.

##### The (001) face of F2-2

The slab has 52 atoms in 1 repeat of the crystal, and as cut is 22.6 Å thick. No thicker one was run in DFT.

This is VASP's electrostatic energy of an electron, averaged over planes, on the slab's own zero. Each pair is a height above the slab's middle in Å and the energy in eV.

```
−18.31 7.146; −17.81 7.146; −17.31 7.146; −16.81 7.145; −16.31 7.144; −15.81 7.143; −15.31 7.141; −14.81 7.140; −14.31 7.137; −13.81 7.133; −13.31 7.117; −12.81 7.037; −12.31 6.559; −11.81 3.440; −11.31 −6.763; −10.81 −7.627; −10.31 −6.606; −9.81 0.415; −9.31 −5.948; −8.81 −2.514; −8.31 −3.763; −7.81 −6.883; −7.31 −7.763; −6.81 −1.775; −6.31 4.942; −5.81 0.987; −5.31 −7.718; −4.81 −6.848; −4.31 −5.478; −3.81 −0.542; −3.31 −6.988; −2.81 −0.733; −2.31 −5.422; −1.81 −7.297; −1.31 −9.705; −0.81 −3.530; −0.31 3.551; 0.19 2.969; 0.69 −5.327; 1.19 −6.850; 1.69 −7.265; 2.19 −3.036; 2.69 −5.402; 3.19 −4.797; 3.69 −3.787; 4.19 −7.129; 4.69 −7.104; 5.19 −4.475; 5.69 3.312; 6.19 3.359; 6.69 −4.317; 7.19 −9.851; 7.69 −7.717; 8.19 −4.941; 8.69 −1.070; 9.19 −6.827; 9.69 0.115; 10.19 −4.342; 10.69 −8.748; 11.19 −7.765; 11.69 0.244; 12.19 6.092; 12.69 6.946; 13.19 7.082; 13.69 7.106; 14.19 7.111; 14.69 7.113; 15.19 7.114; 15.69 7.115; 16.19 7.116; 16.69 7.117; 17.19 7.117; 17.69 7.118; 18.19 7.118
```

The vacuum level, read 1.5 Å from the cell's edge, is 7.146 eV below the slab and 7.117 above it. It changes by 0.001 eV over the next 0.7 Å inward.

VASP printed the potential at each atom's core, and the levels at the k-points of the slab's highest filled one and its lowest empty one:

```
 average (electrostatic) potential at core
       1-122.6852       2-122.6732       3-122.8246       4-123.4278       5-123.2974
       6-122.8101       7-122.5317       8-123.2834       9-123.2993      10-122.5509
      11-122.9609      12-122.9851      13-123.5564      14-123.1921      15-122.7539
      16-123.2779      17-123.3500      18-123.5007      19-123.4106      20-123.9158
      21-123.9243      22-123.4323      23-123.5059      24-123.3793      25-123.4269
      26-122.9539      27-123.3151      28-123.7513      29-123.1034      30-123.1560
      31-122.8537      32-122.8773      33-138.2020      34-138.2700      35-138.2045
      36-138.5282      37-138.8619      38-138.8758      39-138.6752      40-138.3135
      41-101.2708      42-101.5407      43-101.9777      44-101.8318      45-101.7554
      46-101.8071      47-101.9012      48-102.3289      49-102.3682      50-102.3591
      51-102.1406      52-102.1906

 spin component 1
 k-point     6 :       0.5000    0.2500    0.0000
  band No.  band energies     occupation 
    223      -0.5468      1.00000
    224      -0.2891      1.00000
    225      -0.0785      1.00000
    226       2.4785      0.00000
    227       6.2358      0.00000
    228       6.2817      0.00000

 spin component 2
 k-point     1 :       0.0000    0.0000    0.0000
  band No.  band energies     occupation 
    215      -0.6932      1.00000
    216      -0.6259      1.00000
    217      -0.4886      1.00000
    218       1.6620      0.00000
    219       1.9383      0.00000
    220       2.0241      0.00000
```

The potential at each atom's core, in eV, is compared with that at the same site of the crystal. The atoms marked as inner give the shift between the two zeros, and the others show how far the face's influence reaches.

| Atom | Height (Å) | In the slab | In the crystal | Shift | Inner |
| --- | --- | --- | --- | --- | --- |
| O 2 | −11.35 | −122.673 | −118.599 | −4.074 |  |
| O 1 | −11.27 | −122.685 | −119.338 | −3.347 |  |
| Cu 43 | −10.99 | −101.978 | −97.804 | −4.174 |  |
| P 33 | −10.56 | −138.202 | −134.357 | −3.845 |  |
| O 3 | −10.31 | −122.825 | −118.928 | −3.896 |  |
| Cu 44 | −9.18 | −101.832 | −97.877 | −3.955 |  |
| O 4 | −9.16 | −123.428 | −119.463 | −3.965 |  |
| O 5 | −9.16 | −123.297 | −119.464 | −3.834 |  |
| O 6 | −8.19 | −122.810 | −118.927 | −3.883 |  |
| P 34 | −7.85 | −138.270 | −134.356 | −3.914 |  |
| Cu 45 | −7.33 | −101.755 | −97.805 | −3.950 |  |
| O 7 | −7.13 | −122.532 | −118.600 | −3.931 |  |
| O 8 | −7.03 | −123.283 | −119.336 | −3.948 |  |
| O 9 | −5.46 | −123.299 | −119.429 | −3.870 | yes |
| O 10 | −5.37 | −122.551 | −118.656 | −3.895 | yes |
| Cu 46 | −5.16 | −101.807 | −97.911 | −3.896 | yes |
| P 35 | −4.64 | −138.204 | −134.317 | −3.887 | yes |
| O 11 | −4.34 | −122.961 | −119.072 | −3.889 | yes |
| Cu 47 | −3.32 | −101.901 | −98.009 | −3.893 | yes |
| O 12 | −3.30 | −122.985 | −119.094 | −3.891 | yes |
| O 13 | −3.28 | −123.556 | −119.667 | −3.889 | yes |
| O 14 | −2.25 | −123.192 | −119.297 | −3.895 | yes |
| P 36 | −1.97 | −138.528 | −134.633 | −3.895 | yes |
| O 15 | −1.36 | −122.754 | −118.858 | −3.896 | yes |
| Ca 41 | −1.20 | −101.271 | −97.374 | −3.897 | yes |
| O 16 | −0.99 | −123.278 | −119.381 | −3.897 | yes |
| O 17 | 0.73 | −123.350 | −119.448 | −3.902 | yes |
| Cu 48 | 0.92 | −102.329 | −98.400 | −3.929 | yes |
| O 18 | 1.02 | −123.501 | −119.599 | −3.902 | yes |
| P 37 | 1.69 | −138.862 | −134.955 | −3.907 | yes |
| O 19 | 1.91 | −123.411 | −119.509 | −3.901 | yes |
| O 20 | 2.80 | −123.916 | −120.015 | −3.901 | yes |
| Cu 49 | 2.93 | −102.368 | −98.451 | −3.917 | yes |
| O 21 | 3.04 | −123.924 | −120.018 | −3.906 | yes |
| O 22 | 3.93 | −123.432 | −119.520 | −3.912 | yes |
| P 38 | 4.15 | −138.876 | −134.969 | −3.907 | yes |
| O 23 | 4.82 | −123.506 | −119.612 | −3.894 | yes |
| Cu 50 | 4.92 | −102.359 | −98.427 | −3.932 | yes |
| O 24 | 5.11 | −123.379 | −119.465 | −3.915 | yes |
| O 25 | 6.82 | −123.427 | −119.384 | −4.043 |  |
| Ca 42 | 7.08 | −101.541 | −97.375 | −4.165 |  |
| O 26 | 7.21 | −122.954 | −118.862 | −4.091 |  |
| P 39 | 7.80 | −138.675 | −134.638 | −4.037 |  |
| O 27 | 8.11 | −123.315 | −119.302 | −4.013 |  |
| O 28 | 9.09 | −123.751 | −119.670 | −4.082 |  |
| Cu 51 | 9.19 | −102.141 | −98.015 | −4.126 |  |
| O 29 | 9.21 | −123.103 | −119.099 | −4.004 |  |
| O 30 | 10.37 | −123.156 | −119.079 | −4.077 |  |
| P 40 | 10.61 | −138.314 | −134.322 | −3.992 |  |
| Cu 52 | 10.98 | −102.191 | −97.920 | −4.271 |  |
| O 32 | 11.30 | −122.877 | −119.433 | −3.445 |  |
| O 31 | 11.42 | −122.854 | −118.658 | −4.195 |  |

The 26 inner atoms' mean shift is −3.901 eV, with a scatter of 0.009 about a slope that, if it went on, would drop 0.03 eV from the middle to a side.

So the crystal's valence top lies at 3.835 + (−3.901) = −0.066 eV on the slab's zero. The ionisation energy is 7.131 − (−0.066) = 7.197 eV, as the mean of 7.21 below and 7.18 above. The electron affinity is that less the gap, 7.197 − 2.095 = 5.103 eV.

At each point of the relaxation the driver returned the mean vacuum level and the held cores' mean potential, in eV.

| Point | Vacuum | Cores | Difference |
| --- | --- | --- | --- |
| 1 | 7.180 | −120.749 | 127.929 |
| 2 | 7.166 | −120.816 | 127.982 |
| 3 | 7.184 | −120.782 | 127.966 |
| 4 | 7.140 | −120.791 | 127.931 |
| 5 | 7.218 | −120.811 | 128.029 |
| 6 | 7.132 | −120.750 | 127.882 |
| 7 | 7.221 | −120.827 | 128.048 |

For both energies the error in eV is 0.009 for the inner cores' scatter, 0.031 for the field inside and 0.147 for the last step of the relaxation, which combine as √(0.009² + 0.031² + 0.147²) = 0.151. The slab's highest filled level lies 0.01 eV below the crystal's valence top. Within the atoms' spheres it is 76% O p and 23% Cu d, with 63% on the 31% of the atoms that lie within 2.5 Å of the outermost. The slab's lowest empty level lies 0.37 eV below the crystal's conduction bottom. Within the atoms' spheres it is 81% Cu d, 13% O p and 3% Cu s, with 96% on the 31% of the atoms that lie within 2.5 Å of the outermost.

These are the states per eV and atom near the edges, by slices of height in Å. Energies are in eV from the crystal's valence top.

| Energy | −11.4 to −8.9 | −8.9 to −6.3 | −6.3 to −3.8 | −3.8 to −1.3 | −1.3 to 1.3 | 1.3 to 3.8 | 3.8 to 6.3 | 6.3 to 8.9 | 8.9 to 11.4 |
| --- | --- | --- | --- | --- | --- | --- | --- | --- | --- |
| −2.41 | 0.940 | 0.785 | 0.769 | 0.662 | 0.577 | 0.589 | 0.626 | 0.432 | 0.745 |
| −2.21 | 0.846 | 0.755 | 0.779 | 0.588 | 0.554 | 0.676 | 0.650 | 0.408 | 0.745 |
| −2.01 | 0.823 | 0.685 | 0.710 | 0.503 | 0.474 | 0.523 | 0.534 | 0.462 | 0.847 |
| −1.81 | 0.762 | 0.705 | 0.810 | 0.576 | 0.626 | 0.619 | 0.705 | 0.560 | 0.728 |
| −1.61 | 0.680 | 0.798 | 0.766 | 0.640 | 0.838 | 0.835 | 0.956 | 0.647 | 0.454 |
| −1.41 | 0.541 | 0.662 | 0.640 | 0.652 | 0.816 | 0.853 | 0.887 | 0.736 | 0.655 |
| −1.21 | 0.546 | 0.671 | 0.759 | 0.756 | 0.741 | 0.718 | 0.702 | 0.652 | 0.727 |
| −1.01 | 0.628 | 0.733 | 0.815 | 0.639 | 0.488 | 0.409 | 0.384 | 0.350 | 0.654 |
| −0.81 | 0.802 | 0.868 | 0.890 | 0.424 | 0.205 | 0.230 | 0.189 | 0.242 | 0.910 |
| −0.61 | 0.982 | 0.847 | 0.799 | 0.339 | 0.089 | 0.100 | 0.082 | 0.223 | 0.704 |
| −0.41 | 0.624 | 0.545 | 0.498 | 0.226 | 0.027 | 0.006 | 0.006 | 0.054 | 0.131 |
| −0.21 | 0.185 | 0.218 | 0.195 | 0.101 | 0.011 | 0.001 | 0.001 | 0.005 | 0.013 |
| −0.01 | 0.108 | 0.117 | 0.045 | 0.014 | 0.002 | 0.000 | 0.000 | 0.000 | 0.000 |
| 0.19 | 0.009 | 0.008 | 0.002 | 0.000 | 0.000 | 0.000 | 0.000 | 0.000 | 0.000 |
| 0.39 | 0.000 | 0.000 | 0.000 | 0.000 | 0.000 | 0.000 | 0.000 | 0.000 | 0.000 |
| 0.59 | 0.000 | 0.000 | 0.000 | 0.000 | 0.000 | 0.000 | 0.000 | 0.000 | 0.000 |
| 0.79 | 0.000 | 0.000 | 0.000 | 0.000 | 0.000 | 0.000 | 0.000 | 0.000 | 0.000 |
| 0.99 | 0.000 | 0.000 | 0.000 | 0.000 | 0.000 | 0.000 | 0.000 | 0.000 | 0.000 |
| 1.19 | 0.000 | 0.000 | 0.000 | 0.000 | 0.000 | 0.000 | 0.000 | 0.000 | 0.000 |
| 1.39 | 0.000 | 0.000 | 0.000 | 0.000 | 0.000 | 0.000 | 0.000 | 0.000 | 0.000 |
| 1.59 | 0.000 | 0.000 | 0.000 | 0.000 | 0.000 | 0.000 | 0.002 | 0.002 | 0.058 |
| 1.79 | 0.024 | 0.002 | 0.000 | 0.000 | 0.004 | 0.010 | 0.022 | 0.018 | 0.420 |
| 1.99 | 0.365 | 0.024 | 0.008 | 0.003 | 0.112 | 0.171 | 0.151 | 0.009 | 0.112 |
| 2.19 | 0.187 | 0.013 | 0.009 | 0.007 | 0.221 | 0.326 | 0.320 | 0.012 | 0.010 |
| 2.39 | 0.009 | 0.030 | 0.053 | 0.013 | 0.186 | 0.298 | 0.295 | 0.091 | 0.099 |
| 2.59 | 0.069 | 0.286 | 0.352 | 0.089 | 0.121 | 0.166 | 0.163 | 0.255 | 0.295 |
| 2.79 | 0.163 | 0.374 | 0.386 | 0.244 | 0.024 | 0.019 | 0.012 | 0.016 | 0.019 |
| 2.99 | 0.172 | 0.320 | 0.279 | 0.235 | 0.009 | 0.002 | 0.000 | 0.000 | 0.000 |
| 3.19 | 0.026 | 0.052 | 0.033 | 0.019 | 0.001 | 0.000 | 0.000 | 0.000 | 0.000 |
| 3.39 | 0.000 | 0.000 | 0.000 | 0.000 | 0.000 | 0.000 | 0.000 | 0.000 | 0.000 |
| 3.59 | 0.000 | 0.000 | 0.000 | 0.000 | 0.000 | 0.000 | 0.000 | 0.000 | 0.000 |
| 3.79 | 0.000 | 0.000 | 0.000 | 0.000 | 0.000 | 0.000 | 0.000 | 0.000 | 0.000 |
| 3.99 | 0.000 | 0.000 | 0.000 | 0.000 | 0.000 | 0.000 | 0.000 | 0.000 | 0.000 |
| 4.19 | 0.000 | 0.000 | 0.000 | 0.000 | 0.000 | 0.001 | 0.001 | 0.000 | 0.000 |
| 4.39 | 0.000 | 0.000 | 0.001 | 0.001 | 0.004 | 0.007 | 0.007 | 0.004 | 0.004 |
| 4.59 | 0.006 | 0.003 | 0.002 | 0.002 | 0.003 | 0.005 | 0.004 | 0.003 | 0.005 |

Over the lowest such faces of the orderings F2-1 and F2-2, which stand for 98% of the weight at 300 K, the ionisation energy averages 6.11 eV with a spread of 1.00, and the affinity 3.72 eV with a spread of 1.27. The weighted means are (0.533 × 5.190 + 0.450 × 7.198)/0.983 = 6.109 and (0.533 × 2.554 + 0.450 × 5.102)/0.983 = 3.720 eV.

### Wall times

VASP, r²SCAN+rVV10+U: the crystal of 52 atoms on a 4×4×1 mesh took 40 minutes on a machine with 16 CPU cores.

### Result

On (001), the lowest of the faces that give band edges in DFT, the ionisation energy is 5.19 ± 0.12 eV and the electron affinity 2.55 ± 0.12 eV in r²SCAN+rVV10+U, with a gap of 2.64 eV. The error in eV is 0.011 for the inner cores' scatter, 0.088 for the last step of the relaxation and 0.079 for the mesh, which combine as √(0.011² + 0.088² + 0.079²) = 0.119, and leaves out the functional's own.

By the Schottky–Mott rule, which ignores the interface's own states, the barrier for electrons from Al is 1.59 eV, and that for holes from Pt is none. Water's redox levels weren't simulated, so nothing is claimed about splitting it.

### Limits

The faces are clean and in vacuum. Water, adsorbates or another termination add dipoles, which would move these levels. Spin–orbit coupling is left out, and would move an edge that lies on a heavy element. An edge that lies in a shell with a U moves with that U, whose own error isn't in the bar, and multiplets are left out. There is no hybrid correction, since the semilocal run on a coarse mesh, with which the hybrid is compared, didn't keep the crystal's spin state.

In DFT 2 moments on (001) of F2-2 ended over 0.7 μB from the crystal's, so the levels there may be those of another spin or charge state.
